# Simulated properties of Fe3Si4Se12F, polymorph S3

The nominal charges in Fe3Si4Se12F are Fe +3, Si +4, Se -2 and F -1. A structure search gave the polymorphs and their orderings their names. “The learned potential” is the interatomic potential of that search. Our DFT code, like VASP, is a plane-wave DFT code. These logs supplement a report on the compound, whose other calculations supply the inputs that aren't derived here.

S3, an ordered state, as relaxed in r²SCAN+rVV10 with no U, in fractional coordinates:
P1; a 3.498, b 6.070, c 22.502, α 89.8, β 85.7, γ 89.9
Fe 0.805 0.099 0.383
Fe 0.683 0.026 0.636
Fe 0.253 0.088 0.486
Si 0.495 0.779 0.039
Si 0.372 0.167 0.246
Si 0.549 0.020 0.926
Si 0.149 0.563 0.708
Se 0.503 0.148 0.021
Se 0.292 0.357 0.409
Se 0.621 0.676 0.767
Se 0.870 0.408 0.250
Se 0.193 0.729 0.616
Se 0.337 0.909 0.319
Se 0.077 0.137 0.868
Se 0.724 0.255 0.547
Se 0.968 0.660 0.097
Se 0.766 0.830 0.462
Se 0.151 0.189 0.703
Se 0.541 0.651 0.944
F 0.404 0.040 0.184
Fe has 5 Se at 2.38–2.55 Å; Si has 4 Se/F at 1.60–2.30 Å.
By those neighbours, the Fe polyhedra share corners and edges with one another and form chains; the Si polyhedra share corners and edges with one another and form chains. All the bonds between cations and anions together form chains and sheets.

A calculation below may use another cell or other axes, or relax the structure again.

## Magnetism of Fe3Si4Se12F, polymorph S3

These runs look for the magnetic ground state. They fix a Hubbard U, try several fillings of the open shells, and go on to compare spin orders where there are any to compare.

Starting structure, polymorph S3, as r²SCAN+rVV10 relaxed it
atoms  volume (Å³ an atom)
20     23.827

Our DFT code, linear response in r²SCAN+U, polymorph S3, in a first state, with U in = Fe 4.0 eV, cell repeated 2×2×1
Crystal: 80 atoms, lattice volume = 1906.144 Å³
Fe (atom 5 and its equivalents): n₀ = 6.3349, χ₀ = -0.2404 eV⁻¹, χ = -0.1128 eV⁻¹, U = 4.643 eV
Fe (atom 6 and its equivalents): n₀ = 6.3115, χ₀ = -0.1732 eV⁻¹, χ = -0.0931 eV⁻¹, U = 4.960 eV
Fe (atom 7 and its equivalents): n₀ = 6.2595, χ₀ = -0.4031 eV⁻¹, χ = -0.1454 eV⁻¹, U = 4.367 eV

Our DFT code, linear response in r²SCAN+U, polymorph S3, in the lowest state of the search below, with U in = Fe 4.66 eV, cell repeated 2×2×1
Crystal: 80 atoms, lattice volume = 1906.144 Å³
Fe (atom 5 and its equivalents): n₀ = 6.3502, χ₀ = -0.1904 eV⁻¹, χ = -0.0984 eV⁻¹, U = 4.906 eV
Fe (atom 6 and its equivalents): n₀ = 6.2954, χ₀ = -0.1429 eV⁻¹, χ = -0.0867 eV⁻¹, U = 4.529 eV
Fe (atom 7 and its equivalents): n₀ = 6.3968, χ₀ = -0.2292 eV⁻¹, χ = -0.1049 eV⁻¹, U = 5.167 eV



Occupation-matrix control in r²SCAN+U, polymorph S3, Fe with 6 electrons on two of the cell's three Fe ions, over which the whole cell's energy is shared, while the others start as they last ended: 9 of 9 starts converged (the shell has 5 high-spin fillings), and the lowest 9 are listed
start                         above lowest (eV an ion)  gap (eV)  moments (μB)
↑ z2 xz yz xy, ↓ xz xy        0.0000                    0.00      Fe |m| 3.18 to 3.46 Se |m| 0.00 to 0.26
↑ z2 xz yz x2-y2 xy, ↓ z2     0.0135                    0.00      Fe |m| 3.43 to 3.57
↑ z2 xz yz x2-y2 xy, ↓ yz     0.0138                    0.00      Fe |m| 3.43 to 3.57
↑ z2 xz yz x2-y2 xy, ↓ xz     0.0155                    0.00      Fe |m| 3.43 to 3.57
↑ z2 xz yz x2-y2 xy, ↓ x2-y2  0.0160                    0.00      Fe |m| 3.44 to 3.55
↑ z2 xz yz x2-y2 xy, ↓ xy     0.2175                    0.00      Fe |m| 3.40 to 3.66
↑ z2 xz yz xy, ↓ yz xy        0.4576                    0.00      Fe |m| 2.22 to 3.32 Se |m| 0.00 to 0.29
↑ xz yz xy, ↓ xz yz xy        1.1318                    0.00      Fe |m| 0.14 to 3.56
↑ z2 xz xy, ↓ z2 xz xy        1.1322                    0.00      Fe |m| 0.14 to 3.55

Occupation-matrix control in r²SCAN+U, polymorph S3, Fe with 5 electrons on one of the cell's three Fe ions, over which the whole cell's energy is shared, while the others start as they last ended: 5 of 5 starts converged (the shell has 1 high-spin filling), and the lowest 5 are listed
start                        above lowest (eV an ion)  gap (eV)  moments (μB)
↑ xz yz xy, ↓ xz xy          0.0000                    0.00      Fe |m| 3.21 to 3.48 Se |m| 0.00 to 0.20
↑ z2 xz yz xy, ↓ xy          0.0001                    0.00      Fe |m| 3.21 to 3.48 Se |m| 0.00 to 0.20
↑ xz yz xy, ↓ yz xy          0.0001                    0.00      Fe |m| 3.21 to 3.48 Se |m| 0.00 to 0.20
↑ z2 xz yz xy, ↓ xz          0.0175                    0.00      Fe |m| 3.19 to 3.47 Se |m| 0.00 to 0.23
↑ z2 xz yz x2-y2 xy, ↓ none  0.0448                    0.00      Fe |m| 3.42 to 3.58

The routes to the ground state at that U, polymorph S3. Each is named for its start, which the run is free to leave. The fillings tried have the nominal charge's count of electrons, or one within an electron of it. Where none of them beat the state that the search began with, an element's lowest filling is that state's
route                          E (eV)         gap (eV)  moments (μB)
lowest of all                  -82564.14742   0.0       Fe +3.36,+3.48,+3.21 Se |m| 0.00 to 0.20
each element's lowest filling  -82564.14606   0.0       Fe +3.36,+3.48,+3.21 Se |m| 0.00 to 0.20
Our code's search              -82564.14742   0.0       Fe +3.36,+3.48,+3.21 Se |m| 0.00 to 0.20
U-ramping                      not converged            none

Unlike fillings after relaxation of the cell and atoms in r²SCAN+U+D4, polymorph S3. The spin orders are calculated on filling 3
state      atoms  volume (Å³ an atom)  space group  E (eV)        gap (eV)  moments (μB)
filling 1  20     24.814               P1           -82567.18229  0.0       Fe +3.50,+3.57,+3.36 Se |m| 0.00 to 0.29
filling 2  20     24.836               P1           -82567.17879  0.0       Fe +3.48,+3.57,+3.38 Se |m| 0.00 to 0.30
filling 3  20     24.866               P1           -82567.30583  0.0       Fe +3.57,+3.59,+3.71

The same in HSE06+D4, polymorph S3
state      E (eV)        gap (eV)  moments (μB)
filling 3  -82451.25819  0.0       Fe +3.54,+3.50,+3.64
filling 1  -82450.82921  0.0       Fe +3.42,+3.48,+3.28 Se |m| 0.00 to 0.19

The primitive cell to which the supercells and wavevectors below refer, and its spins, polymorph S3
a =   3.5728   0.0182  -0.0063  (Å; length 3.573)
b =   0.0409   6.1015  -0.0340  (Å; length 6.102)
c =   1.6835   0.0938  22.8101  (Å; length 22.872)
element  fractional position   moment (μB)
Fe       0.8073 0.1373 0.3660  +3.57
Fe       0.6826 0.9985 0.6469  +3.59
Fe       0.2582 0.1376 0.4882  +3.71

The order that is called the lowest from here on, polymorph S3
uudddu in 100/011/002
By total energy a primitive cell, a run in another supercell lies below it, because the two supercells' parallel starts differ by more than its lead over that run. That can come from their k-meshes, or from a parallel start trapped in a higher state, which would flatter its supercell's orders, so this order may not be the lowest.

Orders of polymorph S3 that are left out of that ranking and of the fit
supercell    spins         above parallel (meV a primitive cell)  why
100/010/001  uud           12.334                                 A shell's filling changed, in it or in its cell's parallel start.
101/011/002  uudddu        53.206                                 A shell's filling changed, in it or in its cell's parallel start.
101/011/002  uddduu        44.844                                 A shell's filling changed, in it or in its cell's parallel start.
100/011/002  ududud        -6.632                                 A shell's filling changed, in it or in its cell's parallel start.
101/010/002  uudddu        38.501                                 A shell's filling changed, in it or in its cell's parallel start.
101/010/002  uddduu        38.082                                 A shell's filling changed, in it or in its cell's parallel start.
101/010/003  uuuuudddu     16.061                                 A shell's filling changed, in it or in its cell's parallel start.
101/010/003  uuudduddd     67.683                                 A shell's filling changed, in it or in its cell's parallel start.
101/010/003  uduuddduu     47.972                                 A shell's filling changed, in it or in its cell's parallel start.
101/010/003  ududuudud     39.563                                 A shell's filling changed, in it or in its cell's parallel start.
101/011/003  uuuuudddu     66.737                                 A shell's filling changed, in it or in its cell's parallel start.
101/011/003  uuudududd     81.292                                 A shell's filling changed, in it or in its cell's parallel start.
101/011/003  uduuddduu     72.604                                 A shell's filling changed, in it or in its cell's parallel start.
101/011/003  uuudduddd     74.361                                 A shell's filling changed, in it or in its cell's parallel start.
100/011/003  uuududddd     15.471                                 A shell's filling changed, in it or in its cell's parallel start.
101/012/004  udduddduuduu  85.169                                 A shell's filling changed, in it or in its cell's parallel start.
102/011/004  uuuudddddduu  27.056                                 A shell's filling changed, in it or in its cell's parallel start.
102/011/004  uuuduudddudd  26.775                                 A shell's filling changed, in it or in its cell's parallel start.
100/011/003  uduududud     -4.478                                 A shell's filling changed, in it or in its cell's parallel start.
101/012/003  uuuuddddu     57.973                                 A shell's filling changed, in it or in its cell's parallel start.
101/012/003  uudduuudu     73.458                                 A shell's filling changed, in it or in its cell's parallel start.
101/012/003  uuudduddd     77.656                                 A shell's filling changed, in it or in its cell's parallel start.
100/011/004  uuududdddudu  -4.301                                 A shell's filling changed, in it or in its cell's parallel start.
101/010/004  uuuuuddddddu  58.303                                 A shell's filling changed, in it or in its cell's parallel start.
101/011/003  uuuuddddu     79.542                                 A shell's filling changed, in it or in its cell's parallel start.
101/012/004  uudududdudud  79.447                                 A shell's filling changed, in it or in its cell's parallel start.
102/011/004  uududddduduu  31.225                                 A shell's filling changed, in it or in its cell's parallel start.
100/011/004  uduudududdud  -1.494                                 A shell's filling changed, in it or in its cell's parallel start.
101/012/003  uuuuudddu     65.304                                 A shell's filling changed, in it or in its cell's parallel start.

Our DFT code, HSE06, polymorph S3, the lowest order, run in supercell 100/011/002
Crystal: 40 atoms, lattice volume = 994.626 Å³
Magnetization: -0.4091 μB (262.7955 up, 263.2045 down)
Absolute magnetization: 24.6689 μB (∫|ρ↑−ρ↓|, with the PAW one-centre terms)
E sigma→0 (E₀):  -164891.517840 eV

Our DFT code, HSE06, polymorph S3, a rival (uuu in 100/010/001), run in supercell 100/011/002
Crystal: 40 atoms, lattice volume = 994.626 Å³
Magnetization: 22.3313 μB (274.1656 up, 251.8344 down)
Absolute magnetization: 24.6956 μB (∫|ρ↑−ρ↓|, with the PAW one-centre terms)
E sigma→0 (E₀):  -164891.352320 eV

That rival above the lowest order, polymorph S3. It is the closest among the orders that fit one supercell with the lowest, kept their moments before the hybrid and differ from it in the fitted pairs' alignments. The hybrid's difference is rounded to a hundredth of a meV
functional  meV a primitive cell
r²SCAN+U    26.174
HSE06       82.760
other orders that lie below that rival in r²SCAN+U and weren't run in HSE06: 1, the nearest within 14.679 meV of the lowest
a hybrid run here has next to no gap, so its net moment needn't follow its count of spins, and the difference can include a change of band filling

The lowest order after its own relaxation in r²SCAN+U+D4, polymorph S3. A supercell has its own k-mesh, so this energy doesn't compare with the primitive cell's
state         atoms  volume (Å³ an atom)  space group  E (eV)         gap (eV)  moments (μB)
lowest order  40     24.846               P1           -165134.70063  0.0       Fe +3.50,+3.57,-3.68,-3.50,-3.57,+3.68 Se |m| 0.00 to 0.22



Our DFT code, the lowest of the runs with spin–orbit coupling, polymorph S3. Fully relativistic potentials give this energy a zero of its own.
r²SCAN+U gives a shell that isn't half full too little orbital moment, in an f shell by several times, so its orbital and total moments here are unreliable
Magnetization: |M| = 0.0000 μB,  M = (+0.0000, -0.0000, +0.0000) μB
E sigma→0 (E₀):  -165042.065474 eV
--- Hubbard shell moments (per corrected site; Tr N in electrons; μ in μ_B) ---
  shell 0 (Fe): Tr N=6.3015  μ_S=(+3.5977, +0.0001, -0.0001)  μ_L=(+0.0657, +0.0082, +0.0062)  μ=(+3.6634, +0.0083, +0.0061)
  shell 1 (Fe): Tr N=6.2789  μ_S=(+3.6530, +0.0002, +0.0001)  μ_L=(+0.0652, -0.0110, -0.0099)  μ=(+3.7181, -0.0108, -0.0098)
  shell 2 (Fe): Tr N=6.1382  μ_S=(-3.7444, +0.0002, -0.0000)  μ_L=(-0.0857, -0.0002, +0.0006)  μ=(-3.8301, +0.0000, +0.0006)
  shell 3 (Fe): Tr N=6.3015  μ_S=(-3.5977, -0.0001, +0.0001)  μ_L=(-0.0657, -0.0082, -0.0062)  μ=(-3.6634, -0.0083, -0.0061)
  shell 4 (Fe): Tr N=6.2789  μ_S=(-3.6530, -0.0002, -0.0001)  μ_L=(-0.0652, +0.0110, +0.0099)  μ=(-3.7181, +0.0108, +0.0098)
  (the other shells' lines are left out)

On the structure relaxed in HSE06+D4, polymorph S3 (40 atoms, P1, 23.589 Å³ an atom). The gaps are between the points of a coarse k-mesh, and so are upper limits
method and order          E (eV)         gap (eV)  net moment (μB)  moments (μB)
HSE06+D4, lowest order    -164903.28307  0.0       -0.0             Fe +3.38,+3.42,-3.52,-3.38,-3.42,+3.52 Se |m| 0.00 to 0.14
HSE06+D4, parallel spins  -164902.81534  0.0       22.28            Fe +3.51,+3.42,+3.52,+3.51,+3.42,+3.52

The lowest order's own cell after that relaxation, and its moments over 0.3 μB, polymorph S3
a =  -3.5468  -0.0000   0.0059  (Å; length 3.547)
b =   0.0202  11.9819  -0.0806  (Å; length 11.982)
c =  -1.6814  -6.0476 -22.1591  (Å; length 23.031)
element  fractional position   moment (μB)
Fe       0.1915 0.8759 0.6251  +3.38
Fe       0.3173 0.6797 0.3542  +3.42
Fe       0.7444 0.8221 0.5118  -3.52
Fe       0.1885 0.3758 0.6251  -3.38
Fe       0.3170 0.1796 0.3542  -3.42
Fe       0.7414 0.3220 0.5118  +3.52

### Limits

An order is the lowest only among the collinear ones that were tried, and on the one state of the open shells that they started from. Any temperature is for classical spins with fitted couplings. For an open f shell that isn't half filled, those leave out the shell's large anisotropy, and the temperature is no prediction.

## Charges and bonding of Fe3Si4Se12F in polymorph S3

Values are for ordering S3 (P1) alone. It stands for 100% of this polymorph's weight at 300 K, which includes any orderings that have no DFT of their own.

Bader's analysis divides space at the surfaces across which the electron density has no gradient, so that each nucleus has a basin. The basins were found in the density of all electrons, rebuilt from the projector-augmented waves, with the weights of Yu and Trinkle in critic2. The smooth valence density was then added up in them, since a grid can't resolve the cusps at the nuclei.

The cell has 20 atoms, and these vectors in Å, which fix the axes x, y and z and all fractional coordinates: a₁ = (3.4985, 0.0002, -0.0004); a₂ = (0.0094, 6.0703, -0.0172); a₃ = (1.6847, 0.1453, 22.4386). The density is that of r²SCAN+rVV10 in VASP at 600 eV, on a 10×6×2 mesh of k-points, and is tabulated on a grid of 60×108×384 points. A Hubbard U − J of 2.6 eV on the d shell of Fe is added, as calculated in VASP for this composition, chosen within the range tried to match HSE06's moment, and the structure is kept as it was relaxed, without a U and with the relaxation's own spins. That relaxation ended with no gap. The spins are in the lowest collinear order that was found for a cell of 20 atoms, with all parallel.

```
       N       E                     dE             d eps       ncg     rms          rms(c)
DAV:   1     0.248627533927E+04    0.24863E+04   -0.59820E+04 29808   0.204E+03
DAV:   2     0.309288640008E+03   -0.21770E+04   -0.20565E+04 35424   0.850E+02
DAV:   3    -0.190410947208E+03   -0.49970E+03   -0.46235E+03 48480   0.531E+02
DAV:   4    -0.285800104210E+03   -0.95389E+02   -0.90696E+02 49152   0.278E+02
DAV:   5    -0.303928558033E+03   -0.18128E+02   -0.17509E+02 49152   0.130E+02
DAV:   6    -0.307801946607E+03   -0.38734E+01   -0.37407E+01 49152   0.716E+01    0.423E+01
DAV:   7    -0.262276003458E+03    0.45526E+02   -0.19218E+02 44568   0.245E+02    0.329E+01
DAV:   8    -0.259085833491E+03    0.31902E+01   -0.63431E+01 47032   0.179E+02    0.275E+01
DAV:   9    -0.258430849966E+03    0.65498E+00   -0.17382E+01 47584   0.585E+01    0.198E+01
DAV:  10    -0.258569470792E+03   -0.13862E+00   -0.13431E+00 48512   0.164E+01    0.185E+01
DAV:  11    -0.259143952192E+03   -0.57448E+00   -0.22634E+00 48904   0.336E+01    0.149E+01
DAV:  12    -0.259404142381E+03   -0.26019E+00   -0.53673E+00 48616   0.469E+01    0.106E+01
DAV:  13    -0.259342866518E+03    0.61276E-01   -0.23358E+00 47584   0.240E+01    0.610E+00
DAV:  14    -0.259549803097E+03   -0.20694E+00   -0.14715E+00 47056   0.271E+01    0.414E+00
DAV:  15    -0.259580535720E+03   -0.30733E-01   -0.27940E-01 48912   0.107E+01    0.282E+00
DAV:  16    -0.259556256622E+03    0.24279E-01   -0.13454E-01 46288   0.114E+01    0.153E+00
DAV:  17    -0.259561179840E+03   -0.49232E-02   -0.12438E-01 49152   0.864E+00    0.906E-01
DAV:  18    -0.259572612342E+03   -0.11433E-01   -0.27056E-02 49032   0.342E+00    0.499E-01
DAV:  19    -0.259576934138E+03   -0.43218E-02   -0.87177E-03 49128   0.143E+00    0.443E-01
DAV:  20    -0.259581388552E+03   -0.44544E-02   -0.10220E-02 48520   0.222E+00    0.567E-01
DAV:  21    -0.259577861699E+03    0.35269E-02   -0.54079E-03 47496   0.208E+00    0.493E-01
DAV:  22    -0.259577415329E+03    0.44637E-03   -0.37611E-03 48664   0.167E+00    0.585E-01
DAV:  23    -0.259573209958E+03    0.42054E-02   -0.26264E-02 49096   0.370E+00    0.434E-01
DAV:  24    -0.259573748580E+03   -0.53862E-03   -0.43062E-02 49152   0.419E+00    0.355E-01
DAV:  25    -0.259575184267E+03   -0.14357E-02   -0.73266E-03 48168   0.735E-01    0.293E-01
DAV:  26    -0.259575540963E+03   -0.35670E-03   -0.59398E-04 49152   0.338E-01    0.286E-01
DAV:  27    -0.259576074634E+03   -0.53367E-03   -0.23410E-03 48432   0.892E-01    0.159E-01
DAV:  28    -0.259576283956E+03   -0.20932E-03   -0.16742E-03 48872   0.511E-01    0.787E-02
DAV:  29    -0.259576403206E+03   -0.11925E-03   -0.34762E-04 48544   0.245E-01    0.707E-02
DAV:  30    -0.259576573867E+03   -0.17066E-03   -0.51010E-04 39416   0.448E-01    0.625E-02
DAV:  31    -0.259576641392E+03   -0.67525E-04   -0.13836E-04 36160   0.141E-01    0.616E-02
DAV:  32    -0.259576581214E+03    0.60177E-04   -0.56370E-05 25016   0.977E-02    0.625E-02
DAV:  33    -0.259576334979E+03    0.24624E-03   -0.75292E-04 31776   0.312E-01    0.628E-02
DAV:  34    -0.259576035753E+03    0.29923E-03   -0.17885E-03 45552   0.539E-01    0.613E-02
DAV:  35    -0.259575672974E+03    0.36278E-03   -0.44460E-03 47272   0.791E-01    0.565E-02
DAV:  36    -0.259575574964E+03    0.98011E-04   -0.31313E-03 47800   0.642E-01    0.468E-02
DAV:  37    -0.259575620715E+03   -0.45752E-04   -0.29005E-04 36016   0.196E-01    0.455E-02
DAV:  38    -0.259575627675E+03   -0.69599E-05   -0.60000E-05 27264   0.907E-02    0.426E-02
DAV:  39    -0.259575643143E+03   -0.15468E-04   -0.40664E-05 22496   0.111E-01    0.399E-02
DAV:  40    -0.259575681190E+03   -0.38047E-04   -0.11370E-03 39448   0.497E-01    0.337E-02
DAV:  41    -0.259575713418E+03   -0.32229E-04   -0.26690E-04 35760   0.173E-01    0.336E-02
DAV:  42    -0.259575751549E+03   -0.38130E-04   -0.31293E-04 36432   0.362E-01    0.389E-02
DAV:  43    -0.259575748135E+03    0.34142E-05   -0.63325E-04 43704   0.479E-01    0.280E-02
DAV:  44    -0.259575758062E+03   -0.99278E-05   -0.31646E-04 36680   0.267E-01    0.315E-02
DAV:  45    -0.259575760566E+03   -0.25032E-05   -0.98159E-05 30216   0.143E-01    0.247E-02
DAV:  46    -0.259575765135E+03   -0.45692E-05   -0.88164E-05 22240   0.174E-01    0.296E-02
DAV:  47    -0.259575762797E+03    0.23377E-05   -0.50629E-04 39432   0.414E-01    0.127E-02
DAV:  48    -0.259575781268E+03   -0.18471E-04   -0.17583E-04 35912   0.144E-01    0.136E-02
DAV:  49    -0.259575785104E+03   -0.38355E-05   -0.36280E-05 28368   0.775E-02
   1 F= -.25957579E+03 E0= -.25956460E+03  d E =-.223623E-01  mag=    12.0000
```

This is critic2's table, with the atoms in order of atomic number. Volumes are in bohr³, each of 0.14818 Å³. The last column has the valence electrons in each basin, and the columns cp, ncp and mult, which label the sites, aren't used. Nor are Pop and Lap, the sums of the whole density and its Laplacian, which the cusps spoil.

```
* Integrated atomic properties
# Integrable properties 1 to 4
# Id   cp   ncp   Name  Z   mult     Volume            Pop             Lap          electrons
  1    1    1      F    9   --   1.36230921E+02  9.85789974E+00  2.76931167E-02  7.86610796E+00
  2    2    2      Si   14  --   5.77549531E+01  1.19739231E+01  5.00400748E-02  1.88221050E+00
  3    3    3      Si   14  --   4.77869792E+01  1.14276530E+01 -5.35916264E-01  1.56379084E+00
  4    4    4      Si   14  --   5.79208949E+01  1.18491042E+01 -1.02007766E-01  1.88974719E+00
  5    5    5      Si   14  --   6.09237071E+01  1.20616052E+01  1.42953837E-02  1.95102826E+00
  6    6    6      Fe   26  --   7.43801354E+01  2.47469869E+01 -3.07346349E-02  1.49598459E+01
  7    7    7      Fe   26  --   7.94455954E+01  2.66488044E+01 -5.37141382E-02  1.48141877E+01
  8    8    8      Fe   26  --   7.35065286E+01  2.42657393E+01 -8.05159775E-02  1.49815960E+01
  9    9    9      Se   34  --   2.29534396E+02  4.00449186E+01 -4.25554432E-01  7.03810818E+00
  10   10   10     Se   34  --   1.93017770E+02  3.33544816E+01  2.97432229E-01  6.67199580E+00
  11   11   11     Se   34  --   2.37903980E+02  3.44669335E+01  8.92016571E-02  7.03122832E+00
  12   12   12     Se   34  --   2.48932587E+02  4.06236504E+01  9.73255256E-02  7.08632977E+00
  13   13   13     Se   34  --   1.97410453E+02  3.34911432E+01  7.87809056E-02  6.93970874E+00
  14   14   14     Se   34  --   2.11027726E+02  3.42116308E+01  1.04091130E-03  6.93195450E+00
  15   15   15     Se   34  --   2.43542589E+02  3.40195394E+01  7.55015810E-02  7.04084924E+00
  16   16   16     Se   34  --   1.91071456E+02  3.32734381E+01  4.74382059E-02  6.68595605E+00
  17   17   17     Se   34  --   2.57386077E+02  3.63695248E+01  2.51432252E-01  7.02250768E+00
  18   18   18     Se   34  --   1.91138632E+02  3.35421480E+01  1.35163804E-02  6.61834930E+00
  19   19   19     Se   34  --   2.03953671E+02  3.48431396E+01 -1.87573050E-01  6.97156183E+00
  20   20   20     Se   34  --   2.22955116E+02  3.35938459E+01  3.72318039E-01  7.05293726E+00
------------------------------------------------------------------------------------------------
  Sum                            3.21582417E+03  5.54666110E+02  5.14632781E-12  1.43000001E+02
```

critic2 took 10.0 s, reading the grids included, with 16 threads (AMD EPYC).

The basins hold 143.000 of the cell's 143 valence electrons, and fill 476.54 of its 476.54 Å³. An atom's charge is the valence count that the calculation gives it, less the electrons N in its basin. Its radius is that of a sphere of the basin's volume.

The moments are sums of VASP's spin density in soft-edged spheres round the atoms, as large as can be without overlapping (radii Fe 1.08 Å, Se 1.03 Å). They miss the spin between the spheres, so they can lie below VASP's projected moments.

| Site | Atoms | Fractional position | Valence | N | Charge (e) | Volume (Å³) | Radius (Å) | Moment in a sphere (μB) |
| --- | --- | --- | --- | --- | --- | --- | --- | --- |
| Fe1 | 1 | 0.805 0.099 0.383 | 16 | 14.960 | +1.040 | 11.02 | 1.38 | +3.48 |
| Fe2 | 1 | 0.683 0.026 0.636 | 16 | 14.814 | +1.186 | 11.77 | 1.41 | +3.78 |
| Fe3 | 1 | 0.253 0.088 0.486 | 16 | 14.982 | +1.018 | 10.89 | 1.38 | +3.42 |
| Si1 | 1 | 0.495 0.779 0.039 | 4 | 1.882 | +2.118 | 8.56 | 1.27 | 0.00 |
| Si2 | 1 | 0.372 0.167 0.246 | 4 | 1.564 | +2.436 | 7.08 | 1.19 | 0.00 |
| Si3 | 1 | 0.549 0.020 0.926 | 4 | 1.890 | +2.110 | 8.58 | 1.27 | 0.00 |
| Si4 | 1 | 0.149 0.563 0.708 | 4 | 1.951 | +2.049 | 9.03 | 1.29 | 0.00 |
| Se1 | 1 | 0.503 0.148 0.021 | 6 | 7.038 | -1.038 | 34.01 | 2.01 | 0.00 |
| Se2 | 1 | 0.292 0.357 0.409 | 6 | 6.672 | -0.672 | 28.60 | 1.90 | +0.05 |
| Se3 | 1 | 0.621 0.676 0.767 | 6 | 7.031 | -1.031 | 35.25 | 2.03 | +0.03 |
| Se4 | 1 | 0.870 0.408 0.250 | 6 | 7.086 | -1.086 | 36.89 | 2.07 | +0.02 |
| Se5 | 1 | 0.193 0.729 0.616 | 6 | 6.940 | -0.940 | 29.25 | 1.91 | +0.11 |
| Se6 | 1 | 0.337 0.909 0.319 | 6 | 6.932 | -0.932 | 31.27 | 1.95 | +0.03 |
| Se7 | 1 | 0.077 0.137 0.868 | 6 | 7.041 | -1.041 | 36.09 | 2.05 | 0.00 |
| Se8 | 1 | 0.724 0.255 0.547 | 6 | 6.686 | -0.686 | 28.31 | 1.89 | +0.04 |
| Se9 | 1 | 0.968 0.660 0.097 | 6 | 7.022 | -1.022 | 38.14 | 2.09 | 0.00 |
| Se10 | 1 | 0.766 0.830 0.462 | 6 | 6.618 | -0.618 | 28.32 | 1.89 | +0.01 |
| Se11 | 1 | 0.151 0.189 0.703 | 6 | 6.972 | -0.972 | 30.22 | 1.93 | +0.13 |
| Se12 | 1 | 0.541 0.651 0.944 | 6 | 7.053 | -1.053 | 33.04 | 1.99 | 0.00 |
| F | 1 | 0.404 0.040 0.184 | 7 | 7.866 | -0.866 | 20.19 | 1.69 | 0.00 |

For an error bar the charges were found again in r²SCAN+U with lighter settings: 500 eV, a 3×2×1 mesh, a grid of 50×90×320 points and no rVV10.

```
* Integrated atomic properties
# Integrable properties 1 to 4
# Id   cp   ncp   Name  Z   mult     Volume            Pop             Lap          electrons
  1    1    1      F    9   --   1.36145621E+02  9.87100605E+00  9.23384219E-02  7.86459280E+00
  2    2    2      Si   14  --   5.74075700E+01  1.17251430E+01 -2.77987870E-01  1.87253968E+00
  3    3    3      Si   14  --   4.75143553E+01  1.15050156E+01 -1.85893374E-01  1.55502654E+00
  4    4    4      Si   14  --   5.75627864E+01  1.16515492E+01 -1.28541232E-01  1.87962337E+00
  5    5    5      Si   14  --   6.05616808E+01  1.15409622E+01 -9.20526448E-02  1.93963456E+00
  6    6    6      Fe   26  --   7.40304886E+01  2.40859543E+01 -9.03751706E-03  1.49520070E+01
  7    7    7      Fe   26  --   7.89105791E+01  2.37222339E+01  4.82195802E-02  1.47951402E+01
  8    8    8      Fe   26  --   7.35777079E+01  2.39958829E+01  1.94787109E-02  1.50035097E+01
  9    9    9      Se   34  --   2.29371977E+02  3.42123337E+01  4.30598434E-01  7.03170911E+00
  10   10   10     Se   34  --   1.93391975E+02  3.36164331E+01  1.70058447E-01  6.67306615E+00
  11   11   11     Se   34  --   2.38056085E+02  3.61672169E+01 -2.32497519E-01  7.04131130E+00
  12   12   12     Se   34  --   2.49725931E+02  3.37055473E+01 -6.47139573E-02  7.10348178E+00
  13   13   13     Se   34  --   1.96839977E+02  3.36161841E+01  3.34263629E-01  6.92376053E+00
  14   14   14     Se   34  --   2.11208163E+02  3.64769707E+01 -2.32022470E-01  6.93633166E+00
  15   15   15     Se   34  --   2.44356717E+02  3.40263846E+01 -9.25207914E-02  7.06110520E+00
  16   16   16     Se   34  --   1.91557237E+02  3.66538274E+01 -2.19469438E-02  6.69413632E+00
  17   17   17     Se   34  --   2.57383970E+02  3.36307097E+01  2.45788637E-02  7.03315254E+00
  18   18   18     Se   34  --   1.91542846E+02  3.40904698E+01 -2.90837115E-01  6.61827453E+00
  19   19   19     Se   34  --   2.03775166E+02  3.41526955E+01  3.12618956E-01  6.97142215E+00
  20   20   20     Se   34  --   2.22903335E+02  3.44797173E+01  1.95896392E-01  7.05017923E+00
------------------------------------------------------------------------------------------------
  Sum                            3.21582417E+03  5.42926237E+02 -1.26283428E-11  1.43000004E+02
```

critic2 took 6.1 s, reading the grids included, with 16 threads (AMD EPYC).

The error bar is the size of the change in each element's mean. It covers the settings, but neither the functional nor the choice of how to divide space.

| Element | First run (e) | Lighter settings (e) | ± |
| --- | --- | --- | --- |
| Fe | +1.081 | +1.083 | 0.002 |
| Si | +2.178 | +2.188 | 0.010 |
| Se | -0.924 | -0.928 | 0.004 |
| F | -0.866 | -0.865 | 0.002 |

Hirshfeld's rule divides space otherwise. It shares the density at each point among the atoms in proportion to their free, neutral densities, and usually gives smaller charges. Here it was applied to the smooth valence density of the first run.

```
* Integrated atomic properties
# Integrable properties 1 to 4
# Id   cp   ncp   Name  Z   mult     Volume            Pop             Lap          electrons
  1    1    1      F    9   --   8.78393641E+01  9.16461911E+00 -2.23733546E+00  7.16353251E+00
  2    2    2      Si   14  --   1.37867594E+02  1.39223772E+01  1.88202626E+00  3.79390710E+00
  3    3    3      Si   14  --   1.55274232E+02  1.36006820E+01  3.44229168E+00  3.71827824E+00
  4    4    4      Si   14  --   1.34989098E+02  1.37977594E+01  1.83000808E+00  3.80165247E+00
  5    5    5      Si   14  --   1.33963332E+02  1.39459264E+01  1.81312658E+00  3.80034323E+00
  6    6    6      Fe   26  --   1.15577736E+02  2.56896711E+01  6.30683317E-01  1.58376354E+01
  7    7    7      Fe   26  --   1.27416926E+02  2.76518443E+01  8.00194901E-01  1.57594246E+01
  8    8    8      Fe   26  --   1.13430189E+02  2.51969355E+01  5.62953685E-01  1.58414430E+01
  9    9    9      Se   34  --   1.94910897E+02  3.90626879E+01 -9.11627759E-01  6.07460265E+00
  10   10   10     Se   34  --   1.67373280E+02  3.27706522E+01 -3.35882502E-01  6.13198758E+00
  11   11   11     Se   34  --   1.97466449E+02  3.35083232E+01 -9.32614332E-01  6.09076646E+00
  12   12   12     Se   34  --   2.03920610E+02  3.96074715E+01 -9.33659061E-01  6.08958216E+00
  13   13   13     Se   34  --   1.63964043E+02  3.26406074E+01 -7.72513429E-01  6.11862646E+00
  14   14   14     Se   34  --   1.75873854E+02  3.33589792E+01 -7.08923012E-01  6.10990480E+00
  15   15   15     Se   34  --   2.03011562E+02  3.30649435E+01 -9.01506293E-01  6.10422761E+00
  16   16   16     Se   34  --   1.63664488E+02  3.26779873E+01 -4.08597403E-01  6.13134496E+00
  17   17   17     Se   34  --   2.16930318E+02  3.54222361E+01 -8.43955335E-01  6.09345110E+00
  18   18   18     Se   34  --   1.66952418E+02  3.29817650E+01 -3.10051813E-01  6.10121135E+00
  19   19   19     Se   34  --   1.66994006E+02  3.39884512E+01 -7.71572076E-01  6.14816737E+00
  20   20   20     Se   34  --   1.88403769E+02  3.26121904E+01 -8.93046025E-01  6.08991212E+00
------------------------------------------------------------------------------------------------
  Sum                            3.21582417E+03  5.54666110E+02  3.46688789E-10  1.43000001E+02
```

critic2 took 14.5 s, reading the grids included, with 16 threads (AMD EPYC).

| Element | Valence | Mean N | Hirshfeld charge (e) | Bader charge (e) |
| --- | --- | --- | --- | --- |
| Fe | 16 | 15.813 | +0.187 | +1.081 |
| Si | 4 | 3.779 | +0.221 | +2.178 |
| Se | 6 | 6.107 | -0.107 | -0.924 |
| F | 7 | 7.163 | -0.163 | -0.866 |

The nominal charges are oxidation states that were assumed with the composition, and not calculated, so they need not be this structure's. Against them the mean Bader charges are Fe +1.08 for +3 (36%), Si +2.18 for +4 (54%), Se -0.92 for -2 (46%) and F -0.87 for -1 (87%).

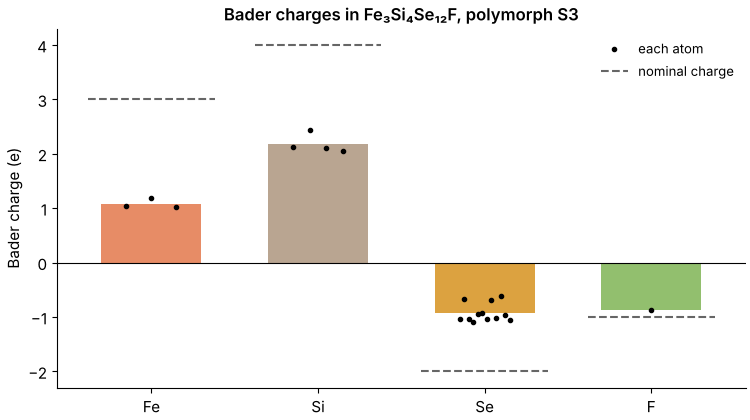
The Bader charge of each atom (dots) and each element's mean (bars), with the assumed nominal charges (dashed).

Neighbours are pairs with no third atom in the sphere that they span, and within 1.2 times either atom's nearest distance, with each distance scaled by the two covalent radii. A contact with under a fifth of the density of the densest one between the same elements is left out, as is one whose line dips twice. Along each pair's straight line the density of all electrons was interpolated, and its least value found. That lies close to the bond critical point of an unbent bond. It is low where closed shells touch, and higher where electrons are shared. Its place divides the distance into two radii.

| Pair | Distance (Å) | In the cell | Least density (e/Å³) | First radius (Å) | Second radius (Å) |
| --- | --- | --- | --- | --- | --- |
| Si2–F | 1.597 | 1 | 1.031 | 0.67 | 0.93 |
| Si2–Se6 | 2.262 | 1 | 0.672 | 0.84 | 1.43 |
| Si4–Se11 | 2.272 | 1 | 0.640 | 0.84 | 1.43 |
| Si3–Se12 | 2.276 | 1 | 0.634 | 0.82 | 1.46 |
| Si1–Se1 | 2.277 | 1 | 0.633 | 0.82 | 1.46 |
| Si3–Se1 | 2.279 | 1 | 0.635 | 0.82 | 1.46 |
| Si2–Se4 | 2.281 | 1 | 0.639 | 0.82 | 1.46 |
| Si2–Se4 | 2.282 | 1 | 0.639 | 0.82 | 1.46 |
| Si1–Se12 | 2.283 | 1 | 0.629 | 0.82 | 1.46 |
| Si1–Se9 | 2.285 | 2 | 0.630 | 0.82 | 1.46 |
| Si4–Se5 | 2.288 | 1 | 0.630 | 0.85 | 1.44 |
| Si3–Se7 | 2.290 | 2 | 0.624 | 0.82 | 1.47 |
| Si4–Se3 | 2.300 | 2 | 0.614 | 0.83 | 1.47 |
| Fe3–Se2 | 2.381 | 1 | 0.495 | 1.07 | 1.31 |
| Fe3–Se10 | 2.406 | 1 | 0.500 | 1.11 | 1.30 |
| Fe3–Se10 | 2.408 | 1 | 0.499 | 1.11 | 1.30 |
| Fe1–Se10 | 2.415 | 1 | 0.454 | 1.06 | 1.35 |
| Fe1–Se2 | 2.417 | 1 | 0.483 | 1.11 | 1.31 |
| Fe2–Se8 | 2.418 | 1 | 0.499 | 1.09 | 1.33 |
| Fe1–Se2 | 2.419 | 1 | 0.482 | 1.11 | 1.31 |
| Fe3–Se8 | 2.447 | 1 | 0.458 | 1.10 | 1.35 |
| Fe3–Se8 | 2.449 | 1 | 0.455 | 1.10 | 1.35 |
| Fe2–Se11 | 2.518 | 1 | 0.403 | 1.13 | 1.38 |
| Fe2–Se11 | 2.520 | 1 | 0.402 | 1.13 | 1.39 |
| Fe1–Se6 | 2.539 | 1 | 0.381 | 1.12 | 1.42 |
| Fe1–Se6 | 2.540 | 1 | 0.381 | 1.12 | 1.42 |
| Fe2–Se5 | 2.552 | 1 | 0.386 | 1.15 | 1.40 |
| Fe2–Se5 | 2.554 | 1 | 0.384 | 1.12 | 1.43 |
| Fe1–Fe3 | 2.900 | 1 | 0.212 | 1.45 | 1.45 |
| Fe1–Fe3 | 2.909 | 1 | 0.207 | 1.45 | 1.45 |

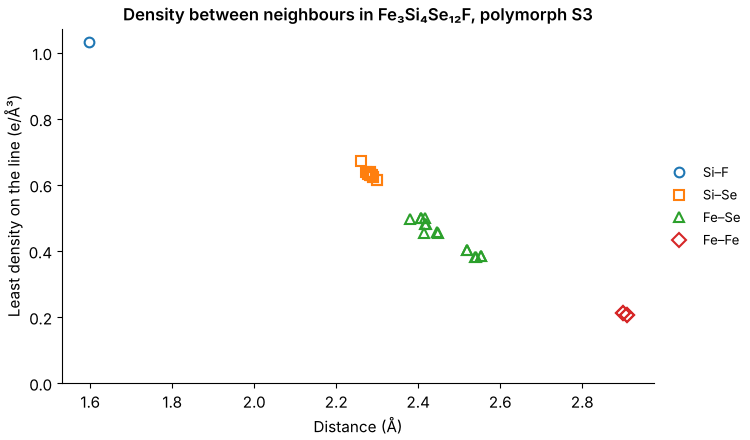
The least electron density on the straight line between each pair of neighbours, against their distance.

This is the density in e/Å³ along the densest contact of each pair of elements, against the share of the way from the first atom to the second.

| Share | Si–F, 1.60 Å | Si–Se, 2.26 Å | Fe–Se, 2.41 Å | Fe–Fe, 2.90 Å |
| --- | --- | --- | --- | --- |
| 0.15 | 36.7 | 12.3 | 19.4 | 12.6 |
| 0.20 | 15.5 | 3.37 | 8.93 | 4.38 |
| 0.25 | 6.19 | 1.2 | 3.67 | 1.55 |
| 0.30 | 2.62 | 0.744 | 1.6 | 0.653 |
| 0.35 | 1.39 | 0.674 | 0.835 | 0.361 |
| 0.40 | 1.05 | 0.678 | 0.57 | 0.259 |
| 0.45 | 1.07 | 0.702 | 0.501 | 0.222 |
| 0.50 | 1.26 | 0.747 | 0.524 | 0.212 |
| 0.55 | 1.62 | 0.822 | 0.606 | 0.222 |
| 0.60 | 2.16 | 0.937 | 0.741 | 0.257 |
| 0.65 | 2.98 | 1.12 | 0.944 | 0.354 |
| 0.70 | 4.22 | 1.56 | 1.31 | 0.638 |
| 0.75 | 6.02 | 3.05 | 2.35 | 1.51 |
| 0.80 | 8.39 | 9.2 | 6.75 | 4.31 |
| 0.85 | 11.5 | 33.1 | 26 | 12.4 |

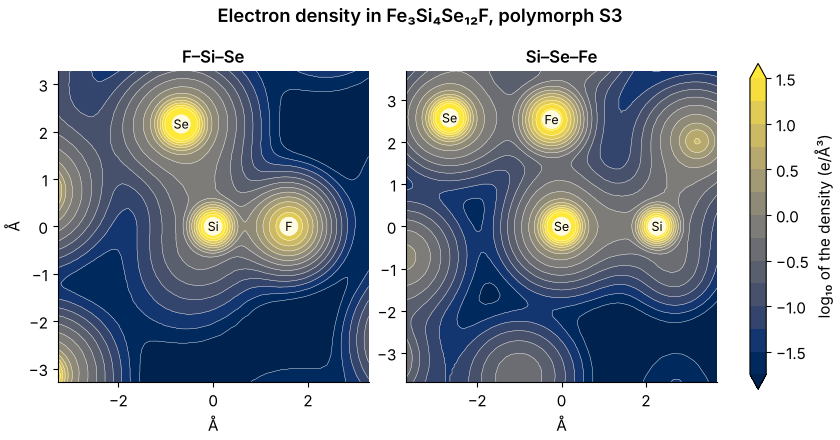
The density of all electrons in planes through F–Si–Se and Si–Se–Fe, with contours a quarter of a decade apart. Atoms within 0.35 Å of a plane are labelled.

The electron localisation function, ELF, is near 1 where electrons pair, 0.5 in a uniform gas, and near 0 between closed shells. It was found from the smooth valence orbitals, as the mean of the two spins', on a grid of 24×36×140 points, so it is only qualitative near a nucleus, and means nothing inside the cores. These are its values along the same lines.

| Share | Si–F | Si–Se | Fe–Se | Fe–Fe |
| --- | --- | --- | --- | --- |
| 0.25 | 0.24 | 0.80 | 0.51 | 0.36 |
| 0.30 | 0.40 | 0.88 | 0.33 | 0.20 |
| 0.35 | 0.56 | 0.91 | 0.22 | 0.17 |
| 0.40 | 0.67 | 0.91 | 0.24 | 0.21 |
| 0.45 | 0.74 | 0.91 | 0.40 | 0.27 |
| 0.50 | 0.78 | 0.89 | 0.60 | 0.30 |
| 0.55 | 0.81 | 0.87 | 0.74 | 0.27 |
| 0.60 | 0.82 | 0.85 | 0.81 | 0.20 |
| 0.65 | 0.82 | 0.81 | 0.83 | 0.15 |
| 0.70 | 0.79 | 0.76 | 0.81 | 0.18 |
| 0.75 | 0.74 | 0.68 | 0.76 | 0.34 |

| Pair | Mean ELF where the density is least |
| --- | --- |
| Si–F | 0.70 |
| Si–Se | 0.89 |
| Fe–Se | 0.39 |
| Fe–Fe | 0.29 |

Only the outer shell of Si counts in this ELF, which raises it beside that element even where a bond is ionic. A high value there doesn't show covalent bonding.

Its maxima above 0.6 that lie over 0.45 Å from every nucleus mark bonding pairs, lone pairs, or the closed outer shell of an anion or a cation. One this close to a heavy atom can lie inside its core. In a void with almost no density the function is unreliable. Those over 0.5 Å beyond the nearest atom's covalent radius aren't listed. This is the highest beside each site.

| Nearest site | ELF | Fractional position | Distance (Å) | Next nearest | Its distance (Å) |
| --- | --- | --- | --- | --- | --- |
| Se9 | 0.94 | 0.958 0.750 0.129 | 0.90 | Si1 | 2.65 |
| Se7 | 0.94 | 0.083 0.278 0.864 | 0.86 | Si3 | 2.71 |
| Se4 | 0.94 | 0.833 0.472 0.286 | 0.90 | Si2 | 2.66 |
| Se3 | 0.94 | 0.625 0.583 0.800 | 0.94 | Si4 | 2.67 |
| Se12 | 0.93 | 0.333 0.583 0.936 | 0.87 | Si1 | 2.72 |
| Se1 | 0.93 | 0.292 0.222 0.029 | 0.87 | Si3 | 2.72 |
| Se5 | 0.93 | 0.208 0.639 0.586 | 0.87 | Si4 | 2.77 |
| Se6 | 0.93 | 0.333 0.778 0.307 | 0.84 | Si2 | 2.72 |
| Se11 | 0.93 | 0.125 0.139 0.743 | 0.94 | Si4 | 2.69 |
| Se8 | 0.92 | 0.708 0.389 0.543 | 0.82 | Fe3 | 2.80 |
| Se10 | 0.92 | 0.750 0.722 0.486 | 0.84 | Fe3 | 2.81 |
| Se2 | 0.92 | 0.292 0.472 0.386 | 0.87 | Fe1 | 2.84 |
| Si2 | 0.91 | 0.375 0.056 0.271 | 0.88 | Se6 | 1.39 |
| Si1 | 0.90 | 0.708 0.722 0.057 | 0.94 | Se9 | 1.37 |
| Si4 | 0.90 | 0.917 0.611 0.729 | 0.96 | Se3 | 1.35 |
| Si3 | 0.90 | 0.333 0.056 0.900 | 1.01 | Se7 | 1.29 |
| F | 0.86 | 0.458 0.083 0.164 | 0.54 | Si2 | 1.92 |

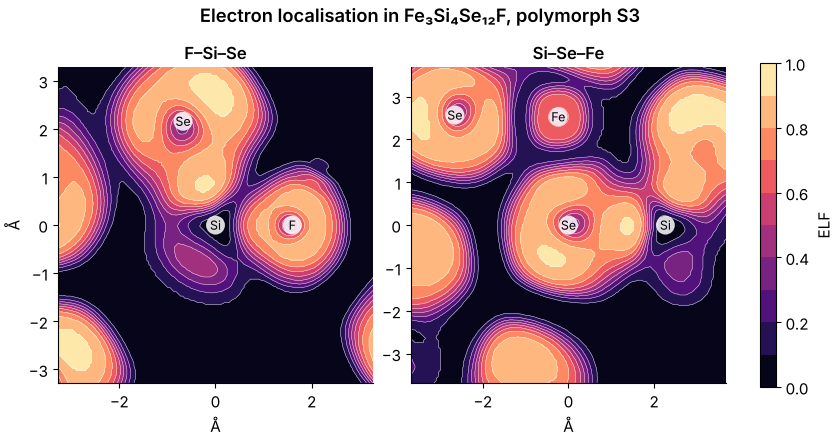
The electron localisation function of the valence electrons in planes through F–Si–Se and Si–Se–Fe. Atoms within 0.35 Å of a plane are labelled, and values inside their cores mean nothing. Any specks or ragged edges where the density is low are numerical noise.

VASP averages an electron's electrostatic energy in the smooth density over a small sphere round each nucleus. Between atoms of one element, a lower energy tends to bind the core electrons more tightly. It isn't a core level, which also feels exchange and correlation, and the true shape of the atom's own shells inside its sphere. So calculated core levels can split by more or less. These are VASP's values in eV, with the atoms in order of atomic number.

```
 average (electrostatic) potential at core
       1-120.7441       2 -90.4157       3 -90.5619       4 -90.4770       5 -90.5871
       6 -93.7996       7 -94.9297       8 -94.0522       9 -59.4357      10 -59.0118
      11 -59.7407      12 -59.4744      13 -59.4735      14 -59.2174      15 -59.5486
      16 -59.1484      17 -59.4152      18 -59.2733      19 -59.4102      20 -59.4381
```

| Site | Energy at the core (eV) | Below the element's mean (eV) | Madelung potential of the Bader charges (V) | Of the nominal charges (V) |
| --- | --- | --- | --- | --- |
| Fe1 | -93.800 | -0.46 | -8.45 | -25.88 |
| Fe2 | -94.930 | +0.67 | -8.78 | -21.00 |
| Fe3 | -94.052 | -0.21 | -8.74 | -27.21 |
| Si1 | -90.416 | -0.09 | -14.88 | -27.19 |
| Si2 | -90.562 | +0.05 | -21.54 | -35.62 |
| Si3 | -90.477 | -0.03 | -14.67 | -27.09 |
| Si4 | -90.587 | +0.08 | -15.38 | -28.69 |
| Se1 | -59.436 | +0.05 | +13.09 | +26.06 |
| Se2 | -59.012 | -0.37 | +5.53 | +14.96 |
| Se3 | -59.741 | +0.36 | +10.78 | +22.59 |
| Se4 | -59.474 | +0.09 | +10.52 | +17.21 |
| Se5 | -59.474 | +0.09 | +10.92 | +23.54 |
| Se6 | -59.217 | -0.16 | +9.02 | +17.58 |
| Se7 | -59.549 | +0.17 | +10.85 | +21.69 |
| Se8 | -59.148 | -0.23 | +6.71 | +18.36 |
| Se9 | -59.415 | +0.03 | +10.30 | +21.14 |
| Se10 | -59.273 | -0.11 | +4.81 | +14.54 |
| Se11 | -59.410 | +0.03 | +11.15 | +25.23 |
| Se12 | -59.438 | +0.06 | +13.19 | +25.79 |
| F | -120.744 | 0.00 | +11.69 | +16.55 |

The Madelung potentials are Ewald sums over point charges at the other nuclei. A higher one binds electrons more tightly, but it leaves out the atom's own charge and the shapes of its neighbours, so it need not follow small shifts. Their energy, E = ½ Σ qV, is -7.43 eV per atom with the Bader charges and -30.26 with the nominal ones.

## Vibrations at the zone centre, in DFT: polymorph S3 of Fe3Si4Se12F

### The relaxed cell

A calculation with spin can converge on a state that isn't the lowest. With a U, here 4.66 eV on Fe, several fillings of a partly filled shell can each be self-consistent too. So a single point in r²SCAN+rVV10+U came before the relaxation, on a coarse k-mesh and with scf.lower_state_search set to standard. At that setting our DFT code can try other magnetic orders of the same cell and keep a lower one. It doesn't always try any, and no setting proves that a state is the lowest.

That run ended at an energy of -82543.4247 eV, with a net moment of 3.54 μB in its cell. It left the order that it started from, going from parallel moments on 3 Fe to opposed moments (2 Fe up, 1 Fe down). The relaxed cell has a net moment of 3.97 μB, with opposed moments (2 Fe up, 1 Fe down). The sizes of its atoms' moments differ from the single point's by up to 0.22 μB. The table has each atom that was given a starting moment or ended either run with at least 0.3 μB. These moments needn't add up to the cell's.

| Atom | Start (μB) | After the single point (μB) | Relaxed (μB) |
|---|---:|---:|---:|
| Fe1 | 3.02 | 3.32 | 3.54 |
| Fe2 | 3.02 | 3.49 | 3.60 |
| Fe3 | 3.02 | -3.33 | -3.49 |

Frequencies are curvatures of the energy at its minimum, and a low one moves a lot with a small error in the structure. So the cell and the atoms were relaxed again with the settings that give the forces: r²SCAN+rVV10 with a Hubbard U of 4.66 eV on Fe in our DFT code, with projector-augmented waves up to 500 eV and a mesh of 10×6×2 k-points through Γ. All the runs here are without spin–orbit coupling. Our DFT code's steps follow, between which the energy can also shift slightly as the basis follows the cell. The aim was forces under 0.004 eV/Å and stresses under 0.01 GPa.

| Step | Energy above the lowest (meV/atom) | Largest force component (eV/Å) | Pressure (GPa) |
| --- | --- | --- | --- |
| 1 | 50.607 | 1.1607 | 2.512 |
| 2 | 35.151 | 0.7726 | -0.125 |
| 3 | 29.845 | 0.4713 | -0.181 |
| 4 | 15.247 | 0.3984 | 0.376 |
| 5 | 10.914 | 0.5224 | 0.084 |
| 6 | 9.657 | 0.3534 | 0.016 |
| 7 | 7.705 | 0.2233 | 0.098 |
| 8 | 6.588 | 0.1243 | 0.026 |
| 9 | 5.912 | 0.1312 | 0.024 |
| 10 | 4.990 | 0.1198 | 0.019 |
| 11 | 3.954 | 0.0949 | -0.025 |
| 12 | 3.110 | 0.0438 | -0.012 |
| 13 | 2.935 | 0.0168 | 0.003 |
| 14 | 2.904 | 0.0114 | 0.001 |
| 15 | 2.890 | 0.0511 | -0.009 |
| 16 | 2.782 | 0.0199 | -0.009 |
| 17 | 1.922 | 0.0449 | -0.004 |
| 18 | 1.503 | 0.0655 | -0.002 |
| 19 | 0.191 | 0.0406 | -0.051 |
| 20 | 0.021 | 0.0243 | -0.010 |
| 21 | 0.003 | 0.0058 | -0.003 |
| 22 | 0.000 | 0.0030 | -0.002 |
| 23 | 0.000 | 0.0018 | 0.000 |

The volume went from 23.827 to 24.565 Å³ per atom. The total energy at rest is -4127.2238 eV per atom, which compares only with runs of the same build and settings and the same U. The space group is P1 and the point group 1. The primitive cell that it returned, averaged over that symmetry, has these vectors, as rows in Å. They fix the Cartesian axes x, y and z of every tensor below:

```
 3.5734  -0.0145   0.2777
-0.0152   6.1576  -0.0060
 3.4991   0.0510  22.6003
```

| Atom | Fractional coordinates in the primitive cell | Moment (μB) |
| --- | --- | --- |
| F1 | 0.73054 0.10708 0.16834 | 0.00 |
| Si1 | 0.42617 0.74619 0.04055 | 0.00 |
| Si2 | 0.63710 0.21575 0.23307 | 0.00 |
| Si3 | 0.59222 -0.00495 0.92833 | 0.00 |
| Si4 | -0.08563 0.48577 0.71090 | 0.01 |
| Fe1 | 0.95438 0.24084 0.35466 | 3.54 |
| Fe2 | 0.49115 -0.08084 0.65930 | 3.60 |
| Fe3 | 0.25782 0.18926 0.47980 | -3.49 |
| Se1 | 0.45177 0.11205 0.02557 | 0.00 |
| Se2 | 0.37390 0.47357 0.40372 | -0.08 |
| Se3 | 0.33556 0.62611 0.76575 | 0.02 |
| Se4 | 1.13073 0.45422 0.23935 | 0.01 |
| Se5 | 0.05319 0.64124 0.61877 | -0.01 |
| Se6 | 0.52720 0.97343 0.30722 | 0.00 |
| Se7 | 0.17567 0.11541 0.87213 | 0.00 |
| Se8 | 0.63784 0.16644 0.56054 | 0.08 |
| Se9 | 0.84353 0.62280 0.09619 | 0.00 |
| Se10 | 0.75310 0.89296 0.48225 | 0.09 |
| Se11 | -0.09916 0.12376 0.72115 | 0.00 |
| Se12 | 0.56631 0.62820 0.94348 | 0.00 |

The spins are collinear and not all parallel, with 4.0 μB in the cell: opposed moments (2 Fe up, 1 Fe down), reached from a parallel start; the lowest order of the magnetic calculations needs a larger cell.

The U is the same as in the magnetic calculations, where it is calculated by linear response. A U belongs to its program's projectors, so this one is our DFT code's alone.

The tensors are averaged over the crystal's symmetry without its spins, which this order may break slightly.

On the 10×6×2 k-mesh, r²SCAN+rVV10+U gives this structure no gap. The levels are filled as a metal's, with a Gaussian smearing of 0.05 eV, and the frequencies can depend on both that width and the mesh. The response to an electric field wasn't calculated, as that is done here only for gaps above 0.3 eV.

### Displaced cells and force constants

Each atom that symmetry doesn't relate to an earlier one was moved by 0.015 Å, in as many directions as its site's symmetry needs, and in both senses unless symmetry turns one into the other. That takes 120 cells, where there would be 120 without symmetry. Our DFT code returned these energies in eV (at zero smearing) and forces along x, y and z in eV/Å, with the shifts in Å:

```
at rest; energy -82544.475963
F1 -0.00002 -0.00022 -0.00076
Si1 -0.00008 -0.00012 0.00038
Si2 0.00021 0.00007 0.00082
Si3 0.00011 0.00023 -0.00026
Si4 0.00013 -0.00040 -0.00025
Fe1 -0.00022 0.00003 0.00044
Fe2 0.00024 -0.00013 0.00000
Fe3 -0.00013 0.00108 -0.00178
Se1 -0.00057 0.00012 0.00064
Se2 0.00017 0.00041 0.00058
Se3 0.00009 0.00033 0.00049
Se4 -0.00010 0.00028 -0.00039
Se5 -0.00035 0.00008 0.00017
Se6 -0.00001 -0.00001 0.00009
Se7 -0.00011 -0.00027 -0.00011
Se8 0.00023 -0.00003 -0.00002
Se9 -0.00003 -0.00008 0.00031
Se10 0.00007 -0.00161 0.00035
Se11 -0.00021 0.00058 -0.00026
Se12 0.00058 -0.00036 -0.00045

F1 moved by 0.01495 -0.00006 0.00116; energy -82544.475787
F1 -0.02343 0.00076 -0.00095
Si1 0.00007 -0.00013 0.00041
Si2 0.01607 -0.00092 0.00025
Si3 0.00034 0.00023 -0.00024
Si4 0.00013 -0.00040 -0.00025
Fe1 0.00074 0.00030 0.00023
Fe2 0.00024 -0.00013 0.00000
Fe3 -0.00008 0.00108 -0.00176
Se1 -0.00069 0.00012 0.00067
Se2 0.00051 0.00033 0.00059
Se3 0.00009 0.00033 0.00049
Se4 0.01232 0.00027 0.00088
Se5 -0.00035 0.00008 0.00017
Se6 -0.00543 -0.00011 -0.00021
Se7 -0.00005 -0.00027 -0.00010
Se8 0.00022 -0.00003 -0.00003
Se9 -0.00100 -0.00014 0.00018
Se10 0.00002 -0.00160 0.00036
Se11 -0.00021 0.00058 -0.00026
Se12 0.00051 -0.00035 -0.00046

F1 moved by -0.01495 0.00006 -0.00116; energy -82544.475790
F1 0.02314 0.00010 0.00279
Si1 -0.00024 -0.00011 0.00040
Si2 -0.01539 -0.00056 -0.00203
Si3 -0.00011 0.00026 -0.00027
Si4 0.00013 -0.00040 -0.00025
Fe1 -0.00118 -0.00020 0.00063
Fe2 0.00024 -0.00013 0.00001
Fe3 -0.00017 0.00106 -0.00178
Se1 -0.00045 0.00012 0.00059
Se2 -0.00018 0.00048 0.00056
Se3 0.00009 0.00033 0.00049
Se4 -0.01252 0.00063 -0.00150
Se5 -0.00034 0.00009 0.00017
Se6 0.00542 0.00005 0.00027
Se7 -0.00017 -0.00027 -0.00012
Se8 0.00024 -0.00001 -0.00002
Se9 0.00094 -0.00001 0.00044
Se10 0.00012 -0.00162 0.00033
Se11 -0.00022 0.00057 -0.00026
Se12 0.00066 -0.00037 -0.00046

F1 moved by -0.00004 0.01500 -0.00001; energy -82544.475064
F1 0.01366 -0.11964 -0.17806
Si1 0.00014 0.00104 -0.00225
Si2 -0.01259 0.11214 0.16821
Si3 0.00012 -0.00013 -0.00032
Si4 0.00016 -0.00038 -0.00037
Fe1 0.00039 0.00393 -0.00348
Fe2 0.00028 -0.00016 -0.00011
Fe3 -0.00005 0.00204 -0.00259
Se1 -0.00054 0.00060 0.00018
Se2 0.00006 -0.00078 0.00272
Se3 0.00009 0.00033 0.00055
Se4 -0.00183 0.00432 0.02105
Se5 -0.00040 0.00002 0.00027
Se6 0.00037 -0.00502 -0.00965
Se7 -0.00012 -0.00023 0.00010
Se8 0.00026 -0.00036 -0.00007
Se9 -0.00032 0.00372 0.00323
Se10 0.00001 -0.00190 0.00072
Se11 -0.00024 0.00064 -0.00019
Se12 0.00054 -0.00019 0.00005

F1 moved by 0.00004 -0.01500 0.00001; energy -82544.475070
F1 -0.01328 0.11966 0.17089
Si1 -0.00031 -0.00131 0.00308
Si2 0.01260 -0.11251 -0.16106
Si3 0.00011 0.00060 -0.00021
Si4 0.00011 -0.00041 -0.00013
Fe1 -0.00083 -0.00382 0.00434
Fe2 0.00020 -0.00010 0.00012
Fe3 -0.00020 0.00011 -0.00096
Se1 -0.00060 -0.00036 0.00110
Se2 0.00026 0.00160 -0.00156
Se3 0.00009 0.00033 0.00043
Se4 0.00160 -0.00365 -0.02149
Se5 -0.00030 0.00015 0.00008
Se6 -0.00039 0.00493 0.00973
Se7 -0.00010 -0.00031 -0.00032
Se8 0.00019 0.00032 0.00003
Se9 0.00027 -0.00390 -0.00274
Se10 0.00013 -0.00132 -0.00004
Se11 -0.00019 0.00051 -0.00033
Se12 0.00063 -0.00052 -0.00098

F1 moved by 0.00230 0.00003 0.01482; energy -82544.472984
F1 0.02635 -0.17963 -0.40904
Si1 0.00063 0.00057 -0.00843
Si2 -0.02623 0.17059 0.38521
Si3 0.00027 -0.00201 -0.00140
Si4 0.00025 -0.00034 -0.00075
Fe1 -0.00102 -0.00327 -0.00190
Fe2 0.00044 -0.00024 -0.00037
Fe3 0.00019 0.00307 -0.00479
Se1 -0.00074 -0.00109 0.00263
Se2 0.00041 -0.00021 0.00322
Se3 0.00010 0.00035 0.00077
Se4 0.00255 0.00782 0.00494
Se5 -0.00060 -0.00016 0.00057
Se6 -0.00192 0.00437 0.01847
Se7 -0.00016 0.00008 0.00092
Se8 0.00042 -0.00145 -0.00015
Se9 -0.00071 0.00135 0.00573
Se10 -0.00027 -0.00185 0.00266
Se11 -0.00035 0.00090 0.00006
Se12 0.00038 0.00115 0.00166

F1 moved by -0.00230 -0.00003 -0.01482; energy -82544.473158
F1 -0.02270 0.16276 0.37862
Si1 -0.00080 -0.00079 0.00921
Si2 0.02294 -0.15408 -0.35505
Si3 -0.00005 0.00248 0.00089
Si4 0.00001 -0.00044 0.00026
Fe1 0.00058 0.00333 0.00282
Fe2 0.00004 -0.00001 0.00037
Fe3 -0.00043 -0.00088 0.00119
Se1 -0.00040 0.00133 -0.00135
Se2 -0.00008 0.00101 -0.00207
Se3 0.00007 0.00031 0.00021
Se4 -0.00263 -0.00713 -0.00588
Se5 -0.00010 0.00033 -0.00023
Se6 0.00179 -0.00443 -0.01777
Se7 -0.00006 -0.00062 -0.00115
Se8 0.00003 0.00139 0.00014
Se9 0.00067 -0.00154 -0.00511
Se10 0.00040 -0.00140 -0.00197
Se11 -0.00008 0.00024 -0.00058
Se12 0.00078 -0.00185 -0.00255

Si1 moved by 0.01495 -0.00006 0.00116; energy -82544.474947
F1 0.00014 -0.00022 -0.00078
Si1 -0.13487 0.00255 -0.01350
Si2 0.00027 0.00008 0.00087
Si3 -0.00448 0.00025 -0.00059
Si4 0.00007 -0.00039 -0.00025
Fe1 -0.00028 0.00004 0.00044
Fe2 0.00025 -0.00013 0.00001
Fe3 -0.00013 0.00108 -0.00177
Se1 0.00794 -0.00049 0.00138
Se2 0.00015 0.00041 0.00058
Se3 0.00024 0.00033 0.00051
Se4 -0.00077 0.00028 -0.00044
Se5 -0.00032 0.00008 0.00018
Se6 -0.00011 -0.00001 0.00006
Se7 0.00194 -0.00026 0.00007
Se8 0.00023 -0.00002 -0.00003
Se9 0.12005 -0.00219 0.01243
Se10 0.00007 -0.00161 0.00035
Se11 -0.00020 0.00058 -0.00026
Se12 0.00980 -0.00034 0.00075

Si1 moved by -0.01495 0.00006 -0.00116; energy -82544.474948
F1 -0.00017 -0.00025 -0.00079
Si1 0.13525 0.00135 0.00747
Si2 0.00015 0.00008 0.00083
Si3 0.00471 0.00018 0.00008
Si4 0.00019 -0.00039 -0.00024
Fe1 -0.00017 0.00004 0.00044
Fe2 0.00023 -0.00013 0.00001
Fe3 -0.00012 0.00108 -0.00178
Se1 -0.00910 -0.00013 0.00011
Se2 0.00018 0.00041 0.00059
Se3 -0.00007 0.00033 0.00047
Se4 0.00057 0.00026 -0.00031
Se5 -0.00038 0.00009 0.00016
Se6 0.00009 -0.00002 0.00009
Se7 -0.00217 -0.00027 -0.00027
Se8 0.00023 -0.00003 -0.00002
Se9 -0.12057 -0.00143 -0.00612
Se10 0.00007 -0.00161 0.00035
Se11 -0.00023 0.00057 -0.00026
Se12 -0.00870 -0.00014 -0.00081

Si1 moved by -0.00004 0.01500 -0.00001; energy -82544.474178
F1 -0.00007 0.00093 -0.00017
Si1 -0.00476 -0.23904 0.05999
Si2 0.00040 0.00313 -0.00143
Si3 0.00227 -0.02544 -0.02877
Si4 0.00008 0.00093 0.00084
Fe1 -0.00022 -0.00001 -0.00273
Fe2 0.00030 -0.00071 0.00034
Fe3 0.00003 0.00233 -0.00341
Se1 0.00056 0.15371 -0.00785
Se2 0.00019 -0.00009 0.00253
Se3 0.00014 -0.00012 0.00003
Se4 -0.00016 -0.00140 0.00038
Se5 -0.00039 0.00019 -0.00070
Se6 -0.00016 -0.00108 0.00248
Se7 -0.00053 0.00829 0.00581
Se8 0.00032 -0.00070 -0.00018
Se9 0.00458 0.05913 -0.06479
Se10 -0.00010 -0.00183 0.00144
Se11 -0.00028 0.00012 -0.00014
Se12 -0.00220 0.04167 0.03633

Si1 moved by 0.00004 -0.01500 0.00001; energy -82544.474258
F1 0.00005 -0.00142 -0.00157
Si1 0.00436 0.22639 -0.05742
Si2 -0.00001 -0.00299 0.00337
Si3 -0.00200 0.02537 0.02774
Si4 0.00019 -0.00177 -0.00146
Fe1 -0.00022 0.00009 0.00370
Fe2 0.00018 0.00046 -0.00040
Fe3 -0.00029 -0.00019 -0.00012
Se1 -0.00156 -0.14246 0.00785
Se2 0.00014 0.00092 -0.00142
Se3 0.00003 0.00079 0.00101
Se4 -0.00003 0.00200 -0.00123
Se5 -0.00031 -0.00007 0.00113
Se6 0.00015 0.00107 -0.00240
Se7 0.00030 -0.00872 -0.00585
Se8 0.00013 0.00067 0.00016
Se9 -0.00461 -0.05781 0.06585
Se10 0.00024 -0.00140 -0.00077
Se11 -0.00015 0.00109 -0.00030
Se12 0.00341 -0.04201 -0.03787

Si1 moved by 0.00230 0.00003 0.01482; energy -82544.473838
F1 0.00069 -0.00285 -0.00960
Si1 -0.01022 0.05933 -0.28619
Si2 -0.00091 -0.00207 0.01532
Si3 -0.00104 -0.02752 0.00011
Si4 0.00004 -0.00020 -0.00013
Fe1 -0.00018 0.00022 0.00635
Fe2 0.00005 -0.00016 0.00015
Fe3 -0.00043 -0.00128 0.00135
Se1 -0.00074 -0.01211 0.02729
Se2 0.00011 0.00140 -0.00323
Se3 0.00009 0.00018 0.00051
Se4 -0.00002 0.00216 -0.00332
Se5 -0.00013 0.00003 0.00000
Se6 0.00030 0.00130 -0.00525
Se7 0.00004 0.00450 0.00404
Se8 0.00005 0.00137 0.00024
Se9 0.01864 -0.06411 0.12976
Se10 0.00038 -0.00118 -0.00176
Se11 -0.00011 0.00049 0.00002
Se12 -0.00662 0.04049 0.12435

Si1 moved by -0.00230 -0.00003 -0.01482; energy -82544.473776
F1 -0.00072 0.00235 0.00802
Si1 0.00653 -0.05356 0.29355
Si2 0.00132 0.00224 -0.01361
Si3 0.00130 0.02868 -0.00056
Si4 0.00023 -0.00060 -0.00041
Fe1 -0.00027 -0.00012 -0.00543
Fe2 0.00043 -0.00009 -0.00018
Fe3 0.00019 0.00348 -0.00497
Se1 -0.00035 0.01176 -0.02571
Se2 0.00022 -0.00060 0.00441
Se3 0.00008 0.00048 0.00050
Se4 -0.00017 -0.00158 0.00253
Se5 -0.00057 0.00013 0.00038
Se6 -0.00031 -0.00134 0.00538
Se7 -0.00025 -0.00514 -0.00432
Se8 0.00040 -0.00143 -0.00025
Se9 -0.01617 0.06152 -0.12769
Se10 -0.00024 -0.00208 0.00244
Se11 -0.00032 0.00067 -0.00051
Se12 0.00868 -0.04478 -0.13356

Si2 moved by 0.01495 -0.00006 0.00116; energy -82544.474907
F1 0.01556 0.00053 0.00223
Si1 -0.00003 -0.00012 0.00041
Si2 -0.14048 -0.00311 -0.01347
Si3 0.00012 0.00024 -0.00025
Si4 0.00013 -0.00040 -0.00025
Fe1 0.00171 -0.00113 0.00234
Fe2 0.00022 -0.00013 0.00000
Fe3 -0.00026 0.00106 -0.00183
Se1 -0.00057 0.00012 0.00064
Se2 -0.00076 0.00062 0.00041
Se3 0.00009 0.00033 0.00049
Se4 0.10902 0.00222 0.00815
Se5 -0.00034 0.00009 0.00017
Se6 0.01535 0.00142 0.00121
Se7 -0.00011 -0.00027 -0.00011
Se8 0.00029 -0.00001 0.00000
Se9 -0.00048 -0.00009 0.00026
Se10 0.00020 -0.00160 0.00032
Se11 -0.00022 0.00057 -0.00026
Se12 0.00054 -0.00036 -0.00046

Si2 moved by -0.01495 0.00006 -0.00116; energy -82544.474899
F1 -0.01588 0.00095 -0.00010
Si1 -0.00015 -0.00013 0.00040
Si2 0.14113 -0.00574 0.01188
Si3 0.00010 0.00024 -0.00026
Si4 0.00013 -0.00039 -0.00025
Fe1 -0.00218 0.00119 -0.00123
Fe2 0.00025 -0.00014 0.00001
Fe3 0.00001 0.00108 -0.00171
Se1 -0.00056 0.00012 0.00064
Se2 0.00107 0.00019 0.00069
Se3 0.00009 0.00033 0.00049
Se4 -0.10923 0.00453 -0.00856
Se5 -0.00036 0.00008 0.00017
Se6 -0.01527 -0.00054 -0.00200
Se7 -0.00011 -0.00027 -0.00011
Se8 0.00016 -0.00003 -0.00005
Se9 0.00042 -0.00008 0.00034
Se10 -0.00006 -0.00161 0.00037
Se11 -0.00021 0.00057 -0.00026
Se12 0.00063 -0.00036 -0.00046

Si2 moved by -0.00004 0.01500 -0.00001; energy -82544.473178
F1 -0.01244 0.11238 0.16202
Si1 0.00010 0.00296 -0.00184
Si2 0.00815 -0.37078 -0.09810
Si3 0.00008 0.00084 0.00007
Si4 0.00017 -0.00046 -0.00047
Fe1 -0.00355 -0.02202 0.01624
Fe2 0.00030 -0.00011 -0.00006
Fe3 0.00004 0.00038 -0.00274
Se1 -0.00065 -0.00225 0.00186
Se2 0.00122 0.00384 -0.00469
Se3 0.00009 0.00039 0.00060
Se4 -0.00032 0.16884 -0.00208
Se5 -0.00043 0.00005 0.00035
Se6 0.00681 0.10759 -0.07243
Se7 -0.00010 -0.00051 -0.00017
Se8 0.00030 -0.00019 0.00017
Se9 0.00012 0.00030 -0.00172
Se10 -0.00003 -0.00108 0.00116
Se11 -0.00026 0.00072 -0.00014
Se12 0.00039 -0.00087 0.00197

Si2 moved by 0.00004 -0.01500 0.00001; energy -82544.473196
F1 0.01280 -0.11227 -0.16883
Si1 -0.00027 -0.00317 0.00262
Si2 -0.00762 0.36960 0.10017
Si3 0.00014 -0.00035 -0.00058
Si4 0.00009 -0.00033 -0.00003
Fe1 0.00306 0.02233 -0.01546
Fe2 0.00018 -0.00015 0.00007
Fe3 -0.00029 0.00180 -0.00086
Se1 -0.00049 0.00249 -0.00057
Se2 -0.00089 -0.00314 0.00573
Se3 0.00008 0.00028 0.00038
Se4 0.00001 -0.16462 0.00193
Se5 -0.00026 0.00012 0.00000
Se6 -0.00717 -0.11062 0.07698
Se7 -0.00012 -0.00003 -0.00004
Se8 0.00015 0.00013 -0.00020
Se9 -0.00018 -0.00051 0.00242
Se10 0.00016 -0.00215 -0.00046
Se11 -0.00017 0.00043 -0.00038
Se12 0.00078 0.00014 -0.00288

Si2 moved by 0.00230 0.00003 0.01482; energy -82544.472264
F1 -0.02281 0.15312 0.35500
Si1 -0.00119 -0.00248 0.01482
Si2 0.00375 -0.08707 -0.49823
Si3 0.00002 0.00293 0.00110
Si4 -0.00005 -0.00047 0.00059
Fe1 0.00031 0.01012 0.01416
Fe2 -0.00004 0.00006 0.00060
Fe3 -0.00065 -0.00241 0.00357
Se1 -0.00043 0.00286 -0.00095
Se2 -0.00057 0.00305 0.00041
Se3 0.00007 0.00029 0.00004
Se4 0.02285 0.00973 0.02736
Se5 0.00002 0.00047 -0.00049
Se6 -0.00305 -0.08705 0.09615
Se7 -0.00002 -0.00061 -0.00149
Se8 0.00002 0.00181 0.00021
Se9 0.00027 -0.00137 -0.00489
Se10 0.00060 -0.00085 -0.00264
Se11 -0.00002 0.00006 -0.00075
Se12 0.00092 -0.00215 -0.00454

Si2 moved by -0.00230 -0.00003 -0.01482; energy -82544.472090
F1 0.02641 -0.17001 -0.38527
Si1 0.00102 0.00217 -0.01412
Si2 -0.00675 0.10953 0.52501
Si3 0.00021 -0.00255 -0.00162
Si4 0.00031 -0.00029 -0.00107
Fe1 -0.00067 -0.00980 -0.01308
Fe2 0.00053 -0.00031 -0.00062
Fe3 0.00043 0.00485 -0.00742
Se1 -0.00071 -0.00259 0.00232
Se2 0.00089 -0.00234 0.00096
Se3 0.00010 0.00037 0.00094
Se4 -0.02279 -0.01022 -0.02867
Se5 -0.00072 -0.00028 0.00083
Se6 0.00246 0.08204 -0.09217
Se7 -0.00020 0.00010 0.00128
Se8 0.00043 -0.00193 -0.00013
Se9 -0.00033 0.00122 0.00558
Se10 -0.00047 -0.00254 0.00337
Se11 -0.00041 0.00107 0.00024
Se12 0.00025 0.00153 0.00365

Si3 moved by 0.01495 -0.00006 0.00116; energy -82544.474949
F1 0.00020 -0.00022 -0.00070
Si1 -0.00468 -0.00007 0.00005
Si2 0.00022 0.00007 0.00080
Si3 -0.13517 -0.00119 -0.00733
Si4 0.00002 -0.00040 -0.00026
Fe1 -0.00022 0.00003 0.00044
Fe2 0.00028 -0.00011 -0.00001
Fe3 -0.00012 0.00108 -0.00179
Se1 0.00858 -0.00009 0.00096
Se2 0.00016 0.00040 0.00059
Se3 0.00038 0.00033 0.00054
Se4 -0.00007 0.00028 -0.00038
Se5 -0.00028 0.00009 0.00018
Se6 -0.00001 -0.00001 0.00009
Se7 0.12005 0.00105 0.00627
Se8 0.00021 -0.00004 0.00000
Se9 0.00209 -0.00008 0.00048
Se10 0.00007 -0.00161 0.00034
Se11 -0.00075 0.00058 -0.00032
Se12 0.00905 -0.00011 0.00008

Si3 moved by -0.01495 0.00006 -0.00116; energy -82544.474947
F1 -0.00024 -0.00022 -0.00080
Si1 0.00451 -0.00014 0.00071
Si2 0.00020 0.00008 0.00081
Si3 0.13485 -0.00236 0.01361
Si4 0.00025 -0.00041 -0.00025
Fe1 -0.00022 0.00004 0.00043
Fe2 0.00021 -0.00014 0.00000
Fe3 -0.00013 0.00108 -0.00177
Se1 -0.00966 0.00012 -0.00052
Se2 0.00017 0.00041 0.00058
Se3 -0.00021 0.00033 0.00047
Se4 -0.00012 0.00028 -0.00039
Se5 -0.00042 0.00007 0.00018
Se6 -0.00001 -0.00001 0.00009
Se7 -0.11980 0.00181 -0.01220
Se8 0.00025 -0.00001 -0.00004
Se9 -0.00214 -0.00009 0.00013
Se10 0.00007 -0.00161 0.00036
Se11 0.00032 0.00059 -0.00022
Se12 -0.00786 0.00021 -0.00118

Si3 moved by -0.00004 0.01500 -0.00001; energy -82544.474323
F1 0.00015 -0.00060 -0.00311
Si1 0.00207 -0.02518 -0.02809
Si2 -0.00001 0.00063 0.00372
Si3 -0.00396 -0.21888 0.05298
Si4 0.00034 0.00042 -0.00213
Fe1 -0.00021 0.00007 0.00084
Fe2 0.00023 -0.00056 -0.00109
Fe3 -0.00016 0.00075 -0.00154
Se1 -0.00350 0.04178 0.03937
Se2 0.00016 0.00050 0.00031
Se3 -0.00005 0.00024 0.00168
Se4 -0.00006 0.00018 -0.00087
Se5 -0.00049 -0.00133 0.00152
Se6 0.00002 -0.00002 -0.00047
Se7 0.00437 0.05652 -0.06437
Se8 0.00021 0.00036 0.00033
Se9 -0.00045 0.00797 0.00625
Se10 0.00008 -0.00173 0.00020
Se11 -0.00027 0.00184 0.00162
Se12 0.00152 0.13704 -0.00714

Si3 moved by 0.00004 -0.01500 0.00001; energy -82544.474225
F1 -0.00018 0.00013 0.00148
Si1 -0.00228 0.02563 0.02933
Si2 0.00041 -0.00056 -0.00188
Si3 0.00442 0.23165 -0.05533
Si4 -0.00006 -0.00129 0.00148
Fe1 -0.00023 0.00000 0.00015
Fe2 0.00025 0.00032 0.00103
Fe3 -0.00010 0.00136 -0.00196
Se1 0.00232 -0.04205 -0.03749
Se2 0.00017 0.00034 0.00078
Se3 0.00021 0.00046 -0.00061
Se4 -0.00013 0.00044 0.00003
Se5 -0.00021 0.00147 -0.00107
Se6 -0.00003 0.00004 0.00055
Se7 -0.00462 -0.05857 0.06378
Se8 0.00024 -0.00038 -0.00036
Se9 0.00041 -0.00825 -0.00581
Se10 0.00006 -0.00148 0.00046
Se11 -0.00016 -0.00064 -0.00206
Se12 -0.00050 -0.14859 0.00751

Si3 moved by 0.00230 0.00003 0.01482; energy -82544.473783
F1 0.00012 -0.00028 -0.00192
Si1 -0.00127 -0.02818 0.00059
Si2 0.00011 0.00038 0.00221
Si3 -0.00671 0.04920 -0.29059
Si4 -0.00047 0.00227 0.00614
Fe1 -0.00021 0.00004 0.00058
Fe2 0.00010 -0.00114 0.00290
Fe3 -0.00012 0.00129 -0.00171
Se1 -0.00853 0.04368 0.13173
Se2 0.00016 0.00043 0.00043
Se3 0.00040 0.00047 -0.00213
Se4 -0.00007 0.00020 -0.00066
Se5 0.00009 0.00231 -0.00423
Se6 0.00000 -0.00007 -0.00011
Se7 0.01590 -0.06061 0.12852
Se8 0.00023 -0.00032 -0.00059
Se9 0.00014 0.00472 0.00443
Se10 0.00008 -0.00131 0.00030
Se11 -0.00031 -0.00286 -0.00176
Se12 0.00036 -0.01021 0.02587

Si3 moved by -0.00230 -0.00003 -0.01482; energy -82544.473875
F1 -0.00016 -0.00017 0.00037
Si1 0.00107 0.02713 -0.00008
Si2 0.00031 -0.00026 -0.00052
Si3 0.01046 -0.05486 0.28353
Si4 0.00074 -0.00304 -0.00670
Fe1 -0.00024 0.00003 0.00032
Fe2 0.00038 0.00085 -0.00291
Fe3 -0.00013 0.00086 -0.00184
Se1 0.00650 -0.03982 -0.12211
Se2 0.00017 0.00039 0.00072
Se3 -0.00023 0.00021 0.00317
Se4 -0.00012 0.00038 -0.00014
Se5 -0.00079 -0.00214 0.00461
Se6 -0.00002 0.00006 0.00026
Se7 -0.01866 0.06252 -0.13032
Se8 0.00022 0.00028 0.00055
Se9 -0.00020 -0.00475 -0.00370
Se10 0.00006 -0.00191 0.00039
Se11 -0.00013 0.00400 0.00130
Se12 0.00075 0.01025 -0.02690

Si4 moved by 0.01495 -0.00006 0.00116; energy -82544.475002
F1 -0.00003 -0.00021 -0.00068
Si1 -0.00014 -0.00009 0.00031
Si2 0.00022 0.00010 0.00070
Si3 0.00000 0.00029 -0.00036
Si4 -0.12852 -0.00145 -0.01283
Fe1 -0.00022 0.00006 0.00036
Fe2 -0.00038 -0.00121 -0.00033
Fe3 -0.00021 0.00095 -0.00143
Se1 -0.00051 0.00010 0.00070
Se2 0.00024 0.00042 0.00062
Se3 0.10531 0.00186 0.01105
Se4 -0.00010 0.00026 -0.00035
Se5 0.01084 0.00006 0.00124
Se6 -0.00001 -0.00001 0.00014
Se7 0.00054 -0.00026 -0.00003
Se8 0.00143 0.00038 -0.00082
Se9 -0.00005 -0.00010 0.00033
Se10 0.00011 -0.00144 0.00068
Se11 0.01077 0.00068 0.00111
Se12 0.00069 -0.00038 -0.00040

Si4 moved by -0.01495 0.00006 -0.00116; energy -82544.474987
F1 -0.00001 -0.00024 -0.00085
Si1 -0.00003 -0.00015 0.00046
Si2 0.00020 0.00005 0.00094
Si3 0.00022 0.00018 -0.00015
Si4 0.12924 -0.00349 0.00651
Fe1 -0.00022 0.00001 0.00052
Fe2 0.00088 0.00102 0.00024
Fe3 -0.00004 0.00122 -0.00213
Se1 -0.00063 0.00014 0.00058
Se2 0.00009 0.00039 0.00055
Se3 -0.10550 0.00221 -0.00508
Se4 -0.00010 0.00030 -0.00042
Se5 -0.01163 -0.00036 0.00008
Se6 -0.00001 -0.00001 0.00004
Se7 -0.00075 -0.00029 -0.00021
Se8 -0.00096 -0.00042 0.00074
Se9 -0.00001 -0.00007 0.00029
Se10 0.00001 -0.00179 0.00003
Se11 -0.01123 0.00161 -0.00163
Se12 0.00048 -0.00032 -0.00051

Si4 moved by -0.00004 0.01500 -0.00001; energy -82544.474050
F1 -0.00002 -0.00021 -0.00072
Si1 -0.00010 0.00123 0.00058
Si2 0.00021 0.00000 0.00074
Si3 -0.00010 0.00103 0.00254
Si4 0.00133 -0.25016 -0.01179
Fe1 -0.00019 -0.00004 0.00045
Fe2 0.00055 0.03051 -0.00149
Fe3 -0.00002 0.00097 -0.00212
Se1 -0.00055 -0.00090 0.00044
Se2 0.00018 0.00032 0.00037
Se3 -0.00565 0.05265 0.06829
Se4 -0.00010 0.00031 -0.00040
Se5 0.00376 0.02773 -0.03790
Se6 -0.00001 0.00000 0.00008
Se7 0.00001 -0.00127 -0.00167
Se8 0.00006 -0.00199 0.00089
Se9 0.00000 -0.00032 -0.00012
Se10 0.00022 -0.00174 -0.00014
Se11 -0.00020 0.14172 -0.01721
Se12 0.00061 0.00016 -0.00082

Si4 moved by 0.00004 -0.01500 0.00001; energy -82544.474041
F1 -0.00002 -0.00024 -0.00083
Si1 -0.00007 -0.00147 0.00018
Si2 0.00020 0.00014 0.00092
Si3 0.00031 -0.00069 -0.00289
Si4 -0.00102 0.26183 0.01027
Fe1 -0.00025 0.00011 0.00044
Fe2 -0.00002 -0.03110 0.00100
Fe3 -0.00023 0.00105 -0.00142
Se1 -0.00058 0.00114 0.00074
Se2 0.00015 0.00051 0.00080
Se3 0.00570 -0.05280 -0.06634
Se4 -0.00009 0.00026 -0.00038
Se5 -0.00428 -0.02770 0.03708
Se6 -0.00001 -0.00001 0.00008
Se7 -0.00023 0.00080 0.00145
Se8 0.00036 0.00194 -0.00070
Se9 -0.00006 0.00016 0.00074
Se10 -0.00007 -0.00146 0.00076
Se11 -0.00035 -0.15165 0.01823
Se12 0.00056 -0.00081 -0.00014

Si4 moved by 0.00230 0.00003 0.01482; energy -82544.474143
F1 0.00002 -0.00034 -0.00126
Si1 -0.00010 0.00103 0.00051
Si2 0.00014 -0.00014 0.00163
Si3 -0.00042 -0.00154 0.00622
Si4 -0.01168 -0.01541 -0.24415
Fe1 -0.00023 0.00014 0.00075
Fe2 0.00139 -0.00442 -0.02220
Fe3 -0.00035 0.00063 -0.00009
Se1 -0.00036 -0.00062 -0.00163
Se2 0.00019 0.00044 0.00025
Se3 0.01717 0.06024 0.11209
Se4 -0.00007 0.00046 -0.00062
Se5 -0.00843 -0.03455 0.13358
Se6 0.00002 0.00011 -0.00023
Se7 0.00012 -0.00079 -0.00134
Se8 0.00080 0.00350 -0.00147
Se9 0.00001 -0.00017 -0.00025
Se10 -0.00015 -0.00106 0.00205
Se11 0.00124 -0.00900 0.01765
Se12 0.00068 0.00148 -0.00150

Si4 moved by -0.00230 -0.00003 -0.01482; energy -82544.474100
F1 -0.00006 -0.00011 -0.00027
Si1 -0.00007 -0.00125 0.00026
Si2 0.00027 0.00028 0.00001
Si3 0.00064 0.00196 -0.00662
Si4 0.00879 0.00769 0.24959
Fe1 -0.00022 -0.00008 0.00013
Fe2 -0.00099 0.00442 0.02223
Fe3 0.00011 0.00152 -0.00358
Se1 -0.00077 0.00083 0.00286
Se2 0.00014 0.00038 0.00092
Se3 -0.01473 -0.05740 -0.10965
Se4 -0.00012 0.00010 -0.00016
Se5 0.00863 0.03851 -0.14049
Se6 -0.00003 -0.00013 0.00040
Se7 -0.00034 0.00028 0.00111
Se8 -0.00039 -0.00367 0.00167
Se9 -0.00007 0.00000 0.00087
Se10 0.00031 -0.00218 -0.00144
Se11 -0.00160 0.01100 -0.01839
Se12 0.00049 -0.00216 0.00055

Fe1 moved by 0.01495 -0.00006 0.00116; energy -82544.475261
F1 0.00101 0.00006 -0.00192
Si1 -0.00018 -0.00038 0.00093
Si2 0.00220 -0.00192 0.00211
Si3 0.00011 0.00028 -0.00024
Si4 0.00012 -0.00037 -0.00022
Fe1 -0.09277 -0.00883 -0.01170
Fe2 0.00013 -0.00010 0.00003
Fe3 0.00235 0.00048 -0.00194
Se1 -0.00056 0.00027 0.00056
Se2 0.05320 0.00709 0.00931
Se3 0.00010 0.00032 0.00049
Se4 0.00234 0.00132 -0.00034
Se5 -0.00031 0.00015 0.00016
Se6 0.02990 0.00309 0.00393
Se7 -0.00010 -0.00027 -0.00014
Se8 -0.00009 0.00026 -0.00043
Se9 0.00014 0.00000 0.00018
Se10 0.00197 -0.00161 0.00020
Se11 -0.00019 0.00054 -0.00027
Se12 0.00062 -0.00037 -0.00069

Fe1 moved by -0.01495 0.00006 -0.00116; energy -82544.475271
F1 -0.00106 -0.00052 0.00036
Si1 0.00001 0.00012 -0.00012
Si2 -0.00177 0.00203 -0.00033
Si3 0.00011 0.00020 -0.00028
Si4 0.00014 -0.00043 -0.00027
Fe1 0.09202 0.00797 0.01115
Fe2 0.00035 -0.00016 -0.00001
Fe3 -0.00260 0.00165 -0.00149
Se1 -0.00058 -0.00002 0.00072
Se2 -0.05260 -0.00339 -0.00587
Se3 0.00007 0.00035 0.00050
Se4 -0.00256 -0.00086 -0.00035
Se5 -0.00038 0.00002 0.00018
Se6 -0.02988 -0.00483 -0.00497
Se7 -0.00011 -0.00027 -0.00007
Se8 0.00057 -0.00031 0.00041
Se9 -0.00020 -0.00016 0.00044
Se10 -0.00185 -0.00167 0.00052
Se11 -0.00024 0.00061 -0.00025
Se12 0.00055 -0.00034 -0.00023

Fe1 moved by -0.00004 0.01500 -0.00001; energy -82544.475394
F1 0.00051 0.00366 -0.00417
Si1 -0.00010 -0.00016 0.00054
Si2 -0.00185 -0.02208 0.01120
Si3 0.00011 0.00027 -0.00025
Si4 0.00015 -0.00047 -0.00014
Fe1 -0.00513 -0.07480 -0.04686
Fe2 0.00030 -0.00017 0.00044
Fe3 -0.00092 -0.00549 -0.00157
Se1 -0.00057 -0.00003 0.00070
Se2 0.00498 0.04405 0.02708
Se3 0.00012 0.00040 0.00046
Se4 0.00056 0.01131 -0.00301
Se5 -0.00047 0.00012 0.00004
Se6 0.00254 0.04206 0.01174
Se7 -0.00011 -0.00028 -0.00013
Se8 0.00038 -0.00101 -0.00030
Se9 -0.00002 0.00008 0.00013
Se10 -0.00079 0.00226 0.00475
Se11 -0.00029 0.00066 -0.00022
Se12 0.00058 -0.00036 -0.00040

Fe1 moved by 0.00004 -0.01500 0.00001; energy -82544.475408
F1 -0.00055 -0.00409 0.00268
Si1 -0.00007 -0.00007 0.00021
Si2 0.00228 0.02227 -0.00966
Si3 0.00011 0.00020 -0.00027
Si4 0.00011 -0.00032 -0.00036
Fe1 0.00449 0.07524 0.04801
Fe2 0.00018 -0.00010 -0.00043
Fe3 0.00067 0.00772 -0.00212
Se1 -0.00057 0.00026 0.00058
Se2 -0.00449 -0.04246 -0.02478
Se3 0.00005 0.00026 0.00053
Se4 -0.00069 -0.01069 0.00209
Se5 -0.00022 0.00005 0.00031
Se6 -0.00263 -0.04331 -0.01260
Se7 -0.00011 -0.00026 -0.00008
Se8 0.00007 0.00100 0.00024
Se9 -0.00004 -0.00024 0.00051
Se10 0.00094 -0.00560 -0.00408
Se11 -0.00014 0.00049 -0.00030
Se12 0.00059 -0.00035 -0.00049

Fe1 moved by 0.00230 0.00003 0.01482; energy -82544.475405
F1 0.00010 -0.00399 -0.00325
Si1 -0.00057 -0.00329 0.00634
Si2 0.00124 0.01525 0.01421
Si3 0.00010 0.00057 -0.00012
Si4 0.00002 -0.00038 0.00008
Fe1 -0.02072 -0.04813 -0.07203
Fe2 -0.00004 0.00015 -0.00003
Fe3 0.00028 0.00317 0.00492
Se1 -0.00049 0.00204 -0.00041
Se2 0.01333 0.02261 0.03056
Se3 0.00007 0.00026 0.00028
Se4 -0.00111 -0.00612 0.00375
Se5 -0.00008 0.00022 -0.00012
Se6 0.00644 0.01465 0.02402
Se7 -0.00009 -0.00020 -0.00046
Se8 -0.00050 0.00117 0.00136
Se9 0.00012 0.00101 -0.00099
Se10 0.00113 0.00116 -0.00442
Se11 -0.00009 0.00031 -0.00036
Se12 0.00082 -0.00045 -0.00333

Fe1 moved by -0.00230 -0.00003 -0.01482; energy -82544.475395
F1 -0.00016 0.00354 0.00175
Si1 0.00040 0.00306 -0.00561
Si2 -0.00090 -0.01500 -0.01283
Si3 0.00012 -0.00011 -0.00039
Si4 0.00024 -0.00040 -0.00058
Fe1 0.01942 0.04767 0.07359
Fe2 0.00052 -0.00040 0.00001
Fe3 -0.00042 -0.00089 -0.00833
Se1 -0.00065 -0.00181 0.00170
Se2 -0.01174 -0.02089 -0.02905
Se3 0.00010 0.00040 0.00071
Se4 0.00097 0.00696 -0.00524
Se5 -0.00061 -0.00005 0.00047
Se6 -0.00696 -0.01556 -0.02407
Se7 -0.00013 -0.00034 0.00025
Se8 0.00095 -0.00120 -0.00132
Se9 -0.00018 -0.00118 0.00165
Se10 -0.00097 -0.00438 0.00501
Se11 -0.00034 0.00083 -0.00016
Se12 0.00034 -0.00025 0.00244

Fe2 moved by 0.01495 -0.00006 0.00116; energy -82544.475380
F1 -0.00003 -0.00019 -0.00058
Si1 -0.00006 -0.00004 0.00020
Si2 0.00021 0.00013 0.00056
Si3 0.00014 0.00017 -0.00023
Si4 -0.00044 -0.00036 -0.00066
Fe1 -0.00031 0.00014 0.00016
Fe2 -0.07873 -0.00443 -0.00781
Fe3 -0.00197 0.00065 -0.00085
Se1 -0.00059 0.00007 0.00063
Se2 0.00049 0.00042 0.00069
Se3 0.00150 -0.00001 0.00024
Se4 -0.00007 0.00022 -0.00031
Se5 0.02784 0.00098 0.00407
Se6 -0.00001 -0.00003 0.00020
Se7 -0.00018 -0.00023 -0.00012
Se8 0.00605 0.00051 -0.00227
Se9 -0.00003 -0.00011 0.00036
Se10 -0.00038 -0.00105 0.00102
Se11 0.04601 0.00347 0.00509
Se12 0.00055 -0.00033 -0.00038

Fe2 moved by -0.01495 0.00006 -0.00116; energy -82544.475354
F1 -0.00001 -0.00025 -0.00092
Si1 -0.00010 -0.00021 0.00056
Si2 0.00021 0.00003 0.00104
Si3 0.00009 0.00035 -0.00040
Si4 0.00079 -0.00048 0.00020
Fe1 -0.00014 -0.00005 0.00070
Fe2 0.07964 0.00429 0.00707
Fe3 0.00170 0.00159 -0.00270
Se1 -0.00055 0.00016 0.00071
Se2 -0.00015 0.00038 0.00047
Se3 -0.00121 0.00083 0.00069
Se4 -0.00013 0.00034 -0.00046
Se5 -0.02898 -0.00302 -0.00481
Se6 -0.00001 0.00000 -0.00002
Se7 -0.00004 -0.00032 -0.00007
Se8 -0.00542 -0.00048 0.00216
Se9 -0.00002 -0.00006 0.00028
Se10 0.00042 -0.00220 -0.00018
Se11 -0.04670 -0.00049 -0.00383
Se12 0.00062 -0.00041 -0.00050

Fe2 moved by -0.00004 0.01500 -0.00001; energy -82544.475343
F1 -0.00001 -0.00025 -0.00090
Si1 -0.00008 -0.00071 0.00036
Si2 0.00020 0.00009 0.00103
Si3 0.00021 -0.00023 -0.00123
Si4 -0.00053 0.03026 -0.00457
Fe1 -0.00022 0.00000 0.00073
Fe2 -0.00235 -0.07991 -0.02368
Fe3 0.00028 0.00159 -0.00486
Se1 -0.00057 0.00054 0.00050
Se2 0.00004 0.00055 0.00091
Se3 -0.00138 -0.00549 0.00146
Se4 -0.00010 0.00030 -0.00044
Se5 0.00395 0.02875 0.01729
Se6 -0.00002 -0.00013 0.00000
Se7 -0.00026 0.00041 0.00104
Se8 -0.00079 0.01430 -0.00837
Se9 -0.00004 0.00004 0.00045
Se10 0.00100 -0.00460 0.00000
Se11 0.00010 0.01499 0.02065
Se12 0.00058 -0.00049 -0.00036

Fe2 moved by 0.00004 -0.01500 0.00001; energy -82544.475374
F1 -0.00003 -0.00020 -0.00066
Si1 -0.00009 0.00047 0.00043
Si2 0.00022 0.00005 0.00065
Si3 0.00001 0.00066 0.00081
Si4 0.00077 -0.03132 0.00426
Fe1 -0.00023 0.00007 0.00018
Fe2 0.00295 0.08120 0.02381
Fe3 -0.00050 0.00070 0.00107
Se1 -0.00057 -0.00031 0.00074
Se2 0.00029 0.00026 0.00024
Se3 0.00153 0.00612 -0.00034
Se4 -0.00009 0.00027 -0.00035
Se5 -0.00472 -0.03023 -0.01795
Se6 0.00001 0.00010 0.00015
Se7 0.00004 -0.00093 -0.00127
Se8 0.00115 -0.01413 0.00838
Se9 -0.00002 -0.00020 0.00017
Se10 -0.00085 0.00114 0.00059
Se11 -0.00048 -0.01352 -0.02031
Se12 0.00059 -0.00020 -0.00057

Fe2 moved by 0.00230 0.00003 0.01482; energy -82544.475495
F1 0.00001 -0.00033 -0.00113
Si1 -0.00009 0.00024 0.00054
Si2 0.00016 0.00001 0.00143
Si3 -0.00012 -0.00083 0.00269
Si4 0.00157 -0.00135 -0.02264
Fe1 -0.00021 0.00047 0.00040
Fe2 -0.01441 -0.02501 -0.06582
Fe3 -0.00095 0.00149 0.00346
Se1 -0.00047 -0.00009 -0.00054
Se2 0.00037 0.00032 -0.00044
Se3 0.00018 0.00126 0.00801
Se4 -0.00006 0.00037 -0.00057
Se5 0.00390 0.01029 0.02483
Se6 0.00003 0.00013 -0.00010
Se7 -0.00003 -0.00021 -0.00104
Se8 0.00169 -0.01234 0.00726
Se9 -0.00001 -0.00007 0.00005
Se10 -0.00165 0.00148 0.00725
Se11 0.00948 0.02361 0.03739
Se12 0.00062 0.00055 -0.00104

Fe2 moved by -0.00230 -0.00003 -0.01482; energy -82544.475423
F1 -0.00004 -0.00012 -0.00044
Si1 -0.00008 -0.00050 0.00027
Si2 0.00025 0.00013 0.00027
Si3 0.00034 0.00127 -0.00315
Si4 -0.00112 0.00094 0.02185
Fe1 -0.00023 -0.00041 0.00053
Fe2 0.01465 0.02325 0.06591
Fe3 0.00073 0.00093 -0.00742
Se1 -0.00066 0.00033 0.00179
Se2 -0.00004 0.00047 0.00155
Se3 0.00009 -0.00084 -0.00667
Se4 -0.00013 0.00020 -0.00023
Se5 -0.00549 -0.01058 -0.02434
Se6 -0.00004 -0.00016 0.00024
Se7 -0.00018 -0.00031 0.00082
Se8 -0.00111 0.01303 -0.00776
Se9 -0.00005 -0.00008 0.00056
Se10 0.00179 -0.00496 -0.00684
Se11 -0.00921 -0.02135 -0.03706
Se12 0.00054 -0.00124 0.00011

Fe3 moved by 0.01495 -0.00006 0.00116; energy -82544.475166
F1 0.00002 -0.00021 -0.00070
Si1 -0.00008 -0.00010 0.00033
Si2 0.00007 0.00016 0.00075
Si3 0.00011 0.00022 -0.00025
Si4 0.00008 -0.00032 -0.00034
Fe1 0.00222 -0.00071 0.00087
Fe2 -0.00152 0.00003 -0.00016
Fe3 -0.10539 0.00177 -0.01349
Se1 -0.00057 0.00010 0.00064
Se2 0.00192 0.00123 0.00102
Se3 0.00021 0.00029 0.00051
Se4 0.00011 0.00029 -0.00036
Se5 0.00043 0.00018 0.00031
Se6 -0.00065 -0.00010 0.00007
Se7 -0.00011 -0.00027 -0.00010
Se8 0.05689 -0.00080 0.00720
Se9 -0.00002 -0.00009 0.00033
Se10 0.04628 -0.00182 0.00407
Se11 -0.00057 0.00048 -0.00025
Se12 0.00058 -0.00035 -0.00043

Fe3 moved by -0.01495 0.00006 -0.00116; energy -82544.475171
F1 -0.00006 -0.00023 -0.00083
Si1 -0.00009 -0.00015 0.00044
Si2 0.00034 -0.00003 0.00091
Si3 0.00011 0.00024 -0.00026
Si4 0.00018 -0.00048 -0.00016
Fe1 -0.00263 0.00077 -0.00012
Fe2 0.00199 -0.00027 0.00015
Fe3 0.10546 0.00412 0.00621
Se1 -0.00057 0.00013 0.00064
Se2 -0.00166 -0.00094 0.00067
Se3 -0.00004 0.00038 0.00047
Se4 -0.00031 0.00028 -0.00042
Se5 -0.00111 0.00000 0.00003
Se6 0.00064 0.00009 0.00010
Se7 -0.00011 -0.00027 -0.00011
Se8 -0.05667 0.00031 -0.00419
Se9 -0.00003 -0.00007 0.00030
Se10 -0.04618 -0.00417 -0.00309
Se11 0.00016 0.00065 -0.00025
Se12 0.00059 -0.00036 -0.00048

Fe3 moved by -0.00004 0.01500 -0.00001; energy -82544.475130
F1 -0.00016 0.00072 0.00122
Si1 0.00011 0.00112 -0.00202
Si2 0.00050 -0.00052 -0.00298
Si3 0.00009 -0.00011 0.00004
Si4 -0.00004 -0.00014 -0.00096
Fe1 -0.00098 -0.00635 0.00291
Fe2 -0.00048 0.00074 -0.00034
Fe3 -0.00507 -0.08803 0.04571
Se1 -0.00059 -0.00063 0.00089
Se2 0.00528 0.05846 -0.05269
Se3 -0.00001 0.00041 0.00098
Se4 -0.00029 0.00018 0.00121
Se5 0.00035 0.00053 -0.00018
Se6 -0.00016 0.00022 0.00114
Se7 -0.00013 -0.00028 0.00004
Se8 -0.00009 -0.01079 -0.00270
Se9 -0.00008 -0.00047 0.00086
Se10 0.00115 0.04478 0.00514
Se11 0.00012 0.00033 0.00114
Se12 0.00050 -0.00018 0.00059

Fe3 moved by 0.00004 -0.01500 0.00001; energy -82544.475333
F1 0.00012 -0.00120 -0.00279
Si1 -0.00028 -0.00138 0.00283
Si2 -0.00007 0.00086 0.00447
Si3 0.00012 0.00050 -0.00042
Si4 0.00019 -0.00023 0.00002
Fe1 0.00058 0.00677 -0.00157
Fe2 0.00060 -0.00030 -0.00077
Fe3 0.00526 0.09853 -0.05405
Se1 -0.00055 0.00088 0.00032
Se2 -0.00477 -0.05650 0.05111
Se3 0.00010 0.00016 0.00028
Se4 0.00009 0.00035 -0.00201
Se5 -0.00059 -0.00080 0.00070
Se6 0.00011 -0.00080 -0.00103
Se7 -0.00010 -0.00025 -0.00023
Se8 -0.00011 0.00908 0.00928
Se9 0.00002 0.00032 -0.00025
Se10 -0.00110 -0.05608 -0.00353
Se11 -0.00032 0.00056 -0.00083
Se12 0.00067 -0.00048 -0.00153

Fe3 moved by 0.00230 0.00003 0.01482; energy -82544.475255
F1 0.00023 -0.00103 -0.00378
Si1 -0.00034 -0.00173 0.00357
Si2 -0.00030 -0.00078 0.00632
Si3 0.00009 0.00041 -0.00012
Si4 0.00030 -0.00061 0.00124
Fe1 -0.00060 0.00033 0.00717
Fe2 0.00033 -0.00267 0.00483
Fe3 -0.01849 0.05185 -0.10744
Se1 -0.00052 0.00108 0.00008
Se2 -0.00239 -0.04596 0.04980
Se3 0.00029 0.00063 -0.00007
Se4 0.00022 0.00152 -0.00251
Se5 -0.00102 0.00140 -0.00054
Se6 -0.00017 0.00142 -0.00033
Se7 -0.00007 -0.00022 -0.00037
Se8 0.01183 0.00313 0.04980
Se9 0.00004 0.00047 -0.00047
Se10 0.01057 -0.00994 -0.00322
Se11 -0.00070 0.00111 -0.00202
Se12 0.00070 -0.00041 -0.00192

Fe3 moved by -0.00230 -0.00003 -0.01482; energy -82544.475075
F1 -0.00026 0.00053 0.00211
Si1 0.00016 0.00143 -0.00268
Si2 0.00072 0.00104 -0.00460
Si3 0.00012 -0.00002 -0.00022
Si4 -0.00013 0.00023 -0.00225
Fe1 0.00015 0.00012 -0.00625
Fe2 -0.00019 0.00321 -0.00607
Fe3 0.01728 -0.04453 0.09479
Se1 -0.00061 -0.00081 0.00111
Se2 0.00297 0.04838 -0.04986
Se3 -0.00017 -0.00004 0.00134
Se4 -0.00041 -0.00097 0.00169
Se5 0.00075 -0.00172 0.00102
Se6 0.00012 -0.00193 0.00037
Se7 -0.00016 -0.00031 0.00017
Se8 -0.01082 -0.00519 -0.03999
Se9 -0.00010 -0.00061 0.00106
Se10 -0.01040 0.00166 0.00489
Se11 0.00050 -0.00021 0.00242
Se12 0.00047 -0.00025 0.00094

Se1 moved by 0.01495 -0.00006 0.00116; energy -82544.475840
F1 -0.00014 -0.00023 -0.00073
Si1 0.00844 0.00020 0.00102
Si2 0.00021 0.00011 0.00078
Si3 0.00920 0.00038 0.00095
Si4 0.00019 -0.00038 -0.00021
Fe1 -0.00021 0.00004 0.00041
Fe2 0.00022 -0.00015 0.00002
Fe3 -0.00013 0.00109 -0.00179
Se1 -0.01573 -0.00038 -0.00104
Se2 0.00017 0.00040 0.00060
Se3 -0.00001 0.00033 0.00047
Se4 0.00004 0.00026 -0.00035
Se5 -0.00039 0.00009 0.00015
Se6 0.00001 -0.00002 0.00011
Se7 0.00189 -0.00027 -0.00001
Se8 0.00024 -0.00003 -0.00004
Se9 0.00245 -0.00005 0.00054
Se10 0.00007 -0.00161 0.00036
Se11 0.00010 0.00056 -0.00025
Se12 -0.00663 -0.00035 -0.00097

Se1 moved by -0.01495 0.00006 -0.00116; energy -82544.475858
F1 0.00009 -0.00021 -0.00074
Si1 -0.00860 0.00046 -0.00021
Si2 0.00022 0.00006 0.00077
Si3 -0.00903 0.00052 -0.00064
Si4 0.00007 -0.00040 -0.00026
Fe1 -0.00023 0.00003 0.00044
Fe2 0.00026 -0.00012 0.00000
Fe3 -0.00012 0.00108 -0.00179
Se1 0.01465 -0.00079 0.00145
Se2 0.00016 0.00041 0.00059
Se3 0.00018 0.00033 0.00050
Se4 -0.00024 0.00028 -0.00040
Se5 -0.00030 0.00009 0.00018
Se6 -0.00003 -0.00001 0.00009
Se7 -0.00211 -0.00024 -0.00028
Se8 0.00021 -0.00004 -0.00001
Se9 -0.00251 -0.00016 0.00011
Se10 0.00007 -0.00161 0.00035
Se11 -0.00053 0.00057 -0.00028
Se12 0.00779 -0.00026 0.00013

Se1 moved by -0.00004 0.01500 -0.00001; energy -82544.474355
F1 0.00008 0.00025 -0.00203
Si1 0.00121 0.14257 -0.01156
Si2 -0.00002 -0.00233 0.00367
Si3 -0.00311 0.04219 0.04175
Si4 0.00017 -0.00143 -0.00104
Fe1 -0.00023 -0.00011 0.00243
Fe2 0.00021 0.00030 -0.00023
Fe3 -0.00022 0.00031 -0.00079
Se1 0.00164 -0.21441 -0.03570
Se2 0.00016 0.00075 -0.00068
Se3 0.00005 0.00075 0.00081
Se4 0.00002 0.00161 -0.00190
Se5 -0.00033 0.00005 0.00078
Se6 0.00009 0.00063 -0.00135
Se7 0.00048 -0.00592 -0.00759
Se8 0.00017 0.00038 0.00008
Se9 0.00031 0.01337 -0.00238
Se10 0.00017 -0.00148 -0.00033
Se11 -0.00018 0.00089 -0.00033
Se12 -0.00067 0.02164 0.01638

Se1 moved by 0.00004 -0.01500 0.00001; energy -82544.474273
F1 -0.00012 -0.00071 0.00046
Si1 -0.00155 -0.15359 0.01379
Si2 0.00043 0.00241 -0.00193
Si3 0.00341 -0.04164 -0.04326
Si4 0.00010 0.00061 0.00043
Fe1 -0.00021 0.00018 -0.00148
Fe2 0.00027 -0.00055 0.00018
Fe3 -0.00003 0.00183 -0.00274
Se1 -0.00268 0.22569 0.03643
Se2 0.00017 0.00008 0.00181
Se3 0.00011 -0.00008 0.00023
Se4 -0.00021 -0.00101 0.00108
Se5 -0.00037 0.00008 -0.00036
Se6 -0.00010 -0.00063 0.00147
Se7 -0.00072 0.00543 0.00762
Se8 0.00028 -0.00041 -0.00011
Se9 -0.00038 -0.01349 0.00319
Se10 -0.00003 -0.00174 0.00100
Se11 -0.00025 0.00032 -0.00012
Se12 0.00186 -0.02276 -0.01768

Se1 moved by 0.00230 0.00003 0.01482; energy -82544.474757
F1 -0.00015 -0.00068 0.00122
Si1 -0.00023 -0.00718 0.02666
Si2 0.00034 0.00125 -0.00074
Si3 -0.00701 0.03626 0.12253
Si4 0.00037 -0.00055 -0.00252
Fe1 -0.00022 0.00009 -0.00057
Fe2 0.00029 -0.00025 -0.00116
Fe3 -0.00008 0.00135 -0.00229
Se1 0.00836 -0.03431 -0.16426
Se2 0.00017 0.00025 0.00124
Se3 -0.00002 0.00014 0.00142
Se4 -0.00011 -0.00030 0.00019
Se5 -0.00053 -0.00090 0.00165
Se6 -0.00005 -0.00031 0.00084
Se7 -0.00062 0.00392 0.01276
Se8 0.00025 -0.00003 0.00022
Se9 0.00054 -0.01399 -0.00037
Se10 0.00001 -0.00182 0.00071
Se11 -0.00024 0.00177 0.00166
Se12 -0.00107 0.01532 0.00083

Se1 moved by -0.00230 -0.00003 -0.01482; energy -82544.474681
F1 0.00012 0.00021 -0.00274
Si1 0.00008 0.00726 -0.02630
Si2 0.00007 -0.00112 0.00252
Si3 0.00817 -0.03928 -0.13134
Si4 -0.00011 -0.00024 0.00199
Fe1 -0.00022 -0.00002 0.00150
Fe2 0.00019 -0.00001 0.00115
Fe3 -0.00017 0.00079 -0.00124
Se1 -0.01056 0.03769 0.17437
Se2 0.00016 0.00058 -0.00010
Se3 0.00019 0.00054 -0.00042
Se4 -0.00008 0.00089 -0.00100
Se5 -0.00016 0.00106 -0.00128
Se6 0.00004 0.00030 -0.00071
Se7 0.00044 -0.00442 -0.01331
Se8 0.00020 -0.00001 -0.00027
Se9 -0.00058 0.01380 0.00102
Se10 0.00013 -0.00140 -0.00003
Se11 -0.00019 -0.00061 -0.00215
Se12 0.00229 -0.01600 -0.00166

Se2 moved by 0.01495 -0.00006 0.00116; energy -82544.475560
F1 0.00029 -0.00015 -0.00035
Si1 -0.00007 0.00006 0.00002
Si2 -0.00066 0.00072 0.00026
Si3 0.00011 0.00021 -0.00027
Si4 0.00021 -0.00040 -0.00026
Fe1 0.05264 0.00531 0.00591
Fe2 0.00057 -0.00023 0.00008
Fe3 0.00164 0.00205 -0.00086
Se1 -0.00057 0.00001 0.00070
Se2 -0.05358 -0.00504 -0.00618
Se3 0.00008 0.00035 0.00050
Se4 0.00176 -0.00033 -0.00011
Se5 -0.00032 0.00003 0.00016
Se6 -0.00431 -0.00083 -0.00021
Se7 -0.00011 -0.00027 -0.00008
Se8 0.00238 -0.00005 0.00037
Se9 0.00001 -0.00014 0.00039
Se10 -0.00041 -0.00158 0.00050
Se11 -0.00022 0.00062 -0.00028
Se12 0.00057 -0.00035 -0.00029

Se2 moved by -0.01495 0.00006 -0.00116; energy -82544.475552
F1 -0.00034 -0.00030 -0.00117
Si1 -0.00010 -0.00031 0.00075
Si2 0.00108 -0.00055 0.00153
Si3 0.00011 0.00026 -0.00025
Si4 0.00005 -0.00040 -0.00024
Fe1 -0.05332 -0.00806 -0.00741
Fe2 -0.00008 -0.00003 -0.00009
Fe3 -0.00180 0.00052 -0.00311
Se1 -0.00057 0.00022 0.00058
Se2 0.05414 0.00838 0.00996
Se3 0.00009 0.00031 0.00048
Se4 -0.00198 0.00083 -0.00069
Se5 -0.00037 0.00015 0.00019
Se6 0.00425 0.00080 0.00037
Se7 -0.00011 -0.00027 -0.00013
Se8 -0.00191 0.00011 -0.00031
Se9 -0.00006 -0.00002 0.00023
Se10 0.00053 -0.00183 0.00016
Se11 -0.00021 0.00053 -0.00023
Se12 0.00059 -0.00036 -0.00062

Se2 moved by -0.00004 0.01500 -0.00001; energy -82544.475092
F1 -0.00005 -0.00140 -0.00137
Si1 -0.00016 -0.00062 0.00139
Si2 0.00024 0.00354 0.00348
Si3 0.00011 0.00031 -0.00024
Si4 0.00014 -0.00049 -0.00022
Fe1 0.00331 0.04283 0.02116
Fe2 0.00027 0.00001 -0.00007
Fe3 0.00486 0.05777 -0.04925
Se1 -0.00056 0.00045 0.00047
Se2 -0.00845 -0.11757 0.02256
Se3 0.00010 0.00030 0.00036
Se4 -0.00051 -0.00020 -0.00136
Se5 -0.00033 0.00068 0.00003
Se6 -0.00030 0.00806 0.00697
Se7 -0.00010 -0.00027 -0.00017
Se8 0.00004 0.00517 0.00401
Se9 -0.00001 0.00004 0.00014
Se10 0.00101 0.00115 -0.00670
Se11 -0.00022 0.00060 -0.00026
Se12 0.00062 -0.00039 -0.00093

Se2 moved by 0.00004 -0.01500 0.00001; energy -82544.475044
F1 0.00001 0.00098 -0.00014
Si1 0.00000 0.00040 -0.00067
Si2 0.00020 -0.00345 -0.00196
Si3 0.00011 0.00015 -0.00028
Si4 0.00012 -0.00030 -0.00028
Fe1 -0.00397 -0.04366 -0.02141
Fe2 0.00022 -0.00028 0.00009
Fe3 -0.00535 -0.05738 0.04832
Se1 -0.00058 -0.00023 0.00082
Se2 0.00924 0.12110 -0.02269
Se3 0.00008 0.00036 0.00062
Se4 0.00030 0.00078 0.00068
Se5 -0.00037 -0.00049 0.00031
Se6 0.00027 -0.00814 -0.00702
Se7 -0.00011 -0.00027 -0.00004
Se8 0.00043 -0.00507 -0.00404
Se9 -0.00004 -0.00021 0.00050
Se10 -0.00088 -0.00453 0.00740
Se11 -0.00021 0.00055 -0.00026
Se12 0.00054 -0.00032 0.00005

Se2 moved by 0.00230 0.00003 0.01482; energy -82544.475251
F1 -0.00016 0.00186 0.00190
Si1 0.00021 0.00181 -0.00346
Si2 -0.00005 -0.00491 0.00055
Si3 0.00012 0.00000 -0.00040
Si4 0.00021 -0.00060 -0.00059
Fe1 0.01268 0.02609 0.02994
Fe2 0.00048 0.00019 -0.00101
Fe3 -0.00391 -0.05032 0.04872
Se1 -0.00062 -0.00110 0.00132
Se2 -0.00774 0.02272 -0.09747
Se3 0.00008 0.00037 0.00062
Se4 -0.00017 0.00157 0.00740
Se5 -0.00040 -0.00030 0.00023
Se6 -0.00134 0.00730 0.00274
Se7 -0.00013 -0.00031 0.00013
Se8 0.00076 -0.00369 0.00186
Se9 -0.00009 -0.00070 0.00121
Se10 -0.00013 -0.00041 0.00506
Se11 -0.00025 0.00070 -0.00009
Se12 0.00044 -0.00027 0.00134

Se2 moved by -0.00230 -0.00003 -0.01482; energy -82544.475209
F1 0.00011 -0.00234 -0.00350
Si1 -0.00039 -0.00209 0.00430
Si2 0.00049 0.00505 0.00121
Si3 0.00010 0.00047 -0.00011
Si4 0.00006 -0.00018 0.00009
Fe1 -0.01425 -0.02693 -0.02937
Fe2 0.00001 -0.00044 0.00099
Fe3 0.00337 0.05025 -0.05116
Se1 -0.00052 0.00136 -0.00004
Se2 0.00949 -0.01852 0.09785
Se3 0.00010 0.00029 0.00036
Se4 -0.00007 -0.00100 -0.00836
Se5 -0.00030 0.00049 0.00011
Se6 0.00133 -0.00740 -0.00264
Se7 -0.00009 -0.00023 -0.00035
Se8 -0.00029 0.00358 -0.00175
Se9 0.00004 0.00054 -0.00059
Se10 0.00027 -0.00291 -0.00432
Se11 -0.00018 0.00044 -0.00043
Se12 0.00073 -0.00044 -0.00229

Se3 moved by 0.01495 -0.00006 0.00116; energy -82544.475055
F1 -0.00002 -0.00022 -0.00072
Si1 0.00007 -0.00011 0.00037
Si2 0.00021 0.00009 0.00076
Si3 0.00041 0.00021 -0.00024
Si4 0.10572 -0.00252 0.00532
Fe1 -0.00020 0.00006 0.00040
Fe2 0.00155 -0.00150 0.00040
Fe3 -0.00001 0.00104 -0.00160
Se1 -0.00066 0.00011 0.00064
Se2 0.00016 0.00041 0.00059
Se3 -0.12119 0.00270 -0.00642
Se4 -0.00010 0.00027 -0.00037
Se5 0.00599 0.00008 0.00040
Se6 -0.00001 -0.00002 0.00011
Se7 -0.00152 -0.00034 -0.00030
Se8 -0.00032 0.00049 -0.00048
Se9 0.00003 -0.00008 0.00033
Se10 0.00018 -0.00158 0.00064
Se11 0.00935 0.00126 0.00062
Se12 0.00035 -0.00035 -0.00044

Se3 moved by -0.01495 0.00006 -0.00116; energy -82544.475052
F1 -0.00002 -0.00023 -0.00080
Si1 -0.00024 -0.00015 0.00040
Si2 0.00020 0.00006 0.00086
Si3 -0.00018 0.00028 -0.00037
Si4 -0.10506 -0.00175 -0.01111
Fe1 -0.00024 0.00000 0.00047
Fe2 -0.00104 0.00121 -0.00043
Fe3 -0.00024 0.00108 -0.00191
Se1 -0.00048 0.00013 0.00067
Se2 0.00017 0.00041 0.00058
Se3 0.12096 0.00157 0.01281
Se4 -0.00010 0.00029 -0.00040
Se5 -0.00669 -0.00010 -0.00013
Se6 -0.00001 0.00000 0.00007
Se7 0.00131 -0.00020 0.00008
Se8 0.00078 -0.00054 0.00039
Se9 -0.00009 -0.00007 0.00031
Se10 -0.00005 -0.00161 0.00005
Se11 -0.00981 -0.00002 -0.00109
Se12 0.00081 -0.00037 -0.00045

Se3 moved by -0.00004 0.01500 -0.00001; energy -82544.475347
F1 -0.00002 -0.00023 -0.00075
Si1 -0.00007 -0.00058 0.00023
Si2 0.00021 0.00013 0.00078
Si3 0.00010 0.00011 -0.00011
Si4 -0.00470 0.05275 0.05925
Fe1 -0.00023 0.00010 0.00037
Fe2 -0.00029 -0.00588 0.00108
Fe3 -0.00020 0.00124 -0.00147
Se1 -0.00055 0.00053 0.00042
Se2 0.00018 0.00038 0.00062
Se3 0.00534 -0.08376 -0.06043
Se4 -0.00009 0.00025 -0.00036
Se5 -0.00020 -0.00298 -0.00835
Se6 -0.00001 -0.00003 0.00011
Se7 -0.00011 0.00423 -0.00014
Se8 0.00067 0.00070 -0.00128
Se9 -0.00004 0.00000 0.00052
Se10 -0.00014 -0.00138 0.00095
Se11 -0.00044 0.03448 0.00925
Se12 0.00060 -0.00007 -0.00070

Se3 moved by 0.00004 -0.01500 0.00001; energy -82544.475325
F1 -0.00002 -0.00022 -0.00078
Si1 -0.00009 0.00033 0.00053
Si2 0.00021 0.00002 0.00086
Si3 0.00012 0.00033 -0.00038
Si4 0.00509 -0.05268 -0.06075
Fe1 -0.00021 -0.00003 0.00051
Fe2 0.00078 0.00572 -0.00123
Fe3 -0.00005 0.00094 -0.00212
Se1 -0.00059 -0.00029 0.00084
Se2 0.00015 0.00044 0.00054
Se3 -0.00529 0.08364 0.06252
Se4 -0.00010 0.00031 -0.00041
Se5 -0.00052 0.00312 0.00882
Se6 -0.00001 0.00000 0.00006
Se7 -0.00012 -0.00473 0.00005
Se8 -0.00021 -0.00075 0.00129
Se9 -0.00001 -0.00016 0.00011
Se10 0.00028 -0.00187 -0.00026
Se11 0.00003 -0.03348 -0.00996
Se12 0.00056 -0.00063 -0.00022

Se3 moved by 0.00230 0.00003 0.01482; energy -82544.474911
F1 -0.00004 -0.00016 -0.00048
Si1 -0.00004 -0.00060 0.00038
Si2 0.00025 0.00019 0.00035
Si3 0.00040 0.00136 -0.00293
Si4 0.01486 0.06439 0.11000
Fe1 -0.00021 0.00000 0.00022
Fe2 -0.00034 0.00066 0.00724
Fe3 -0.00003 0.00139 -0.00244
Se1 -0.00067 0.00040 0.00157
Se2 0.00016 0.00028 0.00072
Se3 -0.01622 -0.05905 -0.13898
Se4 -0.00011 0.00018 -0.00025
Se5 -0.00010 -0.00015 0.02043
Se6 -0.00002 -0.00009 0.00026
Se7 -0.00075 0.00089 0.00334
Se8 -0.00003 -0.00081 0.00152
Se9 -0.00003 -0.00009 0.00057
Se10 0.00031 -0.00245 -0.00009
Se11 0.00214 -0.00422 -0.00165
Se12 0.00048 -0.00214 0.00022

Se3 moved by -0.00230 -0.00003 -0.01482; energy -82544.474893
F1 0.00000 -0.00028 -0.00104
Si1 -0.00012 0.00035 0.00039
Si2 0.00017 -0.00004 0.00127
Si3 -0.00017 -0.00086 0.00236
Si4 -0.01681 -0.06747 -0.11174
Fe1 -0.00024 0.00007 0.00065
Fe2 0.00085 -0.00065 -0.00763
Fe3 -0.00022 0.00078 -0.00115
Se1 -0.00047 -0.00016 -0.00027
Se2 0.00017 0.00053 0.00045
Se3 0.01871 0.06158 0.14168
Se4 -0.00009 0.00038 -0.00052
Se5 -0.00067 0.00037 -0.02047
Se6 0.00001 0.00007 -0.00009
Se7 0.00050 -0.00141 -0.00347
Se8 0.00049 0.00075 -0.00151
Se9 -0.00002 -0.00007 0.00006
Se10 -0.00017 -0.00079 0.00079
Se11 -0.00260 0.00547 0.00133
Se12 0.00068 0.00140 -0.00110

Se4 moved by 0.01495 -0.00006 0.00116; energy -82544.474937
F1 0.01241 -0.00037 0.00032
Si1 -0.00076 -0.00014 0.00035
Si2 0.10935 -0.00404 0.00890
Si3 0.00014 0.00023 -0.00026
Si4 0.00013 -0.00040 -0.00024
Fe1 0.00232 0.00045 -0.00069
Fe2 0.00027 -0.00014 0.00002
Fe3 0.00008 0.00100 -0.00163
Se1 -0.00043 0.00013 0.00065
Se2 0.00204 -0.00005 0.00088
Se3 0.00009 0.00034 0.00049
Se4 -0.13636 0.00446 -0.01037
Se5 -0.00036 0.00007 0.00017
Se6 0.00736 0.00015 0.00113
Se7 -0.00005 -0.00027 -0.00010
Se8 0.00025 -0.00009 -0.00003
Se9 0.00300 -0.00009 0.00055
Se10 -0.00012 -0.00146 0.00058
Se11 -0.00022 0.00058 -0.00026
Se12 0.00085 -0.00036 -0.00044

Se4 moved by -0.01495 0.00006 -0.00116; energy -82544.474941
F1 -0.01246 -0.00028 -0.00184
Si1 0.00058 -0.00013 0.00046
Si2 -0.10892 -0.00261 -0.00769
Si3 0.00009 0.00024 -0.00026
Si4 0.00013 -0.00039 -0.00025
Fe1 -0.00274 -0.00032 0.00143
Fe2 0.00021 -0.00012 -0.00001
Fe3 -0.00033 0.00113 -0.00187
Se1 -0.00071 0.00013 0.00062
Se2 -0.00170 0.00090 0.00034
Se3 0.00008 0.00033 0.00049
Se4 0.13610 0.00301 0.01034
Se5 -0.00034 0.00010 0.00017
Se6 -0.00735 -0.00018 -0.00112
Se7 -0.00016 -0.00027 -0.00011
Se8 0.00021 0.00005 -0.00002
Se9 -0.00305 -0.00003 -0.00001
Se10 0.00026 -0.00175 0.00010
Se11 -0.00021 0.00057 -0.00026
Se12 0.00032 -0.00036 -0.00050

Se4 moved by -0.00004 0.01500 -0.00001; energy -82544.474537
F1 -0.00080 0.00375 0.00683
Si1 -0.00023 -0.00184 0.00232
Si2 -0.00125 0.16515 0.01041
Si3 0.00012 0.00010 -0.00036
Si4 0.00009 -0.00037 -0.00006
Fe1 0.00143 0.01105 -0.00634
Fe2 0.00017 -0.00012 0.00010
Fe3 -0.00022 0.00100 -0.00050
Se1 -0.00053 0.00144 0.00003
Se2 -0.00052 -0.00009 0.00194
Se3 0.00008 0.00030 0.00039
Se4 0.00026 -0.19029 -0.00180
Se5 -0.00027 0.00015 0.00001
Se6 0.00077 0.01035 -0.00899
Se7 -0.00011 -0.00016 -0.00019
Se8 0.00015 0.00041 -0.00001
Se9 0.00001 0.00069 -0.00058
Se10 0.00028 -0.00172 -0.00055
Se11 -0.00017 0.00045 -0.00036
Se12 0.00073 -0.00024 -0.00229

Se4 moved by 0.00004 -0.01500 0.00001; energy -82544.474505
F1 0.00078 -0.00420 -0.00851
Si1 0.00006 0.00155 -0.00153
Si2 0.00180 -0.16832 -0.00934
Si3 0.00010 0.00036 -0.00017
Si4 0.00017 -0.00042 -0.00043
Fe1 -0.00191 -0.01095 0.00745
Fe2 0.00031 -0.00014 -0.00009
Fe3 -0.00003 0.00116 -0.00305
Se1 -0.00061 -0.00118 0.00125
Se2 0.00087 0.00088 -0.00085
Se3 0.00009 0.00036 0.00059
Se4 -0.00058 0.19431 0.00132
Se5 -0.00043 0.00002 0.00033
Se6 -0.00080 -0.01049 0.00942
Se7 -0.00011 -0.00037 -0.00002
Se8 0.00031 -0.00046 -0.00004
Se9 -0.00007 -0.00084 0.00124
Se10 -0.00014 -0.00150 0.00123
Se11 -0.00025 0.00070 -0.00016
Se12 0.00044 -0.00046 0.00134

Se4 moved by 0.00230 0.00003 0.01482; energy -82544.475550
F1 0.00266 0.02043 0.00454
Si1 -0.00002 0.00067 -0.00255
Si2 0.02291 -0.00098 0.02900
Si3 0.00014 -0.00020 -0.00051
Si4 0.00018 -0.00040 -0.00048
Fe1 -0.00020 -0.00257 0.00505
Fe2 0.00033 -0.00018 -0.00017
Fe3 0.00011 0.00265 -0.00389
Se1 -0.00058 -0.00133 0.00124
Se2 0.00013 -0.00065 0.00854
Se3 0.00009 0.00036 0.00062
Se4 -0.02714 -0.00192 -0.05113
Se5 -0.00045 -0.00003 0.00035
Se6 0.00120 -0.01263 0.00187
Se7 -0.00011 -0.00025 0.00016
Se8 0.00030 -0.00069 -0.00015
Se9 0.00034 -0.00100 0.00485
Se10 -0.00014 -0.00199 0.00158
Se11 -0.00027 0.00072 -0.00014
Se12 0.00051 -0.00002 0.00123

Se4 moved by -0.00230 -0.00003 -0.01482; energy -82544.475569
F1 -0.00284 -0.02113 -0.00617
Si1 -0.00014 -0.00088 0.00329
Si2 -0.02275 0.00214 -0.02708
Si3 0.00009 0.00067 0.00000
Si4 0.00008 -0.00039 -0.00001
Fe1 -0.00029 0.00224 -0.00358
Fe2 0.00015 -0.00008 0.00018
Fe3 -0.00035 -0.00049 0.00031
Se1 -0.00056 0.00158 0.00005
Se2 0.00022 0.00149 -0.00722
Se3 0.00008 0.00031 0.00036
Se4 0.02737 0.00212 0.04953
Se5 -0.00024 0.00020 -0.00001
Se6 -0.00118 0.01253 -0.00167
Se7 -0.00011 -0.00029 -0.00038
Se8 0.00016 0.00063 0.00011
Se9 -0.00044 0.00085 -0.00431
Se10 0.00027 -0.00124 -0.00088
Se11 -0.00016 0.00043 -0.00038
Se12 0.00065 -0.00069 -0.00213

Se5 moved by 0.01495 -0.00006 0.00116; energy -82544.475615
F1 -0.00001 -0.00026 -0.00097
Si1 -0.00007 -0.00022 0.00057
Si2 0.00020 0.00001 0.00111
Si3 0.00018 0.00022 -0.00021
Si4 0.01146 0.00078 -0.00002
Fe1 -0.00021 -0.00009 0.00066
Fe2 0.02907 0.00632 0.00297
Fe3 0.00072 0.00142 -0.00271
Se1 -0.00061 0.00018 0.00059
Se2 0.00020 0.00041 0.00054
Se3 0.00644 -0.00006 0.00143
Se4 -0.00010 0.00034 -0.00047
Se5 -0.04491 -0.00483 -0.00494
Se6 -0.00001 0.00000 -0.00004
Se7 -0.00044 -0.00026 -0.00012
Se8 -0.00041 -0.00111 0.00260
Se9 -0.00002 -0.00005 0.00027
Se10 0.00154 -0.00197 -0.00054
Se11 -0.00356 -0.00048 -0.00019
Se12 0.00054 -0.00035 -0.00055

Se5 moved by -0.01495 0.00006 -0.00116; energy -82544.475648
F1 -0.00003 -0.00018 -0.00051
Si1 -0.00010 0.00000 0.00016
Si2 0.00023 0.00015 0.00046
Si3 0.00004 0.00028 -0.00036
Si4 -0.01100 -0.00126 -0.00111
Fe1 -0.00024 0.00019 0.00017
Fe2 -0.02808 -0.00501 -0.00131
Fe3 -0.00101 0.00068 -0.00061
Se1 -0.00053 0.00004 0.00072
Se2 0.00015 0.00039 0.00064
Se3 -0.00611 0.00091 -0.00043
Se4 -0.00009 0.00021 -0.00029
Se5 0.04347 0.00222 0.00467
Se6 -0.00001 -0.00003 0.00024
Se7 0.00023 -0.00028 -0.00009
Se8 0.00113 0.00148 -0.00325
Se9 -0.00004 -0.00012 0.00037
Se10 -0.00158 -0.00120 0.00142
Se11 0.00295 0.00192 -0.00057
Se12 0.00062 -0.00038 -0.00033

Se5 moved by -0.00004 0.01500 -0.00001; energy -82544.475323
F1 0.00000 -0.00029 -0.00102
Si1 -0.00008 0.00001 0.00033
Si2 0.00018 0.00003 0.00120
Si3 -0.00006 -0.00118 0.00206
Si4 0.00332 0.02725 -0.03728
Fe1 -0.00017 0.00007 0.00057
Fe2 0.00154 0.03008 0.01068
Fe3 -0.00014 0.00180 -0.00034
Se1 -0.00049 0.00010 -0.00037
Se2 0.00014 0.00099 0.00019
Se3 0.00020 -0.00264 0.00012
Se4 -0.00010 0.00035 -0.00051
Se5 -0.00683 -0.08578 0.03304
Se6 0.00000 0.00008 -0.00001
Se7 -0.00010 0.00018 -0.00068
Se8 -0.00024 0.00670 -0.00176
Se9 -0.00002 -0.00004 0.00017
Se10 0.00053 0.00158 -0.00017
Se11 0.00171 0.02050 -0.00548
Se12 0.00061 0.00021 -0.00077

Se5 moved by 0.00004 -0.01500 0.00001; energy -82544.475323
F1 -0.00004 -0.00016 -0.00052
Si1 -0.00009 -0.00024 0.00044
Si2 0.00023 0.00011 0.00044
Si3 0.00028 0.00162 -0.00251
Si4 -0.00311 -0.02818 0.03792
Fe1 -0.00028 -0.00001 0.00032
Fe2 -0.00097 -0.02888 -0.00984
Fe3 -0.00008 0.00042 -0.00345
Se1 -0.00065 0.00013 0.00163
Se2 0.00019 -0.00018 0.00098
Se3 0.00002 0.00344 0.00070
Se4 -0.00010 0.00022 -0.00027
Se5 0.00602 0.08470 -0.03466
Se6 -0.00001 -0.00011 0.00017
Se7 -0.00012 -0.00071 0.00044
Se8 0.00065 -0.00669 0.00187
Se9 -0.00004 -0.00012 0.00045
Se10 -0.00039 -0.00494 0.00072
Se11 -0.00211 -0.01951 0.00530
Se12 0.00056 -0.00090 -0.00015

Se5 moved by 0.00230 0.00003 0.01482; energy -82544.474556
F1 -0.00005 -0.00014 -0.00040
Si1 -0.00006 -0.00103 0.00022
Si2 0.00026 0.00023 0.00021
Si3 0.00047 0.00148 -0.00465
Si4 -0.00882 -0.03870 0.14052
Fe1 -0.00021 -0.00012 0.00018
Fe2 0.00746 0.01837 0.02424
Fe3 0.00020 0.00065 -0.00269
Se1 -0.00070 0.00069 0.00208
Se2 0.00015 0.00027 0.00064
Se3 -0.00028 -0.00817 0.02132
Se4 -0.00012 0.00013 -0.00022
Se5 0.00297 0.03397 -0.19120
Se6 -0.00002 -0.00008 0.00031
Se7 -0.00029 0.00004 0.00128
Se8 -0.00064 -0.00431 0.00673
Se9 -0.00006 -0.00001 0.00074
Se10 0.00047 -0.00230 0.00078
Se11 -0.00123 0.00047 -0.00041
Se12 0.00051 -0.00146 0.00032

Se5 moved by -0.00230 -0.00003 -0.01482; energy -82544.474601
F1 0.00001 -0.00031 -0.00112
Si1 -0.00010 0.00079 0.00054
Si2 0.00016 -0.00009 0.00143
Si3 -0.00025 -0.00103 0.00417
Si4 0.00819 0.03390 -0.13353
Fe1 -0.00024 0.00019 0.00069
Fe2 -0.00645 -0.01798 -0.02418
Fe3 -0.00045 0.00149 -0.00088
Se1 -0.00044 -0.00045 -0.00082
Se2 0.00018 0.00055 0.00053
Se3 0.00051 0.00873 -0.01984
Se4 -0.00008 0.00043 -0.00055
Se5 -0.00329 -0.03034 0.18357
Se6 0.00001 0.00006 -0.00013
Se7 0.00007 -0.00056 -0.00150
Se8 0.00111 0.00427 -0.00673
Se9 0.00000 -0.00015 -0.00011
Se10 -0.00035 -0.00090 -0.00017
Se11 0.00075 0.00064 -0.00010
Se12 0.00065 0.00076 -0.00124

Se6 moved by 0.01495 -0.00006 0.00116; energy -82544.475638
F1 -0.00549 -0.00063 -0.00032
Si1 -0.00018 -0.00009 0.00028
Si2 0.01540 0.00054 0.00379
Si3 0.00011 0.00022 -0.00026
Si4 0.00014 -0.00040 -0.00025
Fe1 0.02970 0.00435 0.00490
Fe2 0.00025 -0.00015 0.00002
Fe3 -0.00076 0.00102 -0.00187
Se1 -0.00055 0.00010 0.00066
Se2 -0.00408 0.00060 0.00007
Se3 0.00009 0.00033 0.00049
Se4 0.00732 0.00038 -0.00015
Se5 -0.00036 0.00008 0.00017
Se6 -0.04304 -0.00457 -0.00750
Se7 -0.00010 -0.00027 -0.00010
Se8 0.00011 -0.00006 -0.00011
Se9 0.00030 -0.00010 0.00039
Se10 0.00076 -0.00160 0.00048
Se11 -0.00022 0.00058 -0.00027
Se12 0.00062 -0.00035 -0.00041

Se6 moved by -0.01495 0.00006 -0.00116; energy -82544.475637
F1 0.00546 0.00010 -0.00108
Si1 0.00001 -0.00015 0.00048
Si2 -0.01506 -0.00102 -0.00139
Si3 0.00011 0.00025 -0.00026
Si4 0.00013 -0.00039 -0.00025
Fe1 -0.03017 -0.00251 -0.00298
Fe2 0.00023 -0.00011 -0.00001
Fe3 0.00051 0.00112 -0.00170
Se1 -0.00059 0.00014 0.00063
Se2 0.00444 0.00018 0.00108
Se3 0.00008 0.00033 0.00049
Se4 -0.00752 0.00029 -0.00064
Se5 -0.00034 0.00009 0.00017
Se6 0.04311 0.00347 0.00576
Se7 -0.00011 -0.00027 -0.00011
Se8 0.00035 -0.00001 0.00006
Se9 -0.00035 -0.00007 0.00025
Se10 -0.00063 -0.00163 0.00025
Se11 -0.00021 0.00057 -0.00025
Se12 0.00055 -0.00036 -0.00049

Se6 moved by -0.00004 0.01500 -0.00001; energy -82544.474720
F1 -0.00046 -0.00523 0.00380
Si1 -0.00019 -0.00119 0.00173
Si2 0.00858 0.11067 -0.08879
Si3 0.00012 0.00020 -0.00033
Si4 0.00012 -0.00039 -0.00013
Fe1 0.00271 0.04334 0.01566
Fe2 0.00021 -0.00024 0.00015
Fe3 -0.00034 0.00171 -0.00014
Se1 -0.00055 0.00074 0.00033
Se2 -0.00119 0.00842 0.00824
Se3 0.00009 0.00032 0.00041
Se4 0.00111 0.01077 -0.01345
Se5 -0.00032 0.00018 0.00010
Se6 -0.01062 -0.16816 0.07632
Se7 -0.00011 -0.00022 -0.00016
Se8 0.00020 0.00103 -0.00073
Se9 -0.00001 0.00034 0.00007
Se10 0.00020 -0.00253 -0.00129
Se11 -0.00020 0.00053 -0.00043
Se12 0.00066 -0.00028 -0.00136

Se6 moved by 0.00004 -0.01500 0.00001; energy -82544.474714
F1 0.00041 0.00469 -0.00524
Si1 0.00002 0.00096 -0.00098
Si2 -0.00773 -0.10752 0.08548
Si3 0.00011 0.00026 -0.00019
Si4 0.00014 -0.00040 -0.00038
Fe1 -0.00312 -0.04203 -0.01373
Fe2 0.00026 -0.00001 -0.00015
Fe3 0.00010 0.00056 -0.00351
Se1 -0.00059 -0.00051 0.00096
Se2 0.00154 -0.00778 -0.00703
Se3 0.00009 0.00035 0.00057
Se4 -0.00128 -0.01007 0.01245
Se5 -0.00037 -0.00001 0.00025
Se6 0.01009 0.16397 -0.07212
Se7 -0.00011 -0.00032 -0.00005
Se8 0.00025 -0.00111 0.00076
Se9 -0.00004 -0.00051 0.00057
Se10 -0.00006 -0.00072 0.00196
Se11 -0.00023 0.00062 -0.00008
Se12 0.00051 -0.00042 0.00046

Se6 moved by 0.00230 0.00003 0.01482; energy -82544.474916
F1 -0.00249 -0.00961 0.01716
Si1 0.00031 0.00225 -0.00493
Si2 -0.00318 -0.07009 0.09324
Si3 0.00013 -0.00027 -0.00044
Si4 0.00021 -0.00039 -0.00057
Fe1 0.00725 0.01290 0.02449
Fe2 0.00036 -0.00020 -0.00018
Fe3 -0.00021 0.00215 -0.00216
Se1 -0.00062 -0.00126 0.00142
Se2 -0.00097 0.00733 0.00327
Se3 0.00009 0.00036 0.00066
Se4 0.00198 -0.00858 0.00129
Se5 -0.00050 0.00000 0.00041
Se6 -0.00247 0.06841 -0.14014
Se7 -0.00013 -0.00028 0.00026
Se8 0.00028 -0.00023 0.00000
Se9 -0.00006 -0.00089 0.00170
Se10 -0.00009 -0.00227 0.00286
Se11 -0.00030 0.00078 -0.00010
Se12 0.00041 -0.00012 0.00176

Se6 moved by -0.00230 -0.00003 -0.01482; energy -82544.474900
F1 0.00256 0.00943 -0.01935
Si1 -0.00048 -0.00251 0.00573
Si2 0.00419 0.07479 -0.09532
Si3 0.00010 0.00074 -0.00007
Si4 0.00006 -0.00039 0.00008
Fe1 -0.00715 -0.01222 -0.02347
Fe2 0.00012 -0.00005 0.00019
Fe3 -0.00004 0.00004 -0.00141
Se1 -0.00051 0.00150 -0.00013
Se2 0.00129 -0.00643 -0.00206
Se3 0.00008 0.00030 0.00032
Se4 -0.00219 0.00931 -0.00196
Se5 -0.00019 0.00018 -0.00007
Se6 0.00122 -0.07410 0.14431
Se7 -0.00009 -0.00026 -0.00047
Se8 0.00017 0.00018 -0.00002
Se9 0.00001 0.00073 -0.00107
Se10 0.00023 -0.00101 -0.00212
Se11 -0.00013 0.00036 -0.00043
Se12 0.00076 -0.00059 -0.00268

Se7 moved by 0.01495 -0.00006 0.00116; energy -82544.474978
F1 0.00004 -0.00022 -0.00074
Si1 0.00197 -0.00013 0.00056
Si2 0.00021 0.00007 0.00080
Si3 0.11979 -0.00197 0.01200
Si4 0.00078 -0.00039 -0.00021
Fe1 -0.00022 0.00004 0.00043
Fe2 0.00017 -0.00019 0.00001
Fe3 -0.00013 0.00107 -0.00176
Se1 0.00143 0.00016 0.00080
Se2 0.00017 0.00041 0.00058
Se3 -0.00134 0.00031 0.00037
Se4 -0.00004 0.00028 -0.00038
Se5 -0.00068 0.00006 0.00015
Se6 0.00000 -0.00001 0.00009
Se7 -0.13071 0.00189 -0.01320
Se8 0.00029 0.00000 -0.00008
Se9 0.00245 -0.00008 0.00049
Se10 0.00006 -0.00161 0.00037
Se11 0.00240 0.00057 -0.00006
Se12 0.00336 -0.00027 -0.00024

Se7 moved by -0.01495 0.00006 -0.00116; energy -82544.474981
F1 -0.00008 -0.00022 -0.00078
Si1 -0.00214 -0.00015 0.00028
Si2 0.00021 0.00007 0.00083
Si3 -0.12006 -0.00115 -0.00650
Si4 -0.00052 -0.00041 -0.00029
Fe1 -0.00023 0.00003 0.00045
Fe2 0.00031 -0.00006 -0.00002
Fe3 -0.00012 0.00108 -0.00180
Se1 -0.00257 0.00010 0.00048
Se2 0.00016 0.00041 0.00058
Se3 0.00150 0.00035 0.00067
Se4 -0.00015 0.00029 -0.00040
Se5 -0.00001 0.00012 0.00020
Se6 -0.00001 -0.00001 0.00008
Se7 0.13098 0.00108 0.00701
Se8 0.00016 -0.00006 0.00003
Se9 -0.00250 -0.00007 0.00011
Se10 0.00007 -0.00161 0.00033
Se11 -0.00282 0.00060 -0.00059
Se12 -0.00219 -0.00040 -0.00066

Se7 moved by -0.00004 0.01500 -0.00001; energy -82544.475376
F1 -0.00004 -0.00018 -0.00041
Si1 -0.00043 0.00835 0.00527
Si2 0.00023 -0.00017 0.00046
Si3 0.00458 0.05842 -0.06327
Si4 0.00019 -0.00146 -0.00082
Fe1 -0.00022 0.00003 0.00051
Fe2 0.00029 0.00055 0.00004
Fe3 -0.00013 0.00106 -0.00173
Se1 -0.00094 -0.00552 0.00485
Se2 0.00017 0.00041 0.00054
Se3 -0.00005 0.00480 0.00162
Se4 -0.00010 0.00039 -0.00037
Se5 -0.00037 0.00053 0.00049
Se6 -0.00001 0.00004 0.00007
Se7 -0.00519 -0.07766 0.07041
Se8 0.00023 -0.00015 -0.00015
Se9 0.00011 -0.00181 -0.00161
Se10 0.00008 -0.00155 0.00028
Se11 -0.00021 0.00118 -0.00128
Se12 0.00180 0.01277 -0.01491

Se7 moved by 0.00004 -0.01500 0.00001; energy -82544.475396
F1 0.00001 -0.00026 -0.00112
Si1 0.00026 -0.00865 -0.00454
Si2 0.00018 0.00032 0.00119
Si3 -0.00435 -0.05667 0.06327
Si4 0.00008 0.00060 0.00027
Fe1 -0.00022 0.00004 0.00037
Fe2 0.00019 -0.00078 -0.00005
Fe3 -0.00012 0.00109 -0.00182
Se1 -0.00019 0.00581 -0.00370
Se2 0.00016 0.00041 0.00062
Se3 0.00023 -0.00417 -0.00072
Se4 -0.00010 0.00018 -0.00041
Se5 -0.00034 -0.00036 -0.00012
Se6 -0.00001 -0.00006 0.00009
Se7 0.00496 0.07616 -0.07112
Se8 0.00023 0.00010 0.00010
Se9 -0.00016 0.00166 0.00226
Se10 0.00006 -0.00167 0.00041
Se11 -0.00022 -0.00004 0.00074
Se12 -0.00065 -0.01371 0.01428

Se7 moved by 0.00230 0.00003 0.01482; energy -82544.474820
F1 -0.00008 -0.00001 0.00028
Si1 0.00010 0.00564 0.00457
Si2 0.00032 0.00001 -0.00057
Si3 0.01860 -0.06327 0.12995
Si4 0.00041 -0.00189 -0.00146
Fe1 -0.00023 0.00001 0.00009
Fe2 0.00028 0.00097 -0.00092
Fe3 -0.00010 0.00121 -0.00205
Se1 -0.00117 -0.00733 0.01394
Se2 0.00017 0.00035 0.00082
Se3 -0.00058 0.00026 0.00387
Se4 -0.00010 0.00020 -0.00012
Se5 -0.00052 -0.00047 0.00155
Se6 -0.00003 -0.00006 0.00045
Se7 -0.01946 0.06970 -0.15208
Se8 0.00023 -0.00018 0.00015
Se9 0.00063 -0.00185 -0.00070
Se10 0.00007 -0.00176 0.00040
Se11 0.00014 0.00160 0.00341
Se12 0.00133 -0.00313 -0.00157

Se7 moved by -0.00230 -0.00003 -0.01482; energy -82544.474828
F1 0.00004 -0.00043 -0.00179
Si1 -0.00026 -0.00580 -0.00378
Si2 0.00010 0.00014 0.00220
Si3 -0.01592 0.06143 -0.12890
Si4 -0.00015 0.00115 0.00099
Fe1 -0.00022 0.00006 0.00079
Fe2 0.00020 -0.00127 0.00094
Fe3 -0.00015 0.00095 -0.00151
Se1 0.00005 0.00752 -0.01221
Se2 0.00016 0.00047 0.00035
Se3 0.00077 0.00042 -0.00296
Se4 -0.00009 0.00036 -0.00066
Se5 -0.00017 0.00064 -0.00123
Se6 0.00001 0.00004 -0.00028
Se7 0.01672 -0.06792 0.15010
Se8 0.00023 0.00013 -0.00020
Se9 -0.00066 0.00166 0.00132
Se10 0.00007 -0.00146 0.00030
Se11 -0.00059 -0.00048 -0.00403
Se12 -0.00013 0.00237 0.00056

Se8 moved by 0.01495 -0.00006 0.00116; energy -82544.475519
F1 -0.00005 -0.00020 -0.00059
Si1 -0.00007 -0.00004 0.00023
Si2 0.00029 0.00016 0.00063
Si3 0.00009 0.00024 -0.00029
Si4 0.00125 -0.00046 0.00005
Fe1 -0.00054 0.00016 -0.00014
Fe2 0.00573 -0.00179 0.00121
Fe3 0.05673 0.00087 0.00295
Se1 -0.00056 0.00007 0.00068
Se2 0.00231 0.00049 0.00092
Se3 -0.00049 0.00066 0.00044
Se4 -0.00008 0.00021 -0.00033
Se5 -0.00089 -0.00053 -0.00006
Se6 -0.00014 -0.00009 0.00016
Se7 -0.00005 -0.00027 -0.00010
Se8 -0.06017 0.00188 -0.00585
Se9 -0.00003 -0.00011 0.00035
Se10 -0.00539 -0.00192 0.00068
Se11 0.00148 0.00104 -0.00055
Se12 0.00058 -0.00036 -0.00038

Se8 moved by -0.01495 0.00006 -0.00116; energy -82544.475501
F1 0.00001 -0.00026 -0.00097
Si1 -0.00010 -0.00021 0.00057
Si2 0.00012 -0.00003 0.00106
Si3 0.00013 0.00023 -0.00022
Si4 -0.00097 -0.00031 -0.00054
Fe1 0.00010 -0.00011 0.00102
Fe2 -0.00519 0.00153 -0.00122
Fe3 -0.05677 0.00136 -0.00928
Se1 -0.00058 0.00017 0.00060
Se2 -0.00198 0.00029 0.00022
Se3 0.00066 -0.00001 0.00054
Se4 -0.00011 0.00037 -0.00046
Se5 0.00013 0.00070 0.00045
Se6 0.00013 0.00009 0.00000
Se7 -0.00017 -0.00026 -0.00011
Se8 0.06050 -0.00265 0.00814
Se9 -0.00003 -0.00005 0.00027
Se10 0.00544 -0.00056 0.00048
Se11 -0.00192 0.00007 0.00000
Se12 0.00059 -0.00035 -0.00054

Se8 moved by -0.00004 0.01500 -0.00001; energy -82544.475391
F1 0.00008 -0.00057 -0.00222
Si1 -0.00019 -0.00080 0.00181
Si2 0.00007 -0.00008 0.00273
Si3 0.00012 0.00060 -0.00056
Si4 0.00026 -0.00242 0.00334
Fe1 -0.00003 -0.00095 0.00161
Fe2 0.00184 0.01398 -0.01285
Fe3 -0.00117 -0.00839 0.00238
Se1 -0.00056 0.00051 0.00063
Se2 0.00039 0.00549 -0.00316
Se3 0.00068 0.00108 -0.00040
Se4 -0.00011 0.00071 -0.00105
Se5 -0.00132 0.00666 -0.00399
Se6 -0.00001 0.00104 -0.00012
Se7 -0.00006 -0.00039 -0.00027
Se8 0.00556 -0.08044 -0.04235
Se9 0.00000 0.00014 -0.00001
Se10 -0.00519 0.06319 0.05463
Se11 -0.00096 0.00115 0.00090
Se12 0.00063 -0.00052 -0.00104

Se8 moved by 0.00004 -0.01500 0.00001; energy -82544.475304
F1 -0.00012 0.00012 0.00070
Si1 0.00003 0.00057 -0.00105
Si2 0.00035 0.00024 -0.00111
Si3 0.00010 -0.00014 0.00006
Si4 0.00004 0.00151 -0.00389
Fe1 -0.00042 0.00106 -0.00073
Fe2 -0.00128 -0.01444 0.01337
Fe3 0.00095 0.01096 -0.00583
Se1 -0.00057 -0.00028 0.00065
Se2 -0.00006 -0.00474 0.00430
Se3 -0.00049 -0.00038 0.00137
Se4 -0.00008 -0.00015 0.00028
Se5 0.00053 -0.00672 0.00444
Se6 0.00000 -0.00110 0.00030
Se7 -0.00015 -0.00014 0.00006
Se8 -0.00540 0.08314 0.04481
Se9 -0.00006 -0.00030 0.00064
Se10 0.00558 -0.06896 -0.05703
Se11 0.00054 -0.00005 -0.00147
Se12 0.00054 -0.00019 0.00014

Se8 moved by 0.00230 0.00003 0.01482; energy -82544.474770
F1 -0.00001 -0.00030 -0.00096
Si1 -0.00011 -0.00031 0.00068
Si2 0.00024 0.00035 0.00097
Si3 0.00017 0.00052 -0.00073
Si4 -0.00036 0.00066 -0.00204
Fe1 -0.00075 -0.00009 0.00199
Fe2 -0.00204 -0.00818 0.00739
Fe3 0.01038 -0.00154 0.03837
Se1 -0.00059 0.00023 0.00084
Se2 0.00070 0.00401 0.00209
Se3 -0.00054 -0.00096 0.00229
Se4 -0.00009 0.00028 -0.00055
Se5 0.00211 -0.00191 0.00663
Se6 -0.00014 -0.00101 0.00007
Se7 -0.00017 -0.00038 0.00009
Se8 -0.00540 -0.04188 -0.13420
Se9 -0.00003 -0.00004 0.00027
Se10 -0.00487 0.05319 0.06611
Se11 0.00092 -0.00210 0.01120
Se12 0.00059 -0.00053 -0.00052

Se8 moved by -0.00230 -0.00003 -0.01482; energy -82544.475017
F1 -0.00002 -0.00019 -0.00068
Si1 -0.00006 0.00003 0.00018
Si2 0.00019 -0.00007 0.00064
Si3 0.00004 -0.00014 0.00040
Si4 0.00059 -0.00103 0.00089
Fe1 0.00037 0.00035 -0.00073
Fe2 0.00197 0.00837 -0.00822
Fe3 -0.01129 0.01036 -0.05166
Se1 -0.00054 0.00004 0.00035
Se2 -0.00040 -0.00377 -0.00133
Se3 0.00073 0.00148 -0.00094
Se4 -0.00011 0.00027 -0.00029
Se5 -0.00245 0.00180 -0.00596
Se6 0.00009 0.00056 0.00003
Se7 -0.00005 -0.00015 -0.00029
Se8 0.00571 0.04368 0.14562
Se9 -0.00003 -0.00011 0.00031
Se10 0.00565 -0.06416 -0.06741
Se11 -0.00097 0.00279 -0.01047
Se12 0.00058 -0.00012 -0.00046

Se9 moved by 0.01495 -0.00006 0.00116; energy -82544.474974
F1 -0.00098 -0.00031 -0.00091
Si1 0.12047 0.00129 0.00666
Si2 -0.00024 0.00007 0.00080
Si3 0.00223 0.00026 -0.00015
Si4 0.00011 -0.00040 -0.00025
Fe1 -0.00007 0.00003 0.00044
Fe2 0.00024 -0.00013 0.00001
Fe3 -0.00012 0.00108 -0.00178
Se1 0.00191 0.00017 0.00083
Se2 0.00021 0.00041 0.00060
Se3 0.00014 0.00033 0.00050
Se4 0.00292 0.00022 -0.00003
Se5 -0.00034 0.00008 0.00018
Se6 0.00032 -0.00003 0.00012
Se7 0.00236 -0.00028 0.00010
Se8 0.00023 -0.00003 -0.00003
Se9 -0.13183 -0.00143 -0.00686
Se10 0.00006 -0.00161 0.00036
Se11 -0.00016 0.00058 -0.00025
Se12 0.00252 -0.00033 -0.00031

Se9 moved by -0.01495 0.00006 -0.00116; energy -82544.474974
F1 0.00095 -0.00015 -0.00066
Si1 -0.12015 0.00212 -0.01186
Si2 0.00066 0.00009 0.00087
Si3 -0.00200 0.00025 -0.00044
Si4 0.00015 -0.00039 -0.00025
Fe1 -0.00038 0.00005 0.00040
Fe2 0.00024 -0.00013 0.00000
Fe3 -0.00013 0.00109 -0.00179
Se1 -0.00305 0.00002 0.00046
Se2 0.00012 0.00040 0.00059
Se3 0.00003 0.00033 0.00049
Se4 -0.00313 0.00028 -0.00060
Se5 -0.00035 0.00009 0.00017
Se6 -0.00034 -0.00001 0.00006
Se7 -0.00259 -0.00027 -0.00029
Se8 0.00023 -0.00003 -0.00002
Se9 0.13129 -0.00227 0.01340
Se10 0.00007 -0.00161 0.00035
Se11 -0.00027 0.00057 -0.00026
Se12 -0.00135 -0.00041 -0.00061

Se9 moved by -0.00004 0.01500 -0.00001; energy -82544.475377
F1 -0.00018 0.00358 0.00071
Si1 0.00448 0.05770 -0.06446
Si2 0.00030 0.00056 -0.00041
Si3 -0.00023 0.00837 0.00457
Si4 0.00012 -0.00064 -0.00034
Fe1 -0.00023 0.00020 0.00153
Fe2 0.00021 -0.00001 0.00001
Fe3 -0.00018 0.00069 -0.00123
Se1 0.00065 0.01365 -0.01377
Se2 0.00015 0.00053 -0.00003
Se3 0.00008 0.00041 0.00049
Se4 -0.00006 0.00101 -0.00132
Se5 -0.00032 0.00012 0.00025
Se6 0.00004 0.00040 -0.00075
Se7 0.00001 -0.00201 -0.00191
Se8 0.00020 0.00019 0.00001
Se9 -0.00520 -0.07807 0.07298
Se10 0.00013 -0.00153 -0.00002
Se11 -0.00019 0.00059 -0.00036
Se12 0.00020 -0.00574 0.00404

Se9 moved by 0.00004 -0.01500 0.00001; energy -82544.475371
F1 0.00014 -0.00403 -0.00224
Si1 -0.00465 -0.05924 0.06465
Si2 0.00010 -0.00025 0.00223
Si3 0.00045 -0.00785 -0.00506
Si4 0.00014 -0.00016 -0.00017
Fe1 -0.00022 -0.00012 -0.00069
Fe2 0.00027 -0.00025 0.00000
Fe3 -0.00007 0.00148 -0.00235
Se1 -0.00177 -0.01320 0.01479
Se2 0.00018 0.00028 0.00122
Se3 0.00009 0.00026 0.00050
Se4 -0.00014 -0.00051 0.00057
Se5 -0.00038 0.00004 0.00011
Se6 -0.00006 -0.00045 0.00092
Se7 -0.00023 0.00146 0.00168
Se8 0.00026 -0.00025 -0.00006
Se9 0.00517 0.07893 -0.07184
Se10 0.00001 -0.00170 0.00072
Se11 -0.00024 0.00057 -0.00015
Se12 0.00096 0.00498 -0.00482

Se9 moved by 0.00230 0.00003 0.01482; energy -82544.474839
F1 -0.00072 0.00271 0.00470
Si1 0.01611 -0.06252 0.12839
Si2 0.00050 -0.00197 -0.00447
Si3 0.00031 0.00611 0.00378
Si4 0.00019 -0.00081 -0.00081
Fe1 -0.00022 -0.00015 -0.00087
Fe2 0.00030 0.00000 -0.00026
Fe3 -0.00005 0.00163 -0.00256
Se1 0.00005 -0.00252 -0.00003
Se2 0.00018 0.00023 0.00148
Se3 0.00009 0.00053 0.00075
Se4 0.00030 -0.00062 0.00427
Se5 -0.00043 -0.00005 0.00061
Se6 0.00000 -0.00025 0.00148
Se7 0.00052 -0.00215 -0.00111
Se8 0.00027 -0.00035 -0.00004
Se9 -0.01706 0.06918 -0.14910
Se10 -0.00001 -0.00175 0.00085
Se11 -0.00023 0.00085 -0.00016
Se12 -0.00010 -0.00809 0.01311

Se9 moved by -0.00230 -0.00003 -0.01482; energy -82544.474821
F1 0.00066 -0.00313 -0.00613
Si1 -0.01872 0.06461 -0.12906
Si2 -0.00008 0.00207 0.00599
Si3 -0.00009 -0.00571 -0.00433
Si4 0.00007 0.00003 0.00031
Fe1 -0.00022 0.00022 0.00173
Fe2 0.00018 -0.00027 0.00026
Fe3 -0.00020 0.00054 -0.00101
Se1 -0.00122 0.00281 0.00143
Se2 0.00015 0.00058 -0.00029
Se3 0.00008 0.00013 0.00024
Se4 -0.00047 0.00116 -0.00489
Se5 -0.00026 0.00022 -0.00026
Se6 -0.00002 0.00023 -0.00128
Se7 -0.00076 0.00163 0.00091
Se8 0.00018 0.00029 0.00000
Se9 0.01951 -0.07164 0.15137
Se10 0.00014 -0.00148 -0.00015
Se11 -0.00019 0.00030 -0.00036
Se12 0.00126 0.00742 -0.01445

Se10 moved by 0.01495 -0.00006 0.00116; energy -82544.475627
F1 -0.00006 -0.00025 -0.00091
Si1 -0.00009 -0.00020 0.00053
Si2 0.00031 0.00004 0.00110
Si3 0.00011 0.00024 -0.00026
Si4 0.00023 -0.00028 -0.00035
Fe1 0.00164 -0.00050 0.00082
Fe2 0.00000 0.00077 -0.00117
Fe3 0.04615 0.00368 0.00147
Se1 -0.00057 0.00017 0.00062
Se2 -0.00030 0.00086 0.00078
Se3 0.00021 0.00017 0.00069
Se4 -0.00026 0.00043 -0.00047
Se5 0.00108 0.00051 0.00040
Se6 0.00070 0.00002 0.00002
Se7 -0.00011 -0.00027 -0.00010
Se8 -0.00517 -0.00153 0.00012
Se9 -0.00003 -0.00005 0.00028
Se10 -0.04464 -0.00364 -0.00305
Se11 0.00020 0.00021 0.00000
Se12 0.00059 -0.00036 -0.00052

Se10 moved by -0.01495 0.00006 -0.00116; energy -82544.475632
F1 0.00002 -0.00019 -0.00061
Si1 -0.00007 -0.00004 0.00023
Si2 0.00011 0.00011 0.00053
Si3 0.00011 0.00024 -0.00027
Si4 0.00006 -0.00050 -0.00013
Fe1 -0.00209 0.00057 0.00005
Fe2 0.00052 -0.00106 0.00114
Fe3 -0.04639 0.00095 -0.00479
Se1 -0.00057 0.00007 0.00067
Se2 0.00065 0.00009 0.00032
Se3 -0.00003 0.00049 0.00030
Se4 0.00006 0.00014 -0.00031
Se5 -0.00184 -0.00032 -0.00005
Se6 -0.00072 0.00001 0.00017
Se7 -0.00011 -0.00027 -0.00011
Se8 0.00573 0.00111 -0.00089
Se9 -0.00003 -0.00011 0.00035
Se10 0.04466 -0.00185 0.00431
Se11 -0.00065 0.00093 -0.00053
Se12 0.00058 -0.00036 -0.00038

Se10 moved by -0.00004 0.01500 -0.00001; energy -82544.475070
F1 0.00000 -0.00051 -0.00097
Si1 -0.00012 -0.00033 0.00082
Si2 0.00015 0.00065 0.00161
Si3 0.00008 0.00009 0.00008
Si4 0.00024 -0.00045 0.00020
Fe1 -0.00039 0.00406 0.00327
Fe2 0.00049 -0.00288 0.00300
Fe3 0.00184 0.05503 -0.01033
Se1 -0.00055 0.00024 0.00041
Se2 0.00019 0.00317 0.00185
Se3 0.00015 0.00056 -0.00030
Se4 0.00008 0.00016 -0.00079
Se5 -0.00058 0.00325 -0.00046
Se6 0.00004 -0.00105 -0.00055
Se7 -0.00010 -0.00021 -0.00025
Se8 -0.00515 0.06683 0.06361
Se9 -0.00001 0.00000 0.00018
Se10 0.00332 -0.13053 -0.05825
Se11 -0.00030 0.00218 -0.00244
Se12 0.00060 -0.00026 -0.00070

Se10 moved by 0.00004 -0.01500 0.00001; energy -82544.474952
F1 -0.00004 0.00006 -0.00052
Si1 -0.00005 0.00010 -0.00010
Si2 0.00028 -0.00040 -0.00013
Si3 0.00014 0.00033 -0.00052
Si4 -0.00004 -0.00011 -0.00092
Fe1 -0.00003 -0.00377 -0.00235
Fe2 -0.00019 0.00291 -0.00351
Fe3 -0.00172 -0.04657 0.00291
Se1 -0.00059 -0.00002 0.00085
Se2 0.00010 -0.00259 -0.00070
Se3 -0.00002 0.00005 0.00143
Se4 -0.00027 0.00037 0.00002
Se5 0.00011 -0.00328 0.00093
Se6 -0.00008 0.00071 0.00074
Se7 -0.00013 -0.00032 0.00005
Se8 0.00499 -0.06548 -0.05687
Se9 -0.00004 -0.00017 0.00045
Se10 -0.00298 0.11976 0.05615
Se11 -0.00001 -0.00118 0.00228
Se12 0.00056 -0.00042 -0.00020

Se10 moved by 0.00230 0.00003 0.01482; energy -82544.475390
F1 -0.00019 0.00015 0.00153
Si1 0.00008 0.00095 -0.00171
Si2 0.00044 0.00085 -0.00216
Si3 0.00011 0.00011 -0.00029
Si4 0.00034 -0.00084 0.00145
Fe1 0.00028 0.00423 -0.00419
Fe2 0.00026 -0.00025 0.00682
Fe3 0.01081 0.00548 -0.00584
Se1 -0.00059 -0.00052 0.00101
Se2 -0.00011 -0.00640 0.00533
Se3 0.00044 0.00091 0.00003
Se4 0.00002 -0.00057 0.00080
Se5 -0.00114 -0.00030 0.00085
Se6 0.00001 -0.00159 0.00252
Se7 -0.00009 -0.00033 -0.00006
Se8 -0.00568 0.05614 0.06797
Se9 -0.00006 -0.00044 0.00081
Se10 -0.00463 -0.05950 -0.07546
Se11 -0.00078 0.00223 0.00009
Se12 0.00050 -0.00030 0.00050

Se10 moved by -0.00230 -0.00003 -0.01482; energy -82544.475417
F1 0.00015 -0.00059 -0.00305
Si1 -0.00025 -0.00118 0.00245
Si2 -0.00002 -0.00072 0.00376
Si3 0.00012 0.00036 -0.00022
Si4 -0.00006 0.00001 -0.00191
Fe1 -0.00075 -0.00424 0.00508
Fe2 0.00024 0.00004 -0.00676
Fe3 -0.01113 -0.00344 0.00219
Se1 -0.00055 0.00075 0.00028
Se2 0.00048 0.00723 -0.00411
Se3 -0.00025 -0.00022 0.00095
Se4 -0.00021 0.00113 -0.00156
Se5 0.00041 0.00043 -0.00046
Se6 -0.00003 0.00159 -0.00240
Se7 -0.00013 -0.00021 -0.00015
Se8 0.00573 -0.05296 -0.06555
Se9 0.00001 0.00027 -0.00018
Se10 0.00522 0.05323 0.07365
Se11 0.00036 -0.00108 -0.00060
Se12 0.00066 -0.00041 -0.00140

Se11 moved by 0.01495 -0.00006 0.00116; energy -82544.475440
F1 -0.00001 -0.00024 -0.00087
Si1 -0.00008 -0.00017 0.00051
Si2 0.00019 0.00004 0.00097
Si3 -0.00042 0.00033 -0.00037
Si4 0.01117 -0.00265 0.00082
Fe1 -0.00021 -0.00004 0.00056
Fe2 0.04665 0.00095 0.00410
Fe3 -0.00044 0.00134 -0.00248
Se1 -0.00026 0.00014 0.00072
Se2 0.00016 0.00040 0.00057
Se3 0.00968 0.00083 0.00138
Se4 -0.00009 0.00031 -0.00043
Se5 -0.00359 0.00141 -0.00032
Se6 -0.00001 -0.00001 0.00002
Se7 0.00250 -0.00035 0.00018
Se8 0.00179 -0.00067 0.00147
Se9 0.00003 -0.00007 0.00029
Se10 0.00055 -0.00193 -0.00028
Se11 -0.06827 0.00076 -0.00635
Se12 0.00064 -0.00039 -0.00049

Se11 moved by -0.01495 0.00006 -0.00116; energy -82544.475462
F1 -0.00003 -0.00020 -0.00065
Si1 -0.00009 -0.00006 0.00026
Si2 0.00022 0.00011 0.00066
Si3 0.00064 0.00016 -0.00014
Si4 -0.01084 0.00107 -0.00155
Fe1 -0.00024 0.00011 0.00032
Fe2 -0.04597 -0.00292 -0.00604
Fe3 0.00019 0.00084 -0.00110
Se1 -0.00088 0.00009 0.00059
Se2 0.00017 0.00041 0.00060
Se3 -0.00948 0.00004 -0.00024
Se4 -0.00010 0.00025 -0.00034
Se5 0.00281 -0.00138 0.00073
Se6 -0.00001 -0.00001 0.00016
Se7 -0.00272 -0.00021 -0.00032
Se8 -0.00132 0.00063 -0.00158
Se9 -0.00009 -0.00010 0.00034
Se10 -0.00044 -0.00130 0.00098
Se11 0.06764 0.00281 0.00778
Se12 0.00053 -0.00032 -0.00042

Se11 moved by -0.00004 0.01500 -0.00001; energy -82544.474327
F1 -0.00004 -0.00015 -0.00042
Si1 -0.00008 -0.00061 0.00029
Si2 0.00025 0.00022 0.00030
Si3 0.00039 0.00146 -0.00379
Si4 0.00105 0.15179 -0.01133
Fe1 -0.00024 0.00012 0.00018
Fe2 0.00041 0.01382 0.02223
Fe3 -0.00025 0.00103 -0.00117
Se1 -0.00067 0.00040 0.00185
Se2 0.00020 0.00043 0.00071
Se3 0.00123 0.03456 -0.00459
Se4 -0.00010 0.00016 -0.00024
Se5 -0.00144 0.02016 0.00002
Se6 -0.00002 -0.00006 0.00030
Se7 -0.00021 0.00036 0.00096
Se8 0.00090 0.00058 -0.00243
Se9 -0.00005 -0.00007 0.00060
Se10 -0.00042 0.00002 0.00209
Se11 -0.00145 -0.22296 -0.00568
Se12 0.00054 -0.00127 0.00013

Se11 moved by 0.00004 -0.01500 0.00001; energy -82544.474330
F1 0.00001 -0.00029 -0.00111
Si1 -0.00009 0.00036 0.00047
Si2 0.00017 -0.00007 0.00134
Si3 -0.00016 -0.00101 0.00325
Si4 -0.00079 -0.14159 0.00993
Fe1 -0.00021 -0.00005 0.00070
Fe2 0.00008 -0.01469 -0.02304
Fe3 0.00001 0.00115 -0.00245
Se1 -0.00047 -0.00016 -0.00059
Se2 0.00013 0.00038 0.00046
Se3 -0.00108 -0.03339 0.00572
Se4 -0.00009 0.00040 -0.00054
Se5 0.00076 -0.01985 -0.00006
Se6 0.00000 0.00003 -0.00013
Se7 0.00000 -0.00086 -0.00116
Se8 -0.00047 -0.00061 0.00264
Se9 -0.00001 -0.00009 0.00003
Se10 0.00055 -0.00330 -0.00140
Se11 0.00103 0.21307 0.00698
Se12 0.00063 0.00057 -0.00105

Se11 moved by 0.00230 0.00003 0.01482; energy -82544.475420
F1 -0.00004 -0.00016 -0.00046
Si1 -0.00010 -0.00004 0.00066
Si2 0.00025 0.00018 0.00034
Si3 0.00010 0.00201 -0.00173
Si4 0.00168 -0.01780 0.01800
Fe1 -0.00022 0.00006 0.00036
Fe2 0.00857 0.01963 0.03698
Fe3 0.00000 0.00206 -0.00411
Se1 -0.00065 0.00002 0.00255
Se2 0.00013 0.00040 0.00075
Se3 0.00256 0.00983 -0.00106
Se4 -0.00011 0.00019 -0.00027
Se5 -0.00067 -0.00486 0.00000
Se6 -0.00003 -0.00019 0.00024
Se7 0.00028 -0.00125 0.00366
Se8 -0.00065 0.00101 0.01103
Se9 -0.00002 -0.00018 0.00041
Se10 0.00036 -0.00399 0.00056
Se11 -0.01204 -0.00555 -0.06767
Se12 0.00058 -0.00138 -0.00024

Se11 moved by -0.00230 -0.00003 -0.01482; energy -82544.475478
F1 0.00000 -0.00029 -0.00107
Si1 -0.00007 -0.00018 0.00010
Si2 0.00017 -0.00003 0.00129
Si3 0.00010 -0.00161 0.00137
Si4 -0.00146 0.01645 -0.01802
Fe1 -0.00022 0.00001 0.00052
Fe2 -0.00888 -0.02112 -0.03766
Fe3 -0.00024 0.00024 0.00035
Se1 -0.00048 0.00021 -0.00129
Se2 0.00020 0.00040 0.00041
Se3 -0.00239 -0.00924 0.00202
Se4 -0.00009 0.00037 -0.00051
Se5 -0.00002 0.00512 0.00048
Se6 0.00001 0.00015 -0.00007
Se7 -0.00047 0.00073 -0.00378
Se8 0.00107 -0.00113 -0.01096
Se9 -0.00003 0.00002 0.00021
Se10 -0.00023 0.00065 0.00011
Se11 0.01242 0.00855 0.06717
Se12 0.00059 0.00069 -0.00069

Se12 moved by 0.01495 -0.00006 0.00116; energy -82544.475858
F1 -0.00009 -0.00023 -0.00078
Si1 0.00920 -0.00041 0.00078
Si2 0.00016 0.00008 0.00082
Si3 0.00857 -0.00032 0.00034
Si4 0.00024 -0.00039 -0.00024
Fe1 -0.00021 0.00003 0.00044
Fe2 0.00021 -0.00013 0.00001
Fe3 -0.00013 0.00108 -0.00178
Se1 -0.00778 0.00002 0.00006
Se2 0.00017 0.00041 0.00058
Se3 -0.00014 0.00033 0.00048
Se4 0.00017 0.00028 -0.00036
Se5 -0.00040 0.00009 0.00016
Se6 0.00003 -0.00001 0.00009
Se7 0.00266 -0.00020 0.00011
Se8 0.00023 -0.00003 -0.00002
Se9 0.00190 -0.00010 0.00048
Se10 0.00007 -0.00161 0.00035
Se11 -0.00016 0.00057 -0.00026
Se12 -0.01470 0.00053 -0.00125

Se12 moved by -0.01495 0.00006 -0.00116; energy -82544.475839
F1 0.00005 -0.00021 -0.00071
Si1 -0.00930 -0.00027 -0.00082
Si2 0.00026 0.00009 0.00075
Si3 -0.00835 -0.00010 -0.00087
Si4 0.00002 -0.00038 -0.00021
Fe1 -0.00024 0.00004 0.00041
Fe2 0.00027 -0.00013 0.00002
Fe3 -0.00012 0.00109 -0.00179
Se1 0.00665 0.00011 0.00115
Se2 0.00016 0.00040 0.00060
Se3 0.00032 0.00033 0.00049
Se4 -0.00037 0.00027 -0.00040
Se5 -0.00030 0.00009 0.00016
Se6 -0.00005 -0.00002 0.00011
Se7 -0.00288 -0.00029 -0.00036
Se8 0.00022 -0.00003 -0.00003
Se9 -0.00196 -0.00009 0.00022
Se10 0.00007 -0.00161 0.00036
Se11 -0.00026 0.00056 -0.00028
Se12 0.01581 0.00014 0.00120

Se12 moved by -0.00004 0.01500 -0.00001; energy -82544.474304
F1 -0.00013 -0.00007 0.00072
Si1 -0.00345 0.04172 0.04428
Si2 0.00034 -0.00048 -0.00097
Si3 0.00143 0.14834 -0.01189
Si4 -0.00004 0.00008 0.00158
Fe1 -0.00023 0.00003 0.00039
Fe2 0.00021 -0.00027 0.00090
Fe3 -0.00012 0.00120 -0.00182
Se1 -0.00176 0.02249 0.01682
Se2 0.00017 0.00038 0.00063
Se3 0.00024 0.00060 -0.00131
Se4 -0.00012 0.00042 -0.00008
Se5 -0.00024 0.00063 -0.00095
Se6 -0.00002 0.00008 0.00028
Se7 0.00023 0.01295 -0.00307
Se8 0.00024 -0.00018 -0.00023
Se9 0.00061 -0.00548 -0.00776
Se10 0.00007 -0.00153 0.00038
Se11 -0.00017 -0.00033 -0.00129
Se12 0.00273 -0.22059 -0.03662

Se12 moved by 0.00004 -0.01500 0.00001; energy -82544.474402
F1 0.00010 -0.00040 -0.00235
Si1 0.00321 -0.04196 -0.04256
Si2 0.00006 0.00055 0.00279
Si3 -0.00105 -0.13728 0.00995
Si4 0.00031 -0.00089 -0.00215
Fe1 -0.00022 0.00004 0.00059
Fe2 0.00027 0.00002 -0.00092
Fe3 -0.00014 0.00091 -0.00168
Se1 0.00059 -0.02191 -0.01514
Se2 0.00016 0.00045 0.00047
Se3 -0.00007 0.00005 0.00233
Se4 -0.00007 0.00020 -0.00076
Se5 -0.00046 -0.00048 0.00134
Se6 0.00001 -0.00007 -0.00020
Se7 -0.00044 -0.01354 0.00266
Se8 0.00021 0.00015 0.00019
Se9 -0.00065 0.00526 0.00813
Se10 0.00008 -0.00169 0.00028
Se11 -0.00026 0.00151 0.00081
Se12 -0.00166 0.20908 0.03623

Se12 moved by 0.00230 0.00003 0.01482; energy -82544.474692
F1 -0.00019 0.00027 0.00132
Si1 -0.00824 0.03808 0.13350
Si2 0.00053 0.00244 -0.00326
Si3 -0.00005 -0.00666 0.02625
Si4 0.00029 -0.00074 -0.00131
Fe1 -0.00022 0.00008 -0.00240
Fe2 0.00034 -0.00003 -0.00059
Fe3 0.00001 0.00212 -0.00323
Se1 -0.00228 0.01681 0.00188
Se2 0.00019 -0.00007 0.00237
Se3 0.00000 0.00010 0.00115
Se4 -0.00016 -0.00148 0.00129
Se5 -0.00053 -0.00023 0.00099
Se6 -0.00014 -0.00090 0.00229
Se7 0.00054 -0.01445 -0.00113
Se8 0.00031 -0.00060 -0.00005
Se9 -0.00066 0.00422 0.01423
Se10 -0.00008 -0.00186 0.00131
Se11 -0.00026 0.00116 -0.00002
Se12 0.01060 -0.03827 -0.17458

Se12 moved by -0.00230 -0.00003 -0.01482; energy -82544.474741
F1 0.00016 -0.00074 -0.00289
Si1 0.00714 -0.03486 -0.12445
Si2 -0.00011 -0.00229 0.00495
Si3 0.00027 0.00678 -0.02649
Si4 -0.00002 -0.00008 0.00075
Fe1 -0.00022 0.00000 0.00330
Fe2 0.00014 -0.00022 0.00057
Fe3 -0.00027 0.00004 -0.00033
Se1 0.00109 -0.01655 -0.00061
Se2 0.00014 0.00089 -0.00121
Se3 0.00017 0.00057 -0.00015
Se4 -0.00003 0.00206 -0.00208
Se5 -0.00017 0.00038 -0.00060
Se6 0.00013 0.00088 -0.00214
Se7 -0.00078 0.01396 0.00092
Se8 0.00015 0.00055 0.00001
Se9 0.00056 -0.00442 -0.01325
Se10 0.00021 -0.00137 -0.00062
Se11 -0.00017 0.00001 -0.00047
Se12 -0.00839 0.03440 0.16481
```

The force constants are Φ(iα, jβ) = −ΔF(jβ)/Δu(iα), with the forces at rest taken off. In the first cell the force on F1 changes by -0.02336 eV/Å along its shift, so its spring that way is 0.02336/0.015 = 1.557 eV/Å² from this one sense. The two senses are averaged, and symmetry supplies the other atoms.

An exact Φ is symmetric, and each row sums to zero over the atoms, since moving the whole crystal costs nothing. The raw one is asymmetric by 0.0017 eV/Å² in root mean square and 0.025 at most, and its sums miss zero by up to 0.00036. Both faults were taken out. That repair, weighted by the masses and applied to a mode's eigenvector, measures the mode's noise, which is taken as no less than the root-mean-square asymmetry divided by the mode's mean mass, weighted by the squared displacements. For the lowest mode its size is 2.7e-05 eV/Å²/amu, which is worth 521.47 × √2.7e-05 = 2.7 cm⁻¹. A mode whose frequency is under its own noise can't be told from zero.

Each site's own block of Φ gives the springs that hold it when all other atoms stand still, and the frequencies at which it would rattle alone:

| Site | Atoms | Principal springs (eV/Å²) | Lone frequencies (cm⁻¹) |
| --- | --- | --- | --- |
| F1 | 1 | 1.56 2.42 32.55 | 149 186 683 |
| Si1 | 1 | 9.03 13.19 22.09 | 296 357 462 |
| Si2 | 1 | 9.42 21.40 38.20 | 302 455 608 |
| Si3 | 1 | 9.03 13.03 21.55 | 296 355 457 |
| Si4 | 1 | 8.62 16.17 17.70 | 289 396 414 |
| Fe1 | 1 | 1.75 6.02 8.22 | 92 171 200 |
| Fe2 | 1 | 3.24 5.24 6.60 | 126 160 179 |
| Fe3 | 1 | 3.15 7.06 9.86 | 124 185 219 |
| Se1 | 1 | 1.02 10.27 16.00 | 59 188 235 |
| Se2 | 1 | 3.50 5.68 8.97 | 110 140 176 |
| Se3 | 1 | 2.97 8.10 12.09 | 101 167 204 |
| Se4 | 1 | 3.29 9.11 12.82 | 107 177 210 |
| Se5 | 1 | 2.93 5.05 13.46 | 100 132 215 |
| Se6 | 1 | 2.85 5.39 15.40 | 99 136 230 |
| Se7 | 1 | 2.31 8.75 13.05 | 89 174 212 |
| Se8 | 1 | 3.77 4.18 11.03 | 114 120 195 |
| Se9 | 1 | 2.28 8.80 13.13 | 89 174 213 |
| Se10 | 1 | 2.53 2.99 10.86 | 93 101 193 |
| Se11 | 1 | 4.40 4.64 14.55 | 123 126 224 |
| Se12 | 1 | 1.02 10.19 15.77 | 59 187 233 |

### The modes

Dividing Φ by the square roots of the two masses gives the dynamical matrix, whose eigenvalues are the squared frequencies. Three are the crystal's rigid translations, which leaves 57 optical modes. The matrix was first split by the point group's representations, so that each mode has a label however close two frequencies lie. By symmetry the optical modes are 57A, allowed in both Raman and infrared spectra.

For the highest mode the eigenvalue is 2.8792 eV/Å²/amu, and 521.47 × √2.8792 = 884.8 cm⁻¹. The number of atoms that take part is the inverse of the sum of the squares of their shares of the kinetic energy.

| Mode | cm⁻¹ | THz | Symmetry | Allowed in | Atoms taking part | Kinetic energy and motion |
| --- | --- | --- | --- | --- | --- | --- |
| 1 | 15.2 | 0.46 | A | Raman and infrared | 9.9 | Se 81% |
| 2 | 20.6 | 0.62 | A | Raman and infrared | 11.2 | Se 78% |
| 3 | 22.6 | 0.68 | A | Raman and infrared | 9.9 | Se 72% |
| 4 | 25.5 | 0.77 | A | Raman and infrared | 12.1 | Se 76% |
| 5 | 30.1 | 0.90 | A | Raman and infrared | 11.0 | Se 82% |
| 6 | 36.3 | 1.09 | A | Raman and infrared | 10.4 | Se 66%, Fe 18% |
| 7 | 39.7 | 1.19 | A | Raman and infrared | 5.8 | Se 73%, Fe 21% |
| 8 | 41.7 | 1.25 | A | Raman and infrared | 9.6 | Se 84% |
| 9 | 43.0 | 1.29 | A | Raman and infrared | 2.1 | Se 100% |
| 10 | 46.1 | 1.38 | A | Raman and infrared | 11.0 | Se 73%, Fe 20% |
| 11 | 55.6 | 1.67 | A | Raman and infrared | 6.8 | Se 65%, Fe 21% |
| 12 | 59.9 | 1.80 | A | Raman and infrared | 8.5 | Se 75%, Fe 18% |
| 13 | 67.5 | 2.02 | A | Raman and infrared | 4.2 | Se 66% |
| 14 | 68.6 | 2.06 | A | Raman and infrared | 3.2 | Se 75%, Si 25% |
| 15 | 69.0 | 2.07 | A | Raman and infrared | 5.5 | Se 77%, Fe 21% |
| 16 | 88.8 | 2.66 | A | Raman and infrared | 5.2 | Se 59%, Fe 38% |
| 17 | 92.8 | 2.78 | A | Raman and infrared | 4.5 | Se 92% |
| 18 | 96.4 | 2.89 | A | Raman and infrared | 5.1 | Se 86% |
| 19 | 97.3 | 2.92 | A | Raman and infrared | 5.2 | Se 79% |
| 20 | 101.7 | 3.05 | A | Raman and infrared | 4.4 | Se 97% |
| 21 | 103.2 | 3.09 | A | Raman and infrared | 8.3 | Se 71%, Fe 25% |
| 22 | 105.9 | 3.17 | A | Raman and infrared | 4.9 | Se 79%, Fe 16% |
| 23 | 108.6 | 3.26 | A | Raman and infrared | 5.3 | Se 91% |
| 24 | 112.4 | 3.37 | A | Raman and infrared | 4.4 | Se 93% |
| 25 | 117.0 | 3.51 | A | Raman and infrared | 6.6 | Se 86% |
| 26 | 131.3 | 3.94 | A | Raman and infrared | 4.3 | Se 88% |
| 27 | 134.3 | 4.03 | A | Raman and infrared | 5.1 | Se 87% |
| 28 | 136.1 | 4.08 | A | Raman and infrared | 4.8 | Se 67%, Fe 23% |
| 29 | 143.4 | 4.30 | A | Raman and infrared | 2.6 | Fe 69%, Se 31% |
| 30 | 162.4 | 4.87 | A | Raman and infrared | 3.0 | Se 90% |
| 31 | 168.0 | 5.04 | A | Raman and infrared | 7.0 | Se 58%, Fe 20%, F 18% |
| 32 | 169.1 | 5.07 | A | Raman and infrared | 3.5 | F 48%, Se 37% |
| 33 | 171.1 | 5.13 | A | Raman and infrared | 6.2 | Se 70% |
| 34 | 189.2 | 5.67 | A | Raman and infrared | 2.1 | Fe 64%, Se 36% |
| 35 | 196.8 | 5.90 | A | Raman and infrared | 1.8 | Fe 72%, Se 26% |
| 36 | 200.2 | 6.00 | A | Raman and infrared | 2.8 | Fe 52%, Se 48% |
| 37 | 204.7 | 6.14 | A | Raman and infrared | 2.1 | F 67%, Se 28% |
| 38 | 212.8 | 6.38 | A | Raman and infrared | 4.1 | Se 100% |
| 39 | 216.3 | 6.48 | A | Raman and infrared | 1.8 | Fe 73%, Se 27% |
| 40 | 228.7 | 6.86 | A | Raman and infrared | 2.4 | Fe 65%, Se 32% |
| 41 | 233.1 | 6.99 | A | Raman and infrared | 3.6 | Se 84%, Fe 16% |
| 42 | 238.3 | 7.14 | A | Raman and infrared | 4.7 | Se 74%, Fe 26% |
| 43 | 242.3 | 7.26 | A | Raman and infrared | 3.0 | Se 99% |
| 44 | 283.2 | 8.49 | A | Raman and infrared | 3.6 | Se 59%, Fe 41% |
| 45 | 293.9 | 8.81 | A | Raman and infrared | 4.0 | Se 46%, Si 29%, F 25% |
| 46 | 324.2 | 9.72 | A | Raman and infrared | 1.5 | Si 78%, Se 22%; stretches Si–Se |
| 47 | 332.4 | 9.97 | A | Raman and infrared | 3.2 | Si 75%, Se 25%; stretches Si–Se |
| 48 | 337.6 | 10.12 | A | Raman and infrared | 1.5 | Si 79%, Se 20%; stretches Si–Se |
| 49 | 341.2 | 10.23 | A | Raman and infrared | 3.2 | Si 77%, Se 23%; stretches Si–Se |
| 50 | 346.1 | 10.38 | A | Raman and infrared | 2.9 | Si 80%, Se 20%; stretches Si–Se |
| 51 | 436.3 | 13.08 | A | Raman and infrared | 1.5 | Si 81%, Se 18%; stretches Si–Se |
| 52 | 444.4 | 13.32 | A | Raman and infrared | 3.4 | Si 78%, Se 22%; stretches Si–Se |
| 53 | 453.2 | 13.59 | A | Raman and infrared | 1.6 | Si 83%, Se 17%; stretches Si–Se |
| 54 | 483.9 | 14.51 | A | Raman and infrared | 3.3 | Si 84%, Se 16%; stretches Si–Se |
| 55 | 497.3 | 14.91 | A | Raman and infrared | 2.8 | Si 84%; stretches Si–Se |
| 56 | 508.0 | 15.23 | A | Raman and infrared | 3.4 | Si 86%; stretches Si–Se |
| 57 | 884.8 | 26.53 | A | Raman and infrared | 2.0 | F 56%, Si 44%; stretches Si–F |

The eigenvectors of the lowest and highest modes follow, weighted by mass and of unit length, with one partner of any degenerate set:

| Atom | 15 cm⁻¹ (A) | 21 cm⁻¹ (A) | 23 cm⁻¹ (A) | 508 cm⁻¹ (A) | 885 cm⁻¹ (A) |
| --- | --- | --- | --- | --- | --- |
| F1 | 0.050 -0.001 0.006 | 0.000 0.171 -0.054 | -0.202 0.000 -0.004 | -0.001 -0.056 0.017 | 0.051 -0.323 -0.676 |
| Si1 | -0.225 -0.006 -0.016 | -0.010 0.216 0.079 | 0.023 -0.006 0.007 | -0.046 -0.346 0.573 | 0.002 0.003 -0.019 |
| Si2 | 0.055 0.000 0.006 | -0.003 0.117 -0.025 | -0.232 0.004 -0.005 | 0.015 0.439 -0.200 | -0.044 0.287 0.592 |
| Si3 | -0.224 -0.005 -0.016 | -0.005 0.125 0.020 | 0.037 -0.012 0.003 | 0.028 0.212 -0.356 | 0.000 -0.005 -0.002 |
| Si4 | 0.121 0.002 0.008 | 0.008 -0.128 -0.025 | 0.200 -0.002 0.006 | -0.003 0.020 0.042 | 0.000 0.000 -0.001 |
| Fe1 | 0.104 0.001 0.011 | 0.000 -0.035 -0.046 | -0.277 -0.001 0.001 | 0.004 0.029 -0.019 | 0.000 -0.001 -0.010 |
| Fe2 | 0.160 0.005 0.009 | 0.010 -0.198 -0.027 | 0.259 -0.001 0.010 | 0.000 -0.001 0.006 | 0.000 0.000 0.000 |
| Fe3 | 0.162 0.006 0.011 | 0.007 -0.208 -0.031 | -0.014 0.022 -0.004 | 0.000 0.005 -0.003 | 0.000 0.003 -0.004 |
| Se1 | -0.379 -0.009 -0.026 | -0.002 0.345 -0.007 | 0.068 -0.011 0.003 | -0.003 0.128 0.040 | 0.000 -0.001 0.002 |
| Se2 | 0.132 0.007 0.008 | -0.007 -0.142 0.059 | -0.314 0.027 -0.023 | -0.001 -0.005 0.010 | 0.000 -0.002 0.003 |
| Se3 | 0.209 0.002 0.015 | 0.015 -0.187 -0.055 | 0.343 -0.006 0.011 | 0.001 -0.006 -0.014 | 0.000 0.000 0.000 |
| Se4 | 0.086 0.001 0.007 | -0.015 0.182 0.097 | -0.385 0.006 -0.012 | -0.001 -0.130 0.014 | 0.000 -0.024 -0.001 |
| Se5 | 0.207 0.004 0.014 | 0.013 -0.232 -0.049 | 0.325 -0.001 0.010 | 0.001 0.004 -0.014 | 0.000 0.000 0.000 |
| Se6 | 0.107 0.002 0.012 | 0.008 0.041 -0.178 | -0.368 0.007 -0.005 | -0.009 -0.125 0.103 | 0.001 0.012 -0.013 |
| Se7 | -0.373 -0.008 -0.026 | -0.004 0.115 -0.020 | 0.063 -0.025 0.002 | -0.009 -0.063 0.108 | 0.000 0.000 0.001 |
| Se8 | 0.193 0.004 0.013 | 0.010 -0.237 -0.036 | 0.014 0.000 -0.007 | 0.000 -0.001 -0.001 | 0.000 -0.001 0.000 |
| Se9 | -0.372 -0.010 -0.027 | -0.019 0.420 0.169 | 0.033 -0.003 0.015 | 0.014 0.103 -0.175 | -0.001 0.001 0.006 |
| Se10 | 0.195 0.007 0.010 | 0.008 -0.235 -0.037 | -0.019 0.021 -0.032 | 0.000 -0.001 0.000 | 0.000 0.000 0.002 |
| Se11 | 0.176 0.004 0.011 | 0.011 -0.213 -0.037 | 0.310 -0.004 0.013 | 0.000 -0.008 -0.003 | 0.000 0.000 0.000 |
| Se12 | -0.400 -0.008 -0.029 | -0.024 0.232 0.177 | 0.038 -0.019 0.014 | 0.007 -0.091 -0.100 | 0.000 0.002 0.003 |

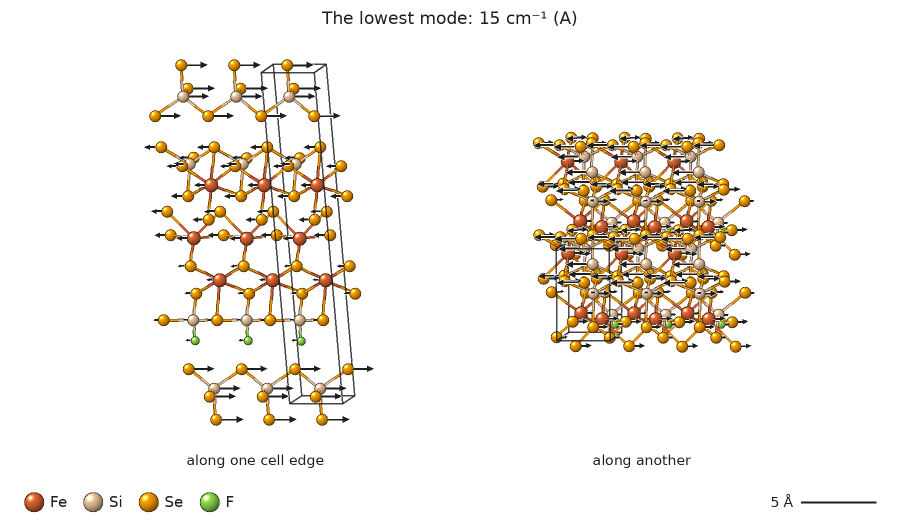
The lowest mode of polymorph S3 of Fe3Si4Se12F, at 15 cm⁻¹ (A). Its kinetic energy and motion: Se 81%. The arrows give the atoms' displacements, much enlarged and seen along two edges of the cell. Those under 15% of the largest are left out.

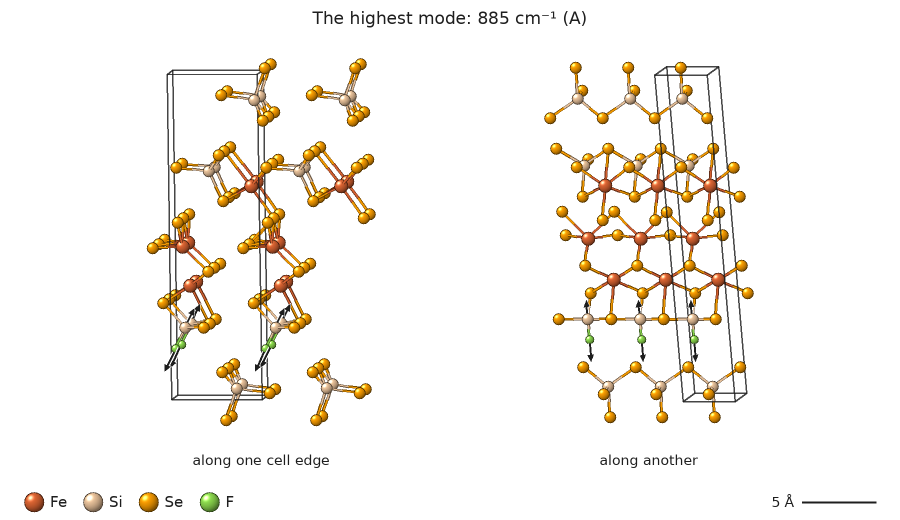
The highest mode of polymorph S3 of Fe3Si4Se12F, at 885 cm⁻¹ (A). Its kinetic energy and motion: F 56%, Si 44%; stretches Si–F. The arrows give the atoms' displacements, much enlarged and seen along two edges of the cell. Those under 15% of the largest are left out.

### Convergence and error bars

To test the settings, a mode was frozen in, by 0.03 Å for the atom that moves most, in both senses. The table has its normal coordinate Q in Å √amu, and the returned forces projected on it, in eV/(Å √amu). The frequency is 521.47 times the root of (F₋ − F₊)/2Q.

| Mode | k-mesh | Cutoff (eV) | Q | F₊ | F₋ | cm⁻¹ |
| --- | --- | --- | --- | --- | --- | --- |
| 15 cm⁻¹ (A) | 10×6×2 | 500 | 0.66431 | -0.000570 | 0.000565 | 15.24 |
| 15 cm⁻¹ (A) | 15×9×3 | 500 | 0.66431 | -0.000579 | 0.000558 | 15.25 |
| 15 cm⁻¹ (A) | 10×6×2 | 650 | 0.66431 | -0.000568 | 0.000565 | 15.23 |
| 885 cm⁻¹ (A) | 10×6×2 | 500 | 0.17417 | -0.585928 | 0.430857 | 890.93 |
| 885 cm⁻¹ (A) | 15×9×3 | 500 | 0.17417 | -0.590287 | 0.422469 | 889.16 |
| 885 cm⁻¹ (A) | 10×6×2 | 650 | 0.17417 | -0.584930 | 0.432239 | 891.10 |

So the mode at 15 cm⁻¹ (A) moves by 0.01 for the finer mesh, 0.01 for the higher cutoff, 0.00 for freezing the mode in place of single atoms and 0.24 for the noise in the force constants, which add in quadrature to ±0.3 cm⁻¹.

So the mode at 885 cm⁻¹ (A) moves by 1.77 for the finer mesh, 0.17 for the higher cutoff, 6.08 for freezing the mode in place of single atoms and 0.11 for the noise in the force constants, which add in quadrature to ±6.4 cm⁻¹.

A frozen mode moves its atoms further than the force constants' step does, so in a stiff bond the change from freezing it is largely that longer step's anharmonicity, and overstates the error.

The error bars are numerical, and rounded up. They leave out the functional's own error, which is usually the larger, and all effects of temperature.

### Against the learned potential

The search kept no frequencies for this cell, so they can't be compared.


```
Our DFT code, r²SCAN+rVV10+U with spin, the search for a lower electronic state: 20 atoms (P1 at rest), 5×3×1 k-points, 500 eV, 170 s on one NVIDIA H100 GPU
Our DFT code, r²SCAN+rVV10+U with spin, a relaxation of the cell and the atoms: 20 atoms (P1 at rest), 10×6×2 k-points, 500 eV, 3.5 min on one NVIDIA H100 GPU
Our DFT code, r²SCAN+rVV10+U with spin, the forces and stress at rest: 20 atoms (P1 at rest), 10×6×2 k-points, 500 eV, 11 s on one NVIDIA H100 GPU
Our DFT code, r²SCAN+rVV10+U with spin, the forces of a displaced cell: 20 atoms (P1 at rest), 10×6×2 k-points, 500 eV, 12 s (median of 120 runs) on one NVIDIA H100 GPU
Our DFT code, r²SCAN+rVV10+U with spin, the forces of a frozen mode: 20 atoms (P1 at rest), 10×6×2 k-points, 500 eV, 12 s (median of 4 runs) on one NVIDIA H100 GPU
Our DFT code, r²SCAN+rVV10+U with spin, the forces of a frozen mode: 20 atoms (P1 at rest), 15×9×3 k-points, 500 eV, 31 s (median of 4 runs) on one NVIDIA H100 GPU
Our DFT code, r²SCAN+rVV10+U with spin, the forces of a frozen mode: 20 atoms (P1 at rest), 10×6×2 k-points, 650 eV, 16 s (median of 4 runs) on one NVIDIA H100 GPU
```

### Limits

Only Γ was calculated, so these modes say nothing of distortions that enlarge the cell. They are harmonic, at 0 K.

## Isotope shifts of the vibrations: polymorph S3 of Fe3Si4Se12F

The modes are from r²SCAN+rVV10 with a Hubbard U of 4.66 eV on Fe, in our DFT code. The log of the vibrations tells of the spins and the U.

Changing an isotope changes the masses and leaves the force constants alone, so the shifts show which atoms each line belongs to. The dynamical matrix was built again from the force constants that were calculated for the vibrations at Γ, with each of the elements below in turn given another mass, and modes were paired by the overlap of their eigenvectors. A star marks a pair whose squared overlap is under 0.7, where the new mass mixes neighbouring modes and the shift means little. The masses are physical constants.

| Element | Usual mass (amu) | Substituted mass (amu) |
| --- | --- | --- |
| Si | 28.085 | 29.974 |
| Fe | 55.845 | 56.935 |
| Se | 78.971 | 81.917 |

| cm⁻¹ | Symmetry | Si's share (%), and shift with ³⁰Si (cm⁻¹) | Fe's share (%), and shift with ⁵⁷Fe (cm⁻¹) | Se's share (%), and shift with ⁸²Se (cm⁻¹) |
| --- | --- | --- | --- | --- |
| 15.2 | A | 12, -0.06 | 6, -0.01 | 81, -0.23 |
| 20.6 | A | 10, -0.07 | 9, -0.02 | 78, -0.29 |
| 22.6 | A | 10, -0.07 | 14, -0.03 | 72, -0.30 |
| 25.5 | A | 9, -0.08 | 13, -0.03 | 76, -0.35 |
| 30.1 | A | 10, -0.10 | 8, -0.02 | 82, -0.45 |
| 36.3 | A | 11, -0.13 | 18, -0.06 | 66, -0.44 |
| 39.7 | A | 4, -0.06 | 21, -0.08 | 73, -0.53 |
| 41.7 | A | 6, -0.09 | 10, -0.04 | 84, -0.64 |
| 43.0 | A | 0, 0.00 | 0, 0.00 | 100, -0.78 |
| 46.1 | A | 6, -0.09 | 20, -0.09 | 73, -0.62 |
| 55.6 | A | 6, -0.12 | 21, -0.11 | 65, -0.66 |
| 59.9 | A | 5, -0.10 | 18, -0.10 | 75, -0.82 |
| 67.5 | A | 8, -0.18 | 13, -0.09 | 66, -0.82 |
| 68.6 | A | 25, -0.56 | 0, 0.00 | 75, -0.94 |
| 69.0 | A | 1, -0.03 | 21, -0.14 | 77, -0.97 |
| 88.8 | A | 2, -0.06 | 38, -0.33 | 59, -0.95 |
| 92.8 | A | 8, -0.25 | 0, 0.00 | 92, -1.55 |
| 96.4 | A | 4, -0.16 | 5, -0.05 | 86, -1.52 |
| 97.3 | A | 8, -0.23 | 10, -0.09 | 79, -1.38 |
| 101.7 | A | 0, -0.01 | 2, -0.02 | 97, -1.79 |
| 103.2 | A | 2, -0.07 | 25, -0.25 | 71, -1.35 |
| 105.9 | A | 5, -0.17 | 16, -0.16 | 79, -1.52 |
| 108.6 | A | 2, -0.05 | 8, -0.08 | 91, -1.78 |
| 112.4 | A | 6, -0.23 | 0, 0.00 | 93, -1.91 |
| 117.0 | A | 2, -0.10 | 9, -0.10 | 86, -1.83 |
| 131.3 | A | 12, -0.54 | 0, 0.00 | 88, -2.09 |
| 134.3 | A | 13, -0.60 | 0, 0.00 | 87, -2.12 |
| 136.1 | A | 4, -0.19 | 23, -0.30 | 67, -1.68 |
| 143.4 | A | 0, -0.02 | 69, -0.94 | 31, -0.80 |
| 162.4 | A | 6, -0.35 | 3, -0.05 | 90, -2.67 |
| 168.0 | A | 4, -0.25 | 20, -0.38 | 58, -1.91 |
| 169.1 | A | 2, -0.10 | 14, -0.19 | 37, -1.13 |
| 171.1 | A | 6, -0.34 | 12, -0.17 | 70, -2.03 |
| 189.2 | A | 0, -0.01 | 64, -1.15 | 36, -1.24 |
| 196.8 | A | 0, -0.01 | 72, -1.36 | 26, -0.93 |
| 200.2 | A | 0, -0.01 | 52, -1.00 | 48, -1.78 |
| 204.7 | A | 2, -0.11 | 4, -0.07 | 28, -1.02 |
| 212.8 | A | 0, -0.02 | 0, 0.00 | 100, -3.84 |
| 216.3 | A | 0, 0.00 | 73, -1.51 | 27, -1.06 |
| 228.7 | A | 0, -0.01 | 65, -1.44 | 32, -1.36 |
| 233.1 | A | 0, -0.03 | 16, -0.34 | 84, -3.51 |
| 238.3 | A | 0, 0.00 | 26, -0.59 | 74, -3.19 |
| 242.3 | A | 1, -0.05 | 0, 0.00 | 99, -4.37 |
| 283.2 | A | 0, -0.02 | 41, -1.11 | 59, -2.95 |
| 293.9 | A | 29, -2.73 | 1, -0.01 | 46, -2.42 |
| 324.2 | A | 78, -8.08 | 0, 0.00 | 22, -1.27 |
| 332.4 | A | 75, -7.99 | 0, 0.00 | 25, -1.47 |
| 337.6 | A | 79, -8.50 | 0, 0.00 | 20, -1.22 |
| 341.2 | A | 77, -8.38 | 0, 0.00 | 23, -1.41 |
| 346.1 | A | 80, -8.86 | 0, 0.00 | 20, -1.22 |
| 436.3 | A | 81, -11.31 | 1, -0.03 | 18, -1.42 |
| 444.4 | A | 78, -11.06 | 0, 0.00 | 22, -1.76 |
| 453.2 | A | 83, -11.94 | 0, -0.02 | 17, -1.39 |
| 483.9 | A | 84, -13.03 | 0, 0.00 | 16, -1.35 |
| 497.3 | A | 84, -13.35 | 0, -0.01 | 15, -1.34 |
| 508.0 | A | 86, -13.90 | 0, -0.01 | 14, -1.25 |
| 884.8 | A | 44, -12.19 | 0, 0.00 | 0, -0.02 |

For a small change of mass, or a mode that the element dominates, and unless the mode mixes with a near one of its own symmetry, a shift is close to ω[√(1 − s(1 − m/m′)) − 1], where m and m′ are the two masses and s is the element's share of the kinetic energy. That is exact for a diatomic molecule, and for any mode to first order in the change of mass. For the mode at 508 cm⁻¹ (A) with ³⁰Si that is 508.0 × [√(1 − 0.858 × 0.0630) − 1] = -13.92 cm⁻¹, against -13.90 from the whole matrix. The shifts are harmonic, and leave out the change of volume and the disorder of a mixture of isotopes.

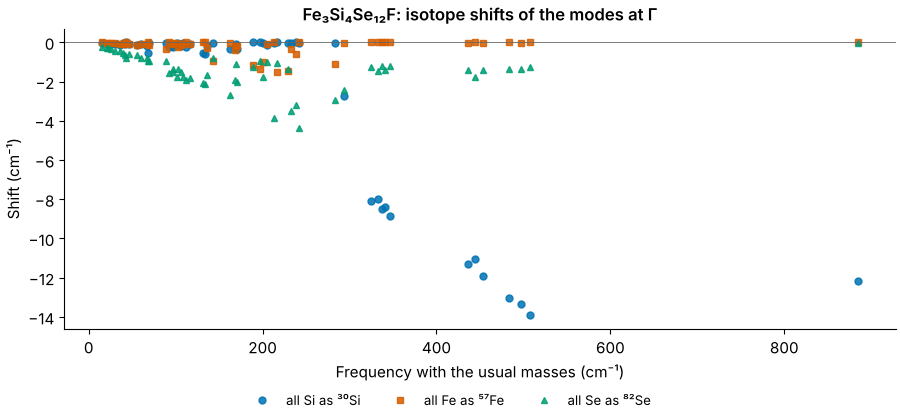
How far each real mode at Γ of polymorph S3 of Fe3Si4Se12F moves when all atoms of one element are given another isotope's mass.

## The vibrations under pressure: polymorph S3 of Fe3Si4Se12F

The modes are from r²SCAN+rVV10 with a Hubbard U of 4.66 eV on Fe, in our DFT code. The log of the vibrations tells of the spins and the U.

Pressure shortens bonds and usually raises their frequencies, and a mode that falls instead may point to a coming distortion. The elastic constants and the atoms' shifts under strain, from strained cells, gave the cell and the atoms for a small pressure of each sign. Each of those cells then had its force constants calculated as the relaxed one had, by displacements of 0.015 Å in r²SCAN+rVV10 with a Hubbard U of 4.66 eV on Fe, in our DFT code.

The relaxed cell was strained in each of the six ways, in both senses, with the atoms held at their fractional places. The stress in GPa, positive in tension, and the forces in eV/Å are from r²SCAN+rVV10 with a Hubbard U of 4.66 eV on Fe on a mesh of 11×7×2 k-points. Shears are engineering strains, and tensors are listed as xx, yy, zz, yz, xz and xy. Our DFT code returned:

```
strain xx +1%
stress 1.3131 0.2362 0.2631 0.0013 0.0367 0.0110
F1 -0.00337 0.01582 0.00306
Si1 -0.01975 -0.05727 0.09280
Si2 -0.00310 0.06798 0.02241
Si3 0.01830 0.04448 -0.07092
Si4 -0.01445 0.05592 0.07054
Fe1 -0.00199 0.03093 0.00176
Fe2 -0.00672 -0.00864 0.01855
Fe3 -0.00973 -0.02139 0.01276
Se1 0.00069 0.00992 -0.00309
Se2 -0.00070 -0.07176 -0.00585
Se3 0.02242 -0.04303 -0.09453
Se4 0.00174 -0.09868 -0.00601
Se5 -0.00312 0.04786 0.02865
Se6 0.00350 0.03628 0.00996
Se7 -0.02435 -0.04851 0.08301
Se8 0.00966 -0.01691 -0.04152
Se9 0.02398 0.05209 -0.08658
Se10 0.00218 0.04733 0.01084
Se11 0.00441 -0.03925 -0.03523
Se12 0.00041 -0.00319 -0.01062

strain xx -1%
stress -1.3741 -0.2528 -0.2873 -0.0227 -0.0362 -0.0094
F1 0.00537 -0.02317 -0.03211
Si1 0.02083 0.05028 -0.07349
Si2 -0.00082 -0.09177 0.03397
Si3 -0.02317 -0.05784 0.10004
Si4 0.01668 -0.03504 -0.06919
Fe1 -0.00068 -0.00830 -0.01208
Fe2 0.00881 0.00740 -0.03766
Fe3 0.01750 0.09396 -0.09812
Se1 -0.00059 -0.00416 -0.01003
Se2 0.00081 0.03828 0.05531
Se3 -0.02496 0.04197 0.10152
Se4 -0.00095 0.11654 -0.00211
Se5 0.00205 -0.03916 -0.02655
Se6 -0.00149 -0.04178 -0.03873
Se7 0.02787 0.05553 -0.09469
Se8 -0.01196 -0.01304 0.06008
Se9 -0.02670 -0.05207 0.08624
Se10 -0.00540 -0.07267 0.02578
Se11 -0.00519 0.02531 0.03764
Se12 0.00196 0.00975 -0.00585

strain yy +1%
stress 0.2554 1.2528 0.4027 -0.0261 -0.0135 0.0030
F1 -0.00501 0.05786 0.06204
Si1 0.00265 0.14022 -0.02203
Si2 -0.00649 -0.01123 0.05746
Si3 -0.00431 -0.14199 0.04317
Si4 0.00236 -0.12520 0.00268
Fe1 0.00021 0.01780 -0.00517
Fe2 0.00397 -0.01914 -0.00864
Fe3 0.00645 0.03517 -0.08486
Se1 0.00002 -0.27556 -0.01480
Se2 -0.00670 -0.14064 0.05152
Se3 0.00333 -0.05614 -0.02971
Se4 0.00039 -0.18648 -0.00810
Se5 -0.00852 0.02216 0.05576
Se6 0.01096 0.17559 -0.08413
Se7 -0.00134 -0.05102 0.02702
Se8 0.00697 -0.11825 -0.04753
Se9 0.00179 0.05317 -0.03324
Se10 -0.00707 0.14546 0.07684
Se11 -0.00065 0.20321 -0.04146
Se12 0.00099 0.27499 0.00319

strain yy -1%
stress -0.2333 -1.3380 -0.4371 0.0146 0.0163 -0.0052
F1 0.00704 -0.06471 -0.09162
Si1 -0.00538 -0.17557 0.05334
Si2 0.00291 -0.00448 -0.00445
Si3 0.00322 0.15630 -0.02591
Si4 -0.00244 0.17697 0.00338
Fe1 -0.00355 0.00599 -0.00445
Fe2 -0.00176 0.01875 -0.00908
Fe3 -0.00053 0.03483 0.00697
Se1 0.00048 0.30558 -0.00162
Se2 0.00851 0.10633 -0.00665
Se3 -0.00310 0.04944 0.03191
Se4 0.00058 0.19928 -0.00178
Se5 0.00634 -0.01210 -0.05501
Se6 -0.01019 -0.18259 0.06112
Se7 0.00145 0.05316 -0.03113
Se8 -0.00794 0.09288 0.06432
Se9 -0.00106 -0.04826 0.02555
Se10 0.00387 -0.17418 -0.04292
Se11 0.00054 -0.24550 0.04452
Se12 0.00102 -0.29212 -0.01650

strain zz +1%
stress 0.2853 0.4056 1.2507 0.0293 -0.0205 -0.0035
F1 -0.02556 0.14486 0.37720
Si1 0.01716 -0.07655 -0.07087
Si2 0.01890 -0.22532 -0.18964
Si3 -0.01968 0.06037 0.09935
Si4 0.01729 0.11316 -0.07253
Fe1 0.00169 0.02597 -0.01773
Fe2 0.00518 0.01898 -0.02629
Fe3 0.01225 0.06806 -0.03433
Se1 0.01518 -0.06426 -0.21524
Se2 -0.00492 -0.09976 0.03386
Se3 -0.00580 -0.04074 -0.14268
Se4 -0.00206 -0.01454 0.00058
Se5 -0.01217 -0.04473 0.23866
Se6 0.00790 0.11539 -0.12818
Se7 0.00711 -0.04972 0.12990
Se8 -0.00060 -0.08517 -0.10477
Se9 -0.00557 0.05145 -0.14255
Se10 -0.01118 0.05851 0.11394
Se11 -0.00144 -0.03026 -0.04781
Se12 -0.01368 0.07430 0.19914

strain zz -1%
stress -0.2646 -0.4343 -1.3429 -0.0508 0.0250 0.0053
F1 0.03033 -0.16656 -0.43521
Si1 -0.02209 0.07200 0.11490
Si2 -0.02535 0.23142 0.26797
Si3 0.02084 -0.07627 -0.09464
Si4 -0.02033 -0.09633 0.09524
Fe1 -0.00496 -0.00378 0.01048
Fe2 -0.00410 -0.02253 0.01013
Fe3 -0.00722 -0.00185 -0.04852
Se1 -0.01668 0.07691 0.22164
Se2 0.00651 0.06636 0.01269
Se3 0.00696 0.03474 0.14724
Se4 0.00354 0.02455 -0.01253
Se5 0.01209 0.06446 -0.25234
Se6 -0.00740 -0.12591 0.10787
Se7 -0.00816 0.05330 -0.13553
Se8 0.00072 0.06146 0.12265
Se9 0.00734 -0.04731 0.13679
Se10 0.00845 -0.08444 -0.08119
Se11 0.00186 0.01436 0.04774
Se12 0.01765 -0.07457 -0.23539

strain yz +2%
stress 0.0325 -0.0685 0.0468 0.9869 0.0035 -0.0206
F1 -0.01868 0.19839 0.30967
Si1 0.00144 -0.05253 -0.13402
Si2 0.04614 -0.00430 -0.43618
Si3 -0.00270 0.04674 0.14843
Si4 -0.00890 0.03260 0.19722
Fe1 0.00277 0.02136 0.01612
Fe2 -0.00640 -0.01749 0.04717
Fe3 -0.01663 -0.09939 0.08055
Se1 0.01384 -0.04781 -0.19791
Se2 0.00268 0.05745 -0.16591
Se3 -0.00158 -0.09242 -0.09537
Se4 -0.01482 0.02198 -0.07689
Se5 0.01817 0.12835 -0.10977
Se6 -0.01011 -0.16531 0.26151
Se7 -0.00054 0.11155 -0.13079
Se8 0.01359 -0.10552 -0.18014
Se9 0.00092 -0.11053 0.12038
Se10 -0.00220 0.12911 0.15761
Se11 -0.00406 -0.10409 0.00033
Se12 -0.01294 0.05186 0.18799

strain yz -2%
stress -0.0152 0.0125 -0.1122 -1.0059 -0.0001 0.0173
F1 0.02227 -0.21428 -0.36423
Si1 -0.00541 0.04258 0.16713
Si2 -0.05072 0.01680 0.49841
Si3 0.00287 -0.05673 -0.13328
Si4 0.00661 -0.01434 -0.18011
Fe1 -0.00739 0.00017 -0.02411
Fe2 0.00830 0.01105 -0.06041
Fe3 0.02152 0.15605 -0.15002
Se1 -0.01506 0.06040 0.19585
Se2 0.00169 -0.07819 0.20341
Se3 0.00328 0.08889 0.09743
Se4 0.01644 -0.00896 0.06675
Se5 -0.01966 -0.11646 0.09936
Se6 0.00890 0.13749 -0.27016
Se7 -0.00082 -0.10732 0.12744
Se8 -0.01555 0.09666 0.20498
Se9 0.00108 0.11366 -0.12824
Se10 0.00086 -0.16693 -0.13861
Se11 0.00415 0.09218 0.00402
Se12 0.01664 -0.05271 -0.21563

strain xz +2%
stress 0.0723 -0.0430 -0.0705 -0.0088 0.6910 -0.0322
F1 0.04605 -0.02424 -0.06921
Si1 0.16197 0.00169 0.04512
Si2 0.02359 0.04002 0.06762
Si3 -0.16701 -0.01065 -0.02291
Si4 0.13820 -0.00456 0.03548
Fe1 0.02422 0.01334 -0.00239
Fe2 0.04757 -0.01802 0.00699
Fe3 0.12226 0.02181 -0.02766
Se1 -0.01273 0.01552 0.02780
Se2 -0.05272 -0.01232 0.01213
Se3 -0.21504 0.00353 -0.00381
Se4 -0.02593 -0.00706 -0.00912
Se5 0.07081 0.02401 -0.03023
Se6 0.00017 -0.01799 0.00841
Se7 0.23249 0.00670 0.00099
Se8 -0.10614 0.00043 0.00915
Se9 -0.22540 -0.00277 -0.00499
Se10 -0.01470 -0.01486 0.00078
Se11 -0.06221 -0.00444 -0.00263
Se12 0.01454 -0.01016 -0.04153

strain xz -2%
stress -0.0748 0.0180 0.0199 -0.0114 -0.6936 0.0229
F1 -0.04553 0.01586 0.04232
Si1 -0.16547 -0.00366 -0.03355
Si2 -0.02719 -0.05488 -0.01123
Si3 0.16656 -0.00749 0.05996
Si4 -0.13881 0.02279 -0.04031
Fe1 -0.02853 0.00747 -0.01134
Fe2 -0.04293 0.01069 -0.02675
Fe3 -0.11495 0.04947 -0.06806
Se1 0.01317 -0.00847 -0.03893
Se2 0.05696 -0.01765 0.04065
Se3 0.21663 0.00056 0.02109
Se4 0.02629 0.01647 0.00050
Se5 -0.07654 -0.01974 0.02806
Se6 0.00051 0.00970 -0.03883
Se7 -0.23372 0.00700 -0.02084
Se8 0.10619 -0.03185 0.01730
Se9 0.22755 -0.00305 0.01293
Se10 0.01017 -0.00499 0.03710
Se11 0.06198 -0.00370 0.00731
Se12 -0.01235 0.01545 0.02262

strain xy +2%
stress 0.0203 0.0026 -0.0332 -0.0501 -0.0948 0.4336
F1 0.06480 -0.01940 -0.03632
Si1 -0.10140 0.00131 0.01351
Si2 0.15928 -0.02203 0.07293
Si3 0.09719 -0.01175 0.01110
Si4 0.13770 0.00890 -0.00341
Fe1 0.03452 0.01806 -0.00685
Fe2 0.03816 -0.00117 -0.01467
Fe3 -0.11272 0.05035 -0.05815
Se1 -0.01452 0.00418 0.00665
Se2 -0.09086 -0.03263 0.02874
Se3 -0.10155 0.00557 0.00331
Se4 -0.26611 0.01757 -0.01658
Se5 -0.04571 -0.00091 0.00925
Se6 0.09305 0.01275 -0.02196
Se7 -0.13134 -0.00514 -0.00589
Se8 0.02855 -0.00794 0.02749
Se9 0.13003 0.00885 0.00016
Se10 0.08828 -0.02841 0.01294
Se11 -0.02327 -0.00029 -0.00037
Se12 0.01593 0.00214 -0.02187

strain xy -2%
stress -0.0210 -0.0366 -0.0049 0.0015 0.0226 -0.6131
F1 -0.06257 0.01023 0.00649
Si1 0.10070 -0.00980 0.00807
Si2 -0.16281 -0.01825 -0.01758
Si3 -0.10096 -0.00055 0.01627
Si4 -0.10363 0.00912 0.01158
Fe1 -0.04001 0.00446 -0.00684
Fe2 0.01908 0.01334 -0.00883
Fe3 0.11897 0.03113 -0.02479
Se1 0.01569 0.00034 -0.02195
Se2 0.09480 0.00519 0.02633
Se3 0.12249 -0.01048 0.00650
Se4 0.26640 0.01987 0.01046
Se5 -0.05599 0.00861 -0.01412
Se6 -0.09151 -0.02666 -0.00952
Se7 0.13519 0.00925 -0.00586
Se8 0.00036 -0.02910 -0.00448
Se9 -0.13095 -0.00564 -0.00014
Se10 -0.12139 -0.00580 0.01855
Se11 0.01046 -0.01123 0.00300
Se12 -0.01432 0.00596 0.00684
```

### The squeezed cell

Its vectors, as rows in Å, are:

```
 3.5692  -0.0133   0.2784
-0.0123   6.1409  -0.0178
 3.5133   0.0089  22.4210
```

It returned this stress in GPa, positive in tension:

```
-0.2038   0.0040   0.0025
 0.0040  -0.2158  -0.0014
 0.0025  -0.0014  -0.2197
```

So its pressure is +0.2128 GPa from the relaxed cell's 0.0003, at a volume -1.20% from it. The largest force left on an atom is 19.4 meV/Å. Its displaced cells returned these forces in eV/Å, with the shifts in Å:

```
at rest
F1 -0.00043 0.00186 0.00539
Si1 0.00023 0.00259 -0.00433
Si2 0.00059 0.00067 -0.00400
Si3 0.00006 -0.00049 0.00129
Si4 -0.00006 -0.00371 0.00122
Fe1 -0.00039 0.00037 -0.00180
Fe2 0.00006 -0.00454 0.00911
Fe3 -0.00105 -0.00896 0.01063
Se1 -0.00038 -0.00341 -0.00137
Se2 0.00002 -0.00110 0.00278
Se3 0.00002 0.00177 -0.00231
Se4 -0.00021 -0.00173 0.00148
Se5 0.00015 -0.00107 -0.00029
Se6 -0.00001 0.00134 0.00181
Se7 -0.00031 -0.00091 0.00152
Se8 0.00204 0.00310 -0.01909
Se9 0.00009 -0.00028 -0.00047
Se10 -0.00003 0.00846 0.00198
Se11 -0.00072 0.00416 -0.00563
Se12 0.00033 0.00189 0.00206

F1 moved by 0.01495 -0.00006 0.00117
F1 -0.02380 0.00283 0.00519
Si1 0.00039 0.00258 -0.00429
Si2 0.01638 -0.00032 -0.00458
Si3 0.00035 -0.00050 0.00132
Si4 -0.00006 -0.00371 0.00122
Fe1 0.00057 0.00063 -0.00201
Fe2 0.00006 -0.00454 0.00911
Fe3 -0.00101 -0.00895 0.01065
Se1 -0.00044 -0.00340 -0.00133
Se2 0.00037 -0.00118 0.00279
Se3 0.00002 0.00177 -0.00230
Se4 0.01219 -0.00172 0.00276
Se5 0.00015 -0.00107 -0.00029
Se6 -0.00540 0.00123 0.00152
Se7 -0.00022 -0.00091 0.00153
Se8 0.00202 0.00310 -0.01910
Se9 -0.00101 -0.00034 -0.00060
Se10 -0.00008 0.00847 0.00199
Se11 -0.00071 0.00416 -0.00563
Se12 0.00025 0.00190 0.00206

F1 moved by -0.01495 0.00006 -0.00117
F1 0.02269 0.00217 0.00897
Si1 0.00007 0.00260 -0.00431
Si2 -0.01493 0.00006 -0.00683
Si3 -0.00024 -0.00047 0.00127
Si4 -0.00007 -0.00371 0.00123
Fe1 -0.00134 0.00013 -0.00160
Fe2 0.00005 -0.00454 0.00911
Fe3 -0.00110 -0.00898 0.01063
Se1 -0.00031 -0.00341 -0.00144
Se2 -0.00033 -0.00102 0.00275
Se3 0.00002 0.00177 -0.00231
Se4 -0.01263 -0.00139 0.00037
Se5 0.00016 -0.00107 -0.00029
Se6 0.00538 0.00140 0.00199
Se7 -0.00039 -0.00092 0.00150
Se8 0.00205 0.00311 -0.01909
Se9 0.00118 -0.00021 -0.00032
Se10 0.00003 0.00845 0.00196
Se11 -0.00073 0.00416 -0.00563
Se12 0.00042 0.00188 0.00206

F1 moved by -0.00003 0.01500 -0.00004
F1 0.01313 -0.11591 -0.16927
Si1 0.00046 0.00383 -0.00696
Si2 -0.01209 0.11012 0.16069
Si3 0.00006 -0.00085 0.00124
Si4 -0.00004 -0.00370 0.00110
Fe1 0.00023 0.00426 -0.00568
Fe2 0.00010 -0.00458 0.00900
Fe3 -0.00098 -0.00801 0.00984
Se1 -0.00034 -0.00285 -0.00193
Se2 -0.00008 -0.00225 0.00494
Se3 0.00002 0.00177 -0.00224
Se4 -0.00192 0.00225 0.02286
Se5 0.00011 -0.00114 -0.00019
Se6 0.00037 -0.00359 -0.00806
Se7 -0.00032 -0.00088 0.00173
Se8 0.00207 0.00278 -0.01915
Se9 -0.00023 0.00431 0.00277
Se10 -0.00008 0.00816 0.00234
Se11 -0.00075 0.00423 -0.00556
Se12 0.00029 0.00204 0.00256

F1 moved by 0.00003 -0.01500 0.00004
F1 -0.01358 0.12020 0.17469
Si1 0.00000 0.00133 -0.00163
Si2 0.01287 -0.10939 -0.16343
Si3 0.00005 -0.00013 0.00134
Si4 -0.00009 -0.00373 0.00135
Fe1 -0.00099 -0.00349 0.00207
Fe2 0.00001 -0.00451 0.00922
Fe3 -0.00113 -0.00991 0.01143
Se1 -0.00041 -0.00396 -0.00081
Se2 0.00012 0.00006 0.00060
Se3 0.00002 0.00178 -0.00237
Se4 0.00147 -0.00560 -0.01955
Se5 0.00020 -0.00100 -0.00039
Se6 -0.00039 0.00620 0.01160
Se7 -0.00029 -0.00095 0.00130
Se8 0.00200 0.00343 -0.01903
Se9 0.00042 -0.00491 -0.00385
Se10 0.00004 0.00876 0.00161
Se11 -0.00069 0.00408 -0.00570
Se12 0.00038 0.00175 0.00155

F1 moved by 0.00232 0.00001 0.01482
F1 0.02615 -0.17549 -0.40374
Si1 0.00094 0.00309 -0.01302
Si2 -0.02602 0.16904 0.38042
Si3 0.00024 -0.00285 0.00002
Si4 0.00006 -0.00366 0.00070
Fe1 -0.00119 -0.00290 -0.00425
Fe2 0.00026 -0.00469 0.00874
Fe3 -0.00074 -0.00700 0.00762
Se1 -0.00058 -0.00446 0.00110
Se2 0.00027 -0.00174 0.00542
Se3 0.00003 0.00179 -0.00202
Se4 0.00244 0.00582 0.00704
Se5 -0.00010 -0.00134 0.00012
Se6 -0.00194 0.00570 0.02027
Se7 -0.00036 -0.00054 0.00261
Se8 0.00224 0.00169 -0.01924
Se9 -0.00063 0.00138 0.00504
Se10 -0.00037 0.00818 0.00435
Se11 -0.00086 0.00452 -0.00528
Se12 0.00014 0.00346 0.00411

F1 moved by -0.00232 -0.00001 -0.01482
F1 -0.02328 0.16294 0.38552
Si1 -0.00048 0.00212 0.00437
Si2 0.02346 -0.15150 -0.35975
Si3 -0.00013 0.00186 0.00257
Si4 -0.00019 -0.00375 0.00176
Fe1 0.00042 0.00362 0.00070
Fe2 -0.00014 -0.00439 0.00947
Fe3 -0.00136 -0.01088 0.01359
Se1 -0.00018 -0.00235 -0.00386
Se2 -0.00023 -0.00046 0.00012
Se3 0.00001 0.00175 -0.00260
Se4 -0.00275 -0.00915 -0.00423
Se5 0.00041 -0.00079 -0.00070
Se6 0.00181 -0.00307 -0.01612
Se7 -0.00026 -0.00129 0.00041
Se8 0.00183 0.00450 -0.01891
Se9 0.00081 -0.00198 -0.00598
Se10 0.00032 0.00870 -0.00040
Se11 -0.00058 0.00379 -0.00598
Se12 0.00053 0.00034 0.00003

Si1 moved by 0.01495 -0.00006 0.00117
F1 -0.00026 0.00186 0.00538
Si1 -0.13579 0.00530 -0.01834
Si2 0.00065 0.00068 -0.00394
Si3 -0.00458 -0.00047 0.00097
Si4 -0.00014 -0.00371 0.00123
Fe1 -0.00045 0.00037 -0.00180
Fe2 0.00006 -0.00454 0.00911
Fe3 -0.00106 -0.00896 0.01063
Se1 0.00803 -0.00405 -0.00064
Se2 0.00000 -0.00110 0.00277
Se3 0.00020 0.00177 -0.00229
Se4 -0.00094 -0.00173 0.00143
Se5 0.00019 -0.00107 -0.00029
Se6 -0.00012 0.00134 0.00179
Se7 0.00177 -0.00090 0.00169
Se8 0.00204 0.00310 -0.01910
Se9 0.12164 -0.00239 0.01181
Se10 -0.00002 0.00846 0.00198
Se11 -0.00070 0.00416 -0.00563
Se12 0.00948 0.00190 0.00325

Si1 moved by -0.01495 0.00006 -0.00117
F1 -0.00059 0.00183 0.00536
Si1 0.13680 0.00412 0.00287
Si2 0.00052 0.00068 -0.00399
Si3 0.00470 -0.00055 0.00163
Si4 0.00001 -0.00370 0.00123
Fe1 -0.00033 0.00037 -0.00180
Fe2 0.00005 -0.00455 0.00911
Fe3 -0.00105 -0.00896 0.01063
Se1 -0.00880 -0.00362 -0.00191
Se2 0.00004 -0.00110 0.00278
Se3 -0.00017 0.00177 -0.00233
Se4 0.00052 -0.00175 0.00157
Se5 0.00012 -0.00107 -0.00030
Se6 0.00010 0.00133 0.00182
Se7 -0.00238 -0.00092 0.00136
Se8 0.00204 0.00310 -0.01909
Se9 -0.12193 -0.00171 -0.00703
Se10 -0.00003 0.00846 0.00198
Se11 -0.00074 0.00416 -0.00563
Se12 -0.00887 0.00211 0.00173

Si1 moved by -0.00003 0.01500 -0.00004
F1 -0.00046 0.00309 0.00580
Si1 -0.00455 -0.23754 0.05670
Si2 0.00077 0.00387 -0.00605
Si3 0.00223 -0.02524 -0.02711
Si4 -0.00012 -0.00234 0.00234
Fe1 -0.00039 0.00033 -0.00504
Fe2 0.00012 -0.00516 0.00947
Fe3 -0.00090 -0.00772 0.00899
Se1 0.00060 0.15071 -0.00911
Se2 0.00005 -0.00158 0.00474
Se3 0.00007 0.00130 -0.00277
Se4 -0.00027 -0.00346 0.00218
Se5 0.00012 -0.00098 -0.00120
Se6 -0.00017 0.00024 0.00424
Se7 -0.00072 0.00750 0.00737
Se8 0.00214 0.00244 -0.01925
Se9 0.00487 0.05985 -0.06680
Se10 -0.00019 0.00821 0.00310
Se11 -0.00079 0.00371 -0.00548
Se12 -0.00240 0.04278 0.03789

Si1 moved by 0.00003 -0.01500 0.00004
F1 -0.00038 0.00058 0.00477
Si1 0.00480 0.23024 -0.06375
Si2 0.00039 -0.00253 -0.00165
Si3 -0.00207 0.02372 0.02918
Si4 0.00000 -0.00512 -0.00001
Fe1 -0.00039 0.00041 0.00153
Fe2 0.00000 -0.00392 0.00869
Fe3 -0.00121 -0.01022 0.01230
Se1 -0.00123 -0.14644 0.00515
Se2 -0.00001 -0.00061 0.00076
Se3 -0.00004 0.00224 -0.00177
Se4 -0.00015 0.00005 0.00071
Se5 0.00019 -0.00121 0.00070
Se6 0.00016 0.00244 -0.00070
Se7 0.00010 -0.00922 -0.00417
Se8 0.00193 0.00378 -0.01890
Se9 -0.00469 -0.05893 0.06637
Se10 0.00015 0.00869 0.00084
Se11 -0.00065 0.00468 -0.00571
Se12 0.00311 -0.03862 -0.03433

Si1 moved by 0.00232 0.00001 0.01482
F1 0.00028 -0.00079 -0.00333
Si1 -0.01048 0.06338 -0.28995
Si2 -0.00054 -0.00148 0.01056
Si3 -0.00109 -0.02809 0.00153
Si4 -0.00016 -0.00348 0.00138
Fe1 -0.00034 0.00053 0.00412
Fe2 -0.00014 -0.00456 0.00925
Fe3 -0.00136 -0.01126 0.01372
Se1 -0.00050 -0.01538 0.02462
Se2 -0.00004 -0.00015 -0.00100
Se3 0.00004 0.00161 -0.00229
Se4 -0.00016 0.00012 -0.00136
Se5 0.00037 -0.00111 -0.00049
Se6 0.00030 0.00262 -0.00353
Se7 -0.00015 0.00380 0.00567
Se8 0.00185 0.00446 -0.01881
Se9 0.01940 -0.06527 0.12827
Se10 0.00029 0.00892 -0.00013
Se11 -0.00061 0.00405 -0.00535
Se12 -0.00697 0.04210 0.12713

Si1 moved by -0.00232 -0.00001 -0.01482
F1 -0.00113 0.00445 0.01406
Si1 0.00737 -0.05219 0.28796
Si2 0.00171 0.00285 -0.01848
Si3 0.00124 0.02780 0.00112
Si4 0.00004 -0.00395 0.00101
Fe1 -0.00043 0.00023 -0.00768
Fe2 0.00025 -0.00451 0.00893
Fe3 -0.00075 -0.00662 0.00748
Se1 -0.00021 0.00797 -0.02708
Se2 0.00008 -0.00206 0.00657
Se3 0.00000 0.00193 -0.00230
Se4 -0.00026 -0.00356 0.00432
Se5 -0.00007 -0.00104 -0.00005
Se6 -0.00031 0.00003 0.00711
Se7 -0.00046 -0.00573 -0.00271
Se8 0.00223 0.00174 -0.01932
Se9 -0.01667 0.06227 -0.12779
Se10 -0.00034 0.00795 0.00409
Se11 -0.00083 0.00429 -0.00588
Se12 0.00855 -0.04183 -0.13135

Si2 moved by 0.01495 -0.00006 0.00117
F1 0.01508 0.00259 0.00838
Si1 0.00030 0.00260 -0.00430
Si2 -0.14107 -0.00255 -0.01845
Si3 0.00007 -0.00049 0.00130
Si4 -0.00006 -0.00371 0.00123
Fe1 0.00159 -0.00080 0.00011
Fe2 0.00004 -0.00454 0.00911
Fe3 -0.00119 -0.00898 0.01057
Se1 -0.00038 -0.00340 -0.00137
Se2 -0.00092 -0.00087 0.00259
Se3 0.00002 0.00177 -0.00231
Se4 0.11003 0.00030 0.01016
Se5 0.00016 -0.00106 -0.00029
Se6 0.01530 0.00273 0.00297
Se7 -0.00031 -0.00092 0.00152
Se8 0.00210 0.00311 -0.01906
Se9 -0.00042 -0.00029 -0.00052
Se10 0.00012 0.00846 0.00195
Se11 -0.00072 0.00416 -0.00563
Se12 0.00028 0.00189 0.00206

Si2 moved by -0.01495 0.00006 -0.00117
F1 -0.01622 0.00302 0.00607
Si1 0.00016 0.00259 -0.00431
Si2 0.14248 -0.00513 0.00719
Si3 0.00005 -0.00049 0.00129
Si4 -0.00007 -0.00371 0.00123
Fe1 -0.00238 0.00152 -0.00348
Fe2 0.00007 -0.00455 0.00911
Fe3 -0.00092 -0.00896 0.01071
Se1 -0.00038 -0.00340 -0.00138
Se2 0.00095 -0.00133 0.00290
Se3 0.00002 0.00177 -0.00231
Se4 -0.11047 0.00248 -0.00680
Se5 0.00014 -0.00107 -0.00029
Se6 -0.01521 0.00085 -0.00031
Se7 -0.00031 -0.00091 0.00152
Se8 0.00197 0.00309 -0.01912
Se9 0.00059 -0.00028 -0.00044
Se10 -0.00016 0.00847 0.00201
Se11 -0.00072 0.00416 -0.00563
Se12 0.00039 0.00189 0.00206

Si2 moved by -0.00003 0.01500 -0.00004
F1 -0.01275 0.11194 0.16574
Si1 0.00042 0.00581 -0.00658
Si2 0.00844 -0.36922 -0.10071
Si3 0.00003 0.00015 0.00160
Si4 -0.00002 -0.00379 0.00098
Fe1 -0.00372 -0.02174 0.01369
Fe2 0.00011 -0.00452 0.00903
Fe3 -0.00088 -0.00965 0.00960
Se1 -0.00046 -0.00593 -0.00010
Se2 0.00112 0.00223 -0.00267
Se3 0.00002 0.00184 -0.00218
Se4 -0.00045 0.16742 0.00056
Se5 0.00007 -0.00112 -0.00010
Se6 0.00677 0.10994 -0.07079
Se7 -0.00030 -0.00117 0.00144
Se8 0.00211 0.00290 -0.01884
Se9 0.00025 0.00029 -0.00267
Se10 -0.00012 0.00899 0.00289
Se11 -0.00077 0.00432 -0.00549
Se12 0.00014 0.00134 0.00459

Si2 moved by 0.00003 -0.01500 0.00004
F1 0.01228 -0.10757 -0.15998
Si1 0.00004 -0.00059 -0.00206
Si2 -0.00714 0.36923 0.09279
Si3 0.00008 -0.00112 0.00099
Si4 -0.00011 -0.00364 0.00147
Fe1 0.00291 0.02272 -0.01738
Fe2 0.00000 -0.00456 0.00919
Fe3 -0.00122 -0.00824 0.01161
Se1 -0.00029 -0.00089 -0.00264
Se2 -0.00107 -0.00454 0.00810
Se3 0.00002 0.00171 -0.00243
Se4 -0.00009 -0.16719 0.00306
Se5 0.00024 -0.00102 -0.00048
Se6 -0.00714 -0.11038 0.07885
Se7 -0.00031 -0.00066 0.00159
Se8 0.00196 0.00329 -0.01933
Se9 -0.00009 -0.00090 0.00182
Se10 0.00007 0.00791 0.00107
Se11 -0.00067 0.00400 -0.00576
Se12 0.00053 0.00243 -0.00047

Si2 moved by 0.00232 0.00001 0.01482
F1 -0.02336 0.15321 0.36105
Si1 -0.00087 0.00046 0.01016
Si2 0.00370 -0.08449 -0.50238
Si3 -0.00005 0.00226 0.00281
Si4 -0.00025 -0.00377 0.00210
Fe1 0.00012 0.01034 0.01233
Fe2 -0.00022 -0.00432 0.00971
Fe3 -0.00158 -0.01244 0.01598
Se1 -0.00025 -0.00074 -0.00273
Se2 -0.00072 0.00147 0.00271
Se3 0.00001 0.00172 -0.00278
Se4 0.02327 0.00804 0.02872
Se5 0.00051 -0.00065 -0.00097
Se6 -0.00292 -0.08585 0.09693
Se7 -0.00021 -0.00127 0.00007
Se8 0.00182 0.00490 -0.01890
Se9 0.00035 -0.00178 -0.00562
Se10 0.00051 0.00929 -0.00103
Se11 -0.00052 0.00360 -0.00617
Se12 0.00065 0.00006 -0.00199

Si2 moved by -0.00232 -0.00001 -0.01482
F1 0.02618 -0.16576 -0.37913
Si1 0.00134 0.00467 -0.01889
Si2 -0.00599 0.10797 0.51971
Si3 0.00017 -0.00335 -0.00023
Si4 0.00012 -0.00362 0.00036
Fe1 -0.00081 -0.00936 -0.01572
Fe2 0.00034 -0.00475 0.00848
Fe3 -0.00050 -0.00518 0.00497
Se1 -0.00052 -0.00604 0.00009
Se2 0.00076 -0.00377 0.00304
Se3 0.00003 0.00182 -0.00183
Se4 -0.02344 -0.01254 -0.02631
Se5 -0.00021 -0.00148 0.00038
Se6 0.00235 0.08353 -0.08956
Se7 -0.00041 -0.00053 0.00297
Se8 0.00225 0.00123 -0.01914
Se9 -0.00019 0.00122 0.00475
Se10 -0.00056 0.00744 0.00502
Se11 -0.00092 0.00470 -0.00508
Se12 0.00001 0.00382 0.00613

Si3 moved by 0.01495 -0.00006 0.00117
F1 -0.00013 0.00186 0.00546
Si1 -0.00441 0.00264 -0.00466
Si2 0.00060 0.00067 -0.00401
Si3 -0.13644 -0.00197 -0.00589
Si4 -0.00018 -0.00372 0.00121
Fe1 -0.00039 0.00036 -0.00180
Fe2 0.00010 -0.00451 0.00910
Fe3 -0.00105 -0.00895 0.01062
Se1 0.00864 -0.00362 -0.00109
Se2 0.00002 -0.00110 0.00278
Se3 0.00033 0.00177 -0.00225
Se4 -0.00018 -0.00173 0.00149
Se5 0.00023 -0.00106 -0.00028
Se6 -0.00001 0.00134 0.00182
Se7 0.12131 0.00048 0.00803
Se8 0.00201 0.00308 -0.01907
Se9 0.00222 -0.00028 -0.00030
Se10 -0.00003 0.00846 0.00198
Se11 -0.00131 0.00417 -0.00569
Se12 0.00869 0.00211 0.00259

Si3 moved by -0.01495 0.00006 -0.00117
F1 -0.00072 0.00186 0.00535
Si1 0.00487 0.00257 -0.00400
Si2 0.00058 0.00068 -0.00401
Si3 0.13601 -0.00312 0.01530
Si4 0.00006 -0.00372 0.00122
Fe1 -0.00039 0.00037 -0.00180
Fe2 0.00002 -0.00456 0.00910
Fe3 -0.00106 -0.00896 0.01064
Se1 -0.00933 -0.00340 -0.00250
Se2 0.00002 -0.00110 0.00278
Se3 -0.00030 0.00177 -0.00232
Se4 -0.00024 -0.00173 0.00148
Se5 0.00008 -0.00109 -0.00028
Se6 -0.00001 0.00134 0.00181
Se7 -0.12146 0.00116 -0.01074
Se8 0.00206 0.00311 -0.01912
Se9 -0.00205 -0.00029 -0.00065
Se10 -0.00002 0.00846 0.00199
Se11 -0.00013 0.00417 -0.00559
Se12 -0.00800 0.00249 0.00135

Si3 moved by -0.00003 0.01500 -0.00004
F1 -0.00025 0.00148 0.00293
Si1 0.00240 -0.02155 -0.03271
Si2 0.00036 0.00127 -0.00104
Si3 -0.00411 -0.22040 0.05585
Si4 0.00014 -0.00277 -0.00061
Fe1 -0.00038 0.00040 -0.00142
Fe2 0.00004 -0.00503 0.00802
Fe3 -0.00109 -0.00930 0.01089
Se1 -0.00328 0.03721 0.03663
Se2 0.00002 -0.00101 0.00252
Se3 -0.00012 0.00168 -0.00108
Se4 -0.00018 -0.00186 0.00100
Se5 0.00002 -0.00253 0.00104
Se6 0.00002 0.00132 0.00126
Se7 0.00437 0.05667 -0.06408
Se8 0.00202 0.00350 -0.01877
Se9 -0.00034 0.00762 0.00540
Se10 -0.00001 0.00835 0.00185
Se11 -0.00078 0.00543 -0.00368
Se12 0.00115 0.13953 -0.00400

Si3 moved by 0.00003 -0.01500 0.00004
F1 -0.00059 0.00221 0.00775
Si1 -0.00197 0.02742 0.02453
Si2 0.00080 -0.00001 -0.00677
Si3 0.00444 0.23179 -0.05490
Si4 -0.00026 -0.00473 0.00291
Fe1 -0.00040 0.00033 -0.00206
Fe2 0.00008 -0.00403 0.01013
Fe3 -0.00103 -0.00866 0.01043
Se1 0.00249 -0.04454 -0.03884
Se2 0.00003 -0.00116 0.00296
Se3 0.00015 0.00190 -0.00345
Se4 -0.00024 -0.00154 0.00190
Se5 0.00028 0.00036 -0.00151
Se6 -0.00003 0.00139 0.00227
Se7 -0.00500 -0.06002 0.06667
Se8 0.00205 0.00272 -0.01940
Se9 0.00052 -0.00830 -0.00651
Se10 -0.00003 0.00857 0.00208
Se11 -0.00067 0.00294 -0.00750
Se12 -0.00061 -0.14664 0.00932

Si3 moved by 0.00232 0.00001 0.01482
F1 -0.00026 0.00180 0.00411
Si1 -0.00095 -0.02529 -0.00426
Si2 0.00047 0.00096 -0.00245
Si3 -0.00724 0.04951 -0.28886
Si4 -0.00067 -0.00110 0.00757
Fe1 -0.00037 0.00037 -0.00160
Fe2 -0.00008 -0.00552 0.01199
Fe3 -0.00105 -0.00871 0.01067
Se1 -0.00852 0.03959 0.13055
Se2 0.00002 -0.00107 0.00259
Se3 0.00034 0.00205 -0.00484
Se4 -0.00018 -0.00180 0.00117
Se5 0.00058 0.00116 -0.00468
Se6 0.00000 0.00128 0.00157
Se7 0.01631 -0.06222 0.12961
Se8 0.00204 0.00279 -0.01958
Se9 0.00026 0.00448 0.00367
Se10 -0.00001 0.00873 0.00191
Se11 -0.00085 0.00069 -0.00699
Se12 0.00016 -0.00768 0.02784

Si3 moved by -0.00232 -0.00001 -0.01482
F1 -0.00059 0.00191 0.00666
Si1 0.00138 0.02968 -0.00466
Si2 0.00070 0.00036 -0.00550
Si3 0.01094 -0.05661 0.28482
Si4 0.00054 -0.00629 -0.00518
Fe1 -0.00040 0.00036 -0.00196
Fe2 0.00019 -0.00359 0.00620
Fe3 -0.00106 -0.00921 0.01060
Se1 0.00686 -0.04283 -0.12488
Se2 0.00002 -0.00113 0.00294
Se3 -0.00031 0.00151 0.00028
Se4 -0.00024 -0.00164 0.00177
Se5 -0.00028 -0.00331 0.00413
Se6 -0.00002 0.00140 0.00203
Se7 -0.01950 0.06286 -0.12814
Se8 0.00204 0.00341 -0.01859
Se9 -0.00009 -0.00491 -0.00450
Se10 -0.00004 0.00819 0.00205
Se11 -0.00060 0.00762 -0.00421
Se12 0.00046 0.01223 -0.02384

Si4 moved by 0.01495 -0.00006 0.00117
F1 -0.00043 0.00187 0.00548
Si1 0.00017 0.00262 -0.00440
Si2 0.00060 0.00070 -0.00412
Si3 -0.00005 -0.00044 0.00119
Si4 -0.12931 -0.00489 -0.01136
Fe1 -0.00039 0.00039 -0.00188
Fe2 -0.00049 -0.00563 0.00870
Fe3 -0.00113 -0.00912 0.01100
Se1 -0.00031 -0.00343 -0.00132
Se2 0.00010 -0.00108 0.00282
Se3 0.10590 0.00328 0.00835
Se4 -0.00021 -0.00175 0.00152
Se5 0.01137 -0.00103 0.00074
Se6 -0.00001 0.00134 0.00186
Se7 0.00040 -0.00090 0.00160
Se8 0.00323 0.00350 -0.01989
Se9 0.00006 -0.00029 -0.00044
Se10 0.00005 0.00864 0.00230
Se11 0.01001 0.00436 -0.00425
Se12 0.00045 0.00187 0.00212

Si4 moved by -0.01495 0.00006 -0.00117
F1 -0.00042 0.00184 0.00531
Si1 0.00030 0.00256 -0.00425
Si2 0.00058 0.00065 -0.00388
Si3 0.00017 -0.00055 0.00140
Si4 0.12963 -0.00673 0.00796
Fe1 -0.00039 0.00034 -0.00171
Fe2 0.00062 -0.00338 0.00941
Fe3 -0.00097 -0.00879 0.01026
Se1 -0.00045 -0.00339 -0.00143
Se2 -0.00005 -0.00112 0.00274
Se3 -0.10623 0.00370 -0.00794
Se4 -0.00021 -0.00171 0.00145
Se5 -0.01115 -0.00158 -0.00034
Se6 -0.00001 0.00134 0.00176
Se7 -0.00101 -0.00093 0.00141
Se8 0.00086 0.00271 -0.01832
Se9 0.00011 -0.00027 -0.00049
Se10 -0.00011 0.00826 0.00168
Se11 -0.01148 0.00511 -0.00701
Se12 0.00022 0.00193 0.00200

Si4 moved by -0.00003 0.01500 -0.00004
F1 -0.00043 0.00187 0.00544
Si1 0.00022 0.00399 -0.00409
Si2 0.00059 0.00059 -0.00406
Si3 -0.00015 0.00044 0.00401
Si4 0.00101 -0.25477 -0.00958
Fe1 -0.00036 0.00029 -0.00178
Fe2 0.00035 0.02621 0.00759
Fe3 -0.00094 -0.00898 0.01017
Se1 -0.00036 -0.00446 -0.00152
Se2 0.00004 -0.00119 0.00255
Se3 -0.00578 0.05415 0.06568
Se4 -0.00022 -0.00169 0.00146
Se5 0.00435 0.02641 -0.03851
Se6 -0.00001 0.00134 0.00179
Se7 -0.00018 -0.00193 -0.00002
Se8 0.00185 0.00103 -0.01808
Se9 0.00012 -0.00053 -0.00093
Se10 0.00013 0.00830 0.00153
Se11 -0.00060 0.14657 -0.02336
Se12 0.00037 0.00238 0.00171

Si4 moved by 0.00003 -0.01500 0.00004
F1 -0.00042 0.00184 0.00534
Si1 0.00025 0.00120 -0.00457
Si2 0.00058 0.00074 -0.00390
Si3 0.00025 -0.00155 -0.00126
Si4 -0.00109 0.25988 0.01093
Fe1 -0.00042 0.00043 -0.00181
Fe2 -0.00019 -0.03563 0.01014
Fe3 -0.00117 -0.00910 0.01113
Se1 -0.00038 -0.00235 -0.00133
Se2 0.00000 -0.00098 0.00300
Se3 0.00569 -0.05142 -0.06932
Se4 -0.00021 -0.00176 0.00149
Se5 -0.00387 -0.02870 0.03678
Se6 -0.00001 0.00135 0.00182
Se7 -0.00043 0.00018 0.00306
Se8 0.00219 0.00518 -0.01990
Se9 0.00005 -0.00003 -0.00001
Se10 -0.00016 0.00865 0.00235
Se11 -0.00097 -0.14940 0.01369
Se12 0.00031 0.00147 0.00237

Si4 moved by 0.00232 0.00001 0.01482
F1 -0.00039 0.00174 0.00487
Si1 0.00021 0.00375 -0.00416
Si2 0.00052 0.00044 -0.00314
Si3 -0.00047 -0.00221 0.00772
Si4 -0.01207 -0.01798 -0.24329
Fe1 -0.00039 0.00047 -0.00148
Fe2 0.00122 -0.00919 -0.01307
Fe3 -0.00130 -0.00955 0.01251
Se1 -0.00017 -0.00414 -0.00365
Se2 0.00005 -0.00104 0.00244
Se3 0.01743 0.06195 0.10916
Se4 -0.00019 -0.00153 0.00124
Se5 -0.00803 -0.03558 0.13364
Se6 0.00002 0.00148 0.00148
Se7 -0.00007 -0.00153 0.00041
Se8 0.00264 0.00683 -0.02074
Se9 0.00013 -0.00037 -0.00105
Se10 -0.00025 0.00912 0.00371
Se11 0.00069 -0.00638 0.01232
Se12 0.00043 0.00374 0.00107

Si4 moved by -0.00232 -0.00001 -0.01482
F1 -0.00046 0.00198 0.00591
Si1 0.00026 0.00145 -0.00450
Si2 0.00066 0.00090 -0.00485
Si3 0.00058 0.00117 -0.00501
Si4 0.00876 0.00363 0.25176
Fe1 -0.00038 0.00026 -0.00211
Fe2 -0.00118 0.00038 0.03131
Fe3 -0.00079 -0.00838 0.00864
Se1 -0.00058 -0.00269 0.00084
Se2 -0.00001 -0.00114 0.00311
Se3 -0.01509 -0.05621 -0.11231
Se4 -0.00023 -0.00192 0.00172
Se5 0.00925 0.03722 -0.14154
Se6 -0.00004 0.00120 0.00214
Se7 -0.00054 -0.00028 0.00261
Se8 0.00139 -0.00076 -0.01719
Se9 0.00004 -0.00019 0.00011
Se10 0.00021 0.00778 0.00017
Se11 -0.00207 0.01555 -0.02381
Se12 0.00024 0.00008 0.00301

Fe1 moved by 0.01495 -0.00006 0.00117
F1 0.00060 0.00214 0.00422
Si1 0.00013 0.00233 -0.00378
Si2 0.00262 -0.00136 -0.00271
Si3 0.00006 -0.00045 0.00132
Si4 -0.00007 -0.00368 0.00125
Fe1 -0.09331 -0.00850 -0.01393
Fe2 -0.00006 -0.00451 0.00912
Fe3 0.00161 -0.00957 0.01049
Se1 -0.00036 -0.00326 -0.00146
Se2 0.05284 0.00568 0.01141
Se3 0.00004 0.00176 -0.00231
Se4 0.00222 -0.00070 0.00154
Se5 0.00019 -0.00100 -0.00030
Se6 0.03014 0.00445 0.00567
Se7 -0.00030 -0.00091 0.00148
Se8 0.00170 0.00337 -0.01949
Se9 0.00028 -0.00019 -0.00060
Se10 0.00202 0.00841 0.00188
Se11 -0.00069 0.00412 -0.00564
Se12 0.00037 0.00188 0.00182

Fe1 moved by -0.01495 0.00006 -0.00117
F1 -0.00146 0.00156 0.00653
Si1 0.00033 0.00284 -0.00483
Si2 -0.00143 0.00266 -0.00514
Si3 0.00006 -0.00053 0.00126
Si4 -0.00006 -0.00375 0.00121
Fe1 0.09223 0.00829 0.00893
Fe2 0.00018 -0.00458 0.00910
Fe3 -0.00372 -0.00838 0.01090
Se1 -0.00039 -0.00354 -0.00129
Se2 -0.05251 -0.00496 -0.00362
Se3 0.00000 0.00179 -0.00230
Se4 -0.00266 -0.00286 0.00151
Se5 0.00012 -0.00114 -0.00029
Se6 -0.03013 -0.00350 -0.00328
Se7 -0.00031 -0.00092 0.00155
Se8 0.00240 0.00283 -0.01867
Se9 -0.00010 -0.00036 -0.00034
Se10 -0.00209 0.00845 0.00212
Se11 -0.00075 0.00420 -0.00562
Se12 0.00030 0.00191 0.00229

Fe1 moved by -0.00003 0.01500 -0.00004
F1 0.00010 0.00574 0.00204
Si1 0.00022 0.00257 -0.00420
Si2 -0.00146 -0.02154 0.00621
Si3 0.00006 -0.00046 0.00130
Si4 -0.00005 -0.00378 0.00132
Fe1 -0.00526 -0.07515 -0.04922
Fe2 0.00012 -0.00458 0.00954
Fe3 -0.00188 -0.01551 0.01071
Se1 -0.00038 -0.00358 -0.00130
Se2 0.00500 0.04311 0.02920
Se3 0.00005 0.00184 -0.00234
Se4 0.00042 0.00937 -0.00126
Se5 0.00003 -0.00104 -0.00043
Se6 0.00246 0.04346 0.01371
Se7 -0.00030 -0.00092 0.00149
Se8 0.00220 0.00197 -0.01930
Se9 0.00009 -0.00012 -0.00066
Se10 -0.00095 0.01250 0.00662
Se11 -0.00080 0.00425 -0.00557
Se12 0.00033 0.00189 0.00213

Fe1 moved by 0.00003 -0.01500 0.00004
F1 -0.00095 -0.00202 0.00878
Si1 0.00024 0.00263 -0.00448
Si2 0.00265 0.02294 -0.01429
Si3 0.00006 -0.00053 0.00128
Si4 -0.00008 -0.00364 0.00112
Fe1 0.00430 0.07615 0.04589
Fe2 0.00000 -0.00451 0.00867
Fe3 -0.00023 -0.00233 0.01041
Se1 -0.00037 -0.00324 -0.00144
Se2 -0.00480 -0.04446 -0.02249
Se3 -0.00001 0.00170 -0.00227
Se4 -0.00078 -0.01276 0.00407
Se5 0.00028 -0.00109 -0.00015
Se6 -0.00255 -0.04201 -0.01113
Se7 -0.00031 -0.00091 0.00154
Se8 0.00188 0.00428 -0.01889
Se9 0.00008 -0.00045 -0.00027
Se10 0.00091 0.00428 -0.00268
Se11 -0.00064 0.00407 -0.00568
Se12 0.00034 0.00190 0.00201

Fe1 moved by 0.00232 0.00001 0.01482
F1 -0.00030 -0.00188 0.00278
Si1 -0.00025 -0.00063 0.00164
Si2 0.00160 0.01559 0.00981
Si3 0.00005 -0.00018 0.00148
Si4 -0.00017 -0.00368 0.00156
Fe1 -0.02107 -0.04789 -0.07399
Fe2 -0.00024 -0.00421 0.00904
Fe3 -0.00054 -0.00661 0.01754
Se1 -0.00030 -0.00145 -0.00240
Se2 0.01311 0.02090 0.03194
Se3 0.00001 0.00169 -0.00252
Se4 -0.00125 -0.00814 0.00575
Se5 0.00043 -0.00093 -0.00059
Se6 0.00658 0.01620 0.02563
Se7 -0.00028 -0.00084 0.00116
Se8 0.00126 0.00430 -0.01750
Se9 0.00024 0.00082 -0.00174
Se10 0.00113 0.01125 -0.00298
Se11 -0.00058 0.00387 -0.00572
Se12 0.00057 0.00183 -0.00087

Fe1 moved by -0.00232 -0.00001 -0.01482
F1 -0.00057 0.00559 0.00803
Si1 0.00072 0.00583 -0.01033
Si2 -0.00050 -0.01414 -0.01806
Si3 0.00007 -0.00082 0.00111
Si4 0.00004 -0.00373 0.00089
Fe1 0.01947 0.04810 0.07111
Fe2 0.00035 -0.00486 0.00916
Fe3 -0.00145 -0.01118 0.00388
Se1 -0.00046 -0.00537 -0.00034
Se2 -0.01183 -0.02222 -0.02608
Se3 0.00003 0.00186 -0.00208
Se4 0.00088 0.00497 -0.00351
Se5 -0.00012 -0.00121 0.00002
Se6 -0.00711 -0.01442 -0.02223
Se7 -0.00033 -0.00099 0.00188
Se8 0.00281 0.00192 -0.02059
Se9 -0.00007 -0.00140 0.00084
Se10 -0.00115 0.00566 0.00684
Se11 -0.00086 0.00445 -0.00553
Se12 0.00009 0.00197 0.00501

Fe2 moved by 0.01495 -0.00006 0.00117
F1 -0.00044 0.00189 0.00558
Si1 0.00025 0.00268 -0.00452
Si2 0.00059 0.00073 -0.00426
Si3 0.00009 -0.00056 0.00133
Si4 -0.00056 -0.00369 0.00082
Fe1 -0.00048 0.00047 -0.00210
Fe2 -0.07977 -0.00881 0.00135
Fe3 -0.00294 -0.00951 0.01172
Se1 -0.00040 -0.00345 -0.00139
Se2 0.00035 -0.00107 0.00290
Se3 0.00135 0.00139 -0.00254
Se4 -0.00018 -0.00179 0.00156
Se5 0.02876 -0.00010 0.00367
Se6 -0.00001 0.00133 0.00193
Se7 -0.00038 -0.00087 0.00150
Se8 0.00779 0.00369 -0.02162
Se9 0.00008 -0.00031 -0.00042
Se10 -0.00046 0.00912 0.00268
Se11 0.04604 0.00694 -0.00031
Se12 0.00030 0.00192 0.00214

Fe2 moved by -0.01495 0.00006 -0.00117
F1 -0.00042 0.00182 0.00523
Si1 0.00021 0.00250 -0.00414
Si2 0.00059 0.00063 -0.00378
Si3 0.00003 -0.00037 0.00115
Si4 0.00053 -0.00379 0.00168
Fe1 -0.00030 0.00028 -0.00152
Fe2 0.08037 -0.00022 0.01615
Fe3 0.00080 -0.00833 0.00959
Se1 -0.00036 -0.00336 -0.00130
Se2 -0.00030 -0.00114 0.00265
Se3 -0.00119 0.00233 -0.00214
Se4 -0.00024 -0.00167 0.00141
Se5 -0.02894 -0.00430 -0.00535
Se6 -0.00001 0.00134 0.00171
Se7 -0.00023 -0.00098 0.00155
Se8 -0.00352 0.00264 -0.01670
Se9 0.00009 -0.00025 -0.00050
Se10 0.00030 0.00778 0.00146
Se11 -0.04778 0.00326 -0.00916
Se12 0.00037 0.00183 0.00201

Fe2 moved by -0.00003 0.01500 -0.00004
F1 -0.00042 0.00182 0.00523
Si1 0.00023 0.00197 -0.00434
Si2 0.00058 0.00069 -0.00376
Si3 0.00015 -0.00101 0.00034
Si4 -0.00071 0.02705 -0.00337
Fe1 -0.00038 0.00033 -0.00146
Fe2 -0.00243 -0.08530 -0.01426
Fe3 -0.00061 -0.00820 0.00723
Se1 -0.00037 -0.00295 -0.00156
Se2 -0.00012 -0.00099 0.00308
Se3 -0.00146 -0.00395 -0.00137
Se4 -0.00022 -0.00171 0.00142
Se5 0.00445 0.02791 0.01715
Se6 -0.00003 0.00120 0.00172
Se7 -0.00047 -0.00019 0.00271
Se8 0.00097 0.01791 -0.02772
Se9 0.00007 -0.00015 -0.00033
Se10 0.00094 0.00525 0.00148
Se11 -0.00051 0.01858 0.01566
Se12 0.00033 0.00177 0.00214

Fe2 moved by 0.00003 -0.01500 0.00004
F1 -0.00044 0.00189 0.00553
Si1 0.00023 0.00322 -0.00429
Si2 0.00060 0.00065 -0.00420
Si3 -0.00004 -0.00001 0.00234
Si4 0.00058 -0.03474 0.00600
Fe1 -0.00040 0.00040 -0.00211
Fe2 0.00274 0.07774 0.03265
Fe3 -0.00146 -0.00956 0.01379
Se1 -0.00038 -0.00386 -0.00123
Se2 0.00016 -0.00121 0.00245
Se3 0.00149 0.00748 -0.00311
Se4 -0.00021 -0.00174 0.00153
Se5 -0.00429 -0.03175 -0.01876
Se6 0.00001 0.00147 0.00189
Se7 -0.00014 -0.00163 0.00031
Se8 0.00303 -0.01145 -0.01045
Se9 0.00010 -0.00041 -0.00062
Se10 -0.00100 0.01142 0.00240
Se11 -0.00092 -0.00993 -0.02608
Se12 0.00034 0.00204 0.00196

Fe2 moved by 0.00232 0.00001 0.01482
F1 -0.00040 0.00175 0.00503
Si1 0.00022 0.00298 -0.00417
Si2 0.00054 0.00061 -0.00340
Si3 -0.00018 -0.00154 0.00423
Si4 0.00133 -0.00480 -0.02112
Fe1 -0.00039 0.00080 -0.00188
Fe2 -0.01466 -0.02916 -0.05810
Fe3 -0.00192 -0.00889 0.01629
Se1 -0.00028 -0.00362 -0.00255
Se2 0.00025 -0.00114 0.00178
Se3 0.00007 0.00261 0.00530
Se4 -0.00018 -0.00163 0.00131
Se5 0.00461 0.00918 0.02427
Se6 0.00003 0.00151 0.00164
Se7 -0.00023 -0.00088 0.00060
Se8 0.00350 -0.00970 -0.01145
Se9 0.00011 -0.00028 -0.00073
Se10 -0.00180 0.01177 0.00910
Se11 0.00902 0.02764 0.03236
Se12 0.00038 0.00281 0.00150

Fe2 moved by -0.00232 -0.00001 -0.01482
F1 -0.00045 0.00196 0.00571
Si1 0.00024 0.00220 -0.00444
Si2 0.00064 0.00074 -0.00455
Si3 0.00028 0.00053 -0.00159
Si4 -0.00126 -0.00225 0.02329
Fe1 -0.00039 -0.00007 -0.00167
Fe2 0.01458 0.01848 0.07648
Fe3 -0.00016 -0.00872 0.00454
Se1 -0.00047 -0.00319 -0.00022
Se2 -0.00021 -0.00109 0.00371
Se3 0.00007 0.00070 -0.00956
Se4 -0.00025 -0.00181 0.00163
Se5 -0.00526 -0.01180 -0.02471
Se6 -0.00005 0.00115 0.00196
Se7 -0.00037 -0.00093 0.00243
Se8 0.00073 0.01669 -0.02723
Se9 0.00006 -0.00027 -0.00021
Se10 0.00174 0.00487 -0.00540
Se11 -0.00978 -0.01816 -0.04276
Se12 0.00029 0.00099 0.00260

Fe3 moved by 0.01495 -0.00006 0.00117
F1 -0.00039 0.00187 0.00545
Si1 0.00023 0.00262 -0.00438
Si2 0.00045 0.00076 -0.00407
Si3 0.00006 -0.00051 0.00130
Si4 -0.00011 -0.00364 0.00112
Fe1 0.00223 -0.00041 -0.00129
Fe2 -0.00172 -0.00437 0.00895
Fe3 -0.10664 -0.00831 -0.00149
Se1 -0.00038 -0.00342 -0.00137
Se2 0.00165 -0.00038 0.00330
Se3 0.00015 0.00172 -0.00228
Se4 0.00000 -0.00171 0.00151
Se5 0.00097 -0.00098 -0.00015
Se6 -0.00066 0.00125 0.00179
Se7 -0.00030 -0.00091 0.00152
Se8 0.05930 0.00231 -0.01163
Se9 0.00009 -0.00029 -0.00045
Se10 0.04584 0.00844 0.00570
Se11 -0.00109 0.00406 -0.00562
Se12 0.00033 0.00190 0.00208

Fe3 moved by -0.01495 0.00006 -0.00117
F1 -0.00046 0.00185 0.00532
Si1 0.00023 0.00257 -0.00427
Si2 0.00073 0.00057 -0.00391
Si3 0.00006 -0.00048 0.00129
Si4 -0.00003 -0.00380 0.00131
Fe1 -0.00298 0.00114 -0.00245
Fe2 0.00182 -0.00469 0.00924
Fe3 0.10484 -0.00586 0.01895
Se1 -0.00038 -0.00339 -0.00138
Se2 -0.00168 -0.00236 0.00279
Se3 -0.00011 0.00182 -0.00232
Se4 -0.00042 -0.00174 0.00146
Se5 -0.00064 -0.00115 -0.00044
Se6 0.00065 0.00143 0.00183
Se7 -0.00031 -0.00092 0.00151
Se8 -0.05546 0.00345 -0.02343
Se9 0.00008 -0.00027 -0.00048
Se10 -0.04593 0.00571 -0.00146
Se11 -0.00034 0.00424 -0.00562
Se12 0.00034 0.00189 0.00204

Fe3 moved by -0.00003 0.01500 -0.00004
F1 -0.00056 0.00278 0.00735
Si1 0.00042 0.00382 -0.00668
Si2 0.00088 0.00011 -0.00783
Si3 0.00004 -0.00086 0.00163
Si4 -0.00025 -0.00327 0.00034
Fe1 -0.00116 -0.00596 0.00093
Fe2 -0.00077 -0.00341 0.00834
Fe3 -0.00595 -0.09633 0.05669
Se1 -0.00040 -0.00414 -0.00117
Se2 0.00510 0.05746 -0.05140
Se3 -0.00008 0.00180 -0.00172
Se4 -0.00038 -0.00184 0.00307
Se5 0.00093 -0.00062 -0.00045
Se6 -0.00018 0.00137 0.00279
Se7 -0.00033 -0.00093 0.00169
Se8 0.00159 -0.00854 -0.01990
Se9 0.00004 -0.00066 0.00005
Se10 0.00114 0.05336 0.00719
Se11 -0.00030 0.00379 -0.00400
Se12 0.00025 0.00208 0.00309

Fe3 moved by 0.00003 -0.01500 0.00004
F1 -0.00029 0.00089 0.00339
Si1 0.00004 0.00134 -0.00194
Si2 0.00032 0.00148 -0.00036
Si3 0.00007 -0.00021 0.00111
Si4 0.00001 -0.00360 0.00160
Fe1 0.00045 0.00710 -0.00400
Fe2 0.00049 -0.00491 0.00862
Fe3 0.00433 0.08754 -0.04092
Se1 -0.00036 -0.00265 -0.00165
Se2 -0.00489 -0.05861 0.05406
Se3 0.00004 0.00161 -0.00257
Se4 -0.00004 -0.00166 -0.00014
Se5 -0.00015 -0.00194 0.00016
Se6 0.00011 0.00065 0.00078
Se7 -0.00029 -0.00090 0.00139
Se8 0.00177 0.01279 -0.01092
Se9 0.00013 0.00011 -0.00100
Se10 -0.00130 -0.04501 -0.00221
Se11 -0.00087 0.00419 -0.00639
Se12 0.00042 0.00176 0.00100

Fe3 moved by 0.00232 0.00001 0.01482
F1 -0.00018 0.00105 0.00238
Si1 -0.00002 0.00098 -0.00118
Si2 0.00008 -0.00021 0.00150
Si3 0.00004 -0.00031 0.00141
Si4 0.00011 -0.00400 0.00286
Fe1 -0.00072 0.00058 0.00517
Fe2 0.00023 -0.00734 0.01425
Fe3 -0.02003 0.04107 -0.09523
Se1 -0.00033 -0.00245 -0.00189
Se2 -0.00248 -0.04804 0.05259
Se3 0.00022 0.00210 -0.00295
Se4 0.00011 -0.00045 -0.00066
Se5 -0.00057 0.00043 -0.00100
Se6 -0.00017 0.00289 0.00149
Se7 -0.00026 -0.00087 0.00124
Se8 0.01412 0.00656 0.03005
Se9 0.00015 0.00027 -0.00123
Se10 0.01053 0.00113 -0.00181
Se11 -0.00127 0.00476 -0.00759
Se12 0.00045 0.00185 0.00060

Fe3 moved by -0.00232 -0.00001 -0.01482
F1 -0.00067 0.00260 0.00826
Si1 0.00047 0.00414 -0.00734
Si2 0.00111 0.00171 -0.00943
Si3 0.00006 -0.00077 0.00136
Si4 -0.00032 -0.00289 -0.00099
Fe1 -0.00005 0.00058 -0.00871
Fe2 -0.00047 -0.00089 0.00257
Fe3 0.01696 -0.05317 0.10668
Se1 -0.00042 -0.00432 -0.00095
Se2 0.00278 0.04736 -0.04837
Se3 -0.00023 0.00134 -0.00134
Se4 -0.00053 -0.00303 0.00357
Se5 0.00129 -0.00305 0.00066
Se6 0.00012 -0.00078 0.00200
Se7 -0.00036 -0.00095 0.00182
Se8 -0.00951 -0.00261 -0.05767
Se9 0.00002 -0.00080 0.00026
Se10 -0.01057 0.01031 0.00688
Se11 0.00009 0.00324 -0.00270
Se12 0.00022 0.00200 0.00344

Se1 moved by 0.01495 -0.00006 0.00117
F1 -0.00049 0.00185 0.00543
Si1 0.00865 0.00287 -0.00369
Si2 0.00059 0.00071 -0.00402
Si3 0.00901 -0.00035 0.00245
Si4 0.00000 -0.00370 0.00126
Fe1 -0.00038 0.00037 -0.00182
Fe2 0.00003 -0.00456 0.00912
Fe3 -0.00105 -0.00895 0.01062
Se1 -0.01558 -0.00384 -0.00303
Se2 0.00002 -0.00110 0.00279
Se3 -0.00008 0.00177 -0.00233
Se4 -0.00006 -0.00174 0.00151
Se5 0.00011 -0.00107 -0.00031
Se6 0.00001 0.00133 0.00183
Se7 0.00164 -0.00092 0.00161
Se8 0.00205 0.00310 -0.01911
Se9 0.00262 -0.00025 -0.00024
Se10 -0.00003 0.00846 0.00199
Se11 -0.00036 0.00415 -0.00561
Se12 -0.00670 0.00189 0.00154

Se1 moved by -0.01495 0.00006 -0.00117
F1 -0.00037 0.00187 0.00542
Si1 -0.00818 0.00322 -0.00492
Si2 0.00060 0.00066 -0.00406
Si3 -0.00895 -0.00021 0.00097
Si4 -0.00014 -0.00371 0.00122
Fe1 -0.00040 0.00036 -0.00181
Fe2 0.00008 -0.00453 0.00911
Fe3 -0.00105 -0.00895 0.01062
Se1 0.01488 -0.00438 -0.00060
Se2 0.00002 -0.00110 0.00278
Se3 0.00012 0.00177 -0.00230
Se4 -0.00037 -0.00173 0.00147
Se5 0.00020 -0.00106 -0.00029
Se6 -0.00003 0.00134 0.00182
Se7 -0.00224 -0.00089 0.00134
Se8 0.00202 0.00309 -0.01908
Se9 -0.00245 -0.00036 -0.00067
Se10 -0.00003 0.00846 0.00198
Se11 -0.00108 0.00416 -0.00566
Se12 0.00736 0.00200 0.00264

Se1 moved by -0.00003 0.01500 -0.00004
F1 -0.00034 0.00241 0.00429
Si1 0.00143 0.14573 -0.01582
Si2 0.00036 -0.00188 -0.00123
Si3 -0.00315 0.04043 0.04263
Si4 -0.00003 -0.00479 0.00044
Fe1 -0.00040 0.00020 0.00022
Fe2 0.00003 -0.00408 0.00887
Fe3 -0.00115 -0.00972 0.01162
Se1 0.00199 -0.21802 -0.03797
Se2 0.00001 -0.00077 0.00150
Se3 -0.00001 0.00221 -0.00200
Se4 -0.00009 -0.00033 -0.00007
Se5 0.00017 -0.00108 0.00033
Se6 0.00009 0.00199 0.00037
Se7 0.00029 -0.00648 -0.00613
Se8 0.00197 0.00349 -0.01899
Se9 0.00039 0.01401 -0.00279
Se10 0.00008 0.00860 0.00130
Se11 -0.00069 0.00446 -0.00574
Se12 -0.00096 0.02362 0.01917

Se1 moved by 0.00003 -0.01500 0.00004
F1 -0.00051 0.00130 0.00647
Si1 -0.00111 -0.15139 0.00853
Si2 0.00081 0.00316 -0.00667
Si3 0.00333 -0.04133 -0.04097
Si4 -0.00009 -0.00267 0.00190
Fe1 -0.00038 0.00053 -0.00375
Fe2 0.00008 -0.00499 0.00929
Fe3 -0.00096 -0.00822 0.00967
Se1 -0.00265 0.22229 0.03468
Se2 0.00003 -0.00142 0.00401
Se3 0.00005 0.00134 -0.00256
Se4 -0.00033 -0.00309 0.00300
Se5 0.00013 -0.00110 -0.00084
Se6 -0.00010 0.00070 0.00320
Se7 -0.00092 0.00470 0.00941
Se8 0.00210 0.00273 -0.01918
Se9 -0.00023 -0.01453 0.00206
Se10 -0.00012 0.00831 0.00264
Se11 -0.00076 0.00392 -0.00545
Se12 0.00166 -0.02022 -0.01543

Se1 moved by 0.00232 0.00001 0.01482
F1 -0.00057 0.00130 0.00788
Si1 0.00013 -0.00399 0.02131
Si2 0.00070 0.00190 -0.00533
Si3 -0.00721 0.03502 0.12483
Si4 0.00018 -0.00382 -0.00104
Fe1 -0.00039 0.00043 -0.00279
Fe2 0.00010 -0.00471 0.00794
Fe3 -0.00101 -0.00873 0.01017
Se1 0.00869 -0.03801 -0.16747
Se2 0.00003 -0.00125 0.00341
Se3 -0.00009 0.00154 -0.00140
Se4 -0.00022 -0.00232 0.00203
Se5 -0.00003 -0.00207 0.00118
Se6 -0.00005 0.00104 0.00253
Se7 -0.00084 0.00319 0.01439
Se8 0.00206 0.00312 -0.01887
Se9 0.00068 -0.01401 -0.00115
Se10 -0.00008 0.00825 0.00234
Se11 -0.00074 0.00538 -0.00361
Se12 -0.00134 0.01774 0.00367

Se1 moved by -0.00232 -0.00001 -0.01482
F1 -0.00028 0.00238 0.00294
Si1 0.00035 0.00951 -0.03037
Si2 0.00047 -0.00057 -0.00252
Si3 0.00827 -0.03946 -0.13061
Si4 -0.00030 -0.00361 0.00346
Fe1 -0.00039 0.00030 -0.00076
Fe2 0.00002 -0.00438 0.01026
Fe3 -0.00109 -0.00921 0.01112
Se1 -0.01052 0.03428 0.17359
Se2 0.00002 -0.00094 0.00211
Se3 0.00012 0.00202 -0.00318
Se4 -0.00020 -0.00111 0.00090
Se5 0.00034 -0.00008 -0.00174
Se6 0.00004 0.00165 0.00104
Se7 0.00027 -0.00497 -0.01170
Se8 0.00201 0.00309 -0.01931
Se9 -0.00049 0.01342 0.00024
Se10 0.00003 0.00866 0.00161
Se11 -0.00070 0.00295 -0.00762
Se12 0.00206 -0.01392 0.00054

Se2 moved by 0.01495 -0.00006 0.00117
F1 -0.00011 0.00193 0.00581
Si1 0.00024 0.00278 -0.00468
Si2 -0.00031 0.00135 -0.00454
Si3 0.00006 -0.00051 0.00127
Si4 0.00001 -0.00371 0.00122
Fe1 0.05224 0.00580 0.00354
Fe2 0.00039 -0.00465 0.00920
Fe3 0.00058 -0.00807 0.01167
Se1 -0.00038 -0.00351 -0.00131
Se2 -0.05342 -0.00661 -0.00397
Se3 0.00001 0.00179 -0.00230
Se4 0.00172 -0.00236 0.00177
Se5 0.00019 -0.00113 -0.00031
Se6 -0.00432 0.00046 0.00152
Se7 -0.00030 -0.00092 0.00154
Se8 0.00425 0.00304 -0.01873
Se9 0.00013 -0.00034 -0.00039
Se10 -0.00057 0.00858 0.00214
Se11 -0.00073 0.00421 -0.00566
Se12 0.00033 0.00190 0.00223

Se2 moved by -0.01495 0.00006 -0.00117
F1 -0.00075 0.00178 0.00498
Si1 0.00022 0.00241 -0.00396
Si2 0.00149 0.00003 -0.00330
Si3 0.00006 -0.00047 0.00130
Si4 -0.00014 -0.00371 0.00123
Fe1 -0.05328 -0.00790 -0.00948
Fe2 -0.00027 -0.00443 0.00900
Fe3 -0.00259 -0.00942 0.00917
Se1 -0.00038 -0.00330 -0.00143
Se2 0.05372 0.00696 0.01211
Se3 0.00003 0.00176 -0.00231
Se4 -0.00217 -0.00117 0.00116
Se5 0.00012 -0.00100 -0.00027
Se6 0.00425 0.00221 0.00209
Se7 -0.00031 -0.00091 0.00150
Se8 -0.00016 0.00327 -0.01933
Se9 0.00004 -0.00022 -0.00054
Se10 0.00050 0.00814 0.00178
Se11 -0.00072 0.00411 -0.00560
Se12 0.00034 0.00189 0.00190

Se2 moved by -0.00003 0.01500 -0.00004
F1 -0.00046 0.00071 0.00475
Si1 0.00016 0.00212 -0.00336
Si2 0.00064 0.00406 -0.00140
Si3 0.00006 -0.00042 0.00132
Si4 -0.00005 -0.00382 0.00127
Fe1 0.00323 0.04365 0.01875
Fe2 0.00010 -0.00444 0.00909
Fe3 0.00388 0.04828 -0.03737
Se1 -0.00037 -0.00309 -0.00153
Se2 -0.00873 -0.12072 0.02584
Se3 0.00003 0.00175 -0.00245
Se4 -0.00062 -0.00223 0.00057
Se5 0.00016 -0.00043 -0.00044
Se6 -0.00029 0.00969 0.00839
Se7 -0.00030 -0.00091 0.00146
Se8 0.00187 0.00855 -0.01518
Se9 0.00010 -0.00017 -0.00062
Se10 0.00097 0.01135 -0.00501
Se11 -0.00074 0.00420 -0.00567
Se12 0.00037 0.00186 0.00160

Se2 moved by 0.00003 -0.01500 0.00004
F1 -0.00040 0.00303 0.00605
Si1 0.00031 0.00309 -0.00534
Si2 0.00056 -0.00276 -0.00671
Si3 0.00006 -0.00057 0.00126
Si4 -0.00008 -0.00360 0.00118
Fe1 -0.00423 -0.04388 -0.02348
Fe2 0.00002 -0.00466 0.00914
Fe3 -0.00623 -0.06800 0.06130
Se1 -0.00039 -0.00374 -0.00121
Se2 0.00924 0.12134 -0.02162
Se3 0.00001 0.00180 -0.00216
Se4 0.00018 -0.00121 0.00250
Se5 0.00014 -0.00170 -0.00014
Se6 0.00025 -0.00707 -0.00500
Se7 -0.00031 -0.00092 0.00158
Se8 0.00222 -0.00219 -0.02298
Se9 0.00007 -0.00040 -0.00030
Se10 -0.00102 0.00540 0.00897
Se11 -0.00071 0.00413 -0.00560
Se12 0.00029 0.00193 0.00255

Se2 moved by 0.00232 0.00001 0.01482
F1 -0.00056 0.00397 0.00806
Si1 0.00053 0.00453 -0.00813
Si2 0.00030 -0.00448 -0.00417
Si3 0.00007 -0.00071 0.00112
Si4 0.00001 -0.00393 0.00088
Fe1 0.01254 0.02634 0.02692
Fe2 0.00031 -0.00425 0.00813
Fe3 -0.00483 -0.06117 0.06178
Se1 -0.00043 -0.00463 -0.00072
Se2 -0.00785 0.02230 -0.09556
Se3 0.00001 0.00182 -0.00217
Se4 -0.00026 -0.00043 0.00966
Se5 0.00009 -0.00148 -0.00023
Se6 -0.00139 0.00844 0.00436
Se7 -0.00032 -0.00096 0.00175
Se8 0.00260 -0.00054 -0.01730
Se9 0.00003 -0.00089 0.00040
Se10 -0.00028 0.00980 0.00684
Se11 -0.00076 0.00431 -0.00547
Se12 0.00019 0.00196 0.00388

Se2 moved by -0.00232 -0.00001 -0.01482
F1 -0.00030 -0.00029 0.00265
Si1 -0.00007 0.00061 -0.00045
Si2 0.00090 0.00582 -0.00370
Si3 0.00004 -0.00027 0.00147
Si4 -0.00014 -0.00349 0.00157
Fe1 -0.01443 -0.02650 -0.03078
Fe2 -0.00019 -0.00482 0.01007
Fe3 0.00243 0.04100 -0.03938
Se1 -0.00033 -0.00216 -0.00204
Se2 0.00930 -0.02110 0.10028
Se3 0.00003 0.00172 -0.00243
Se4 -0.00021 -0.00302 -0.00689
Se5 0.00021 -0.00065 -0.00035
Se6 0.00137 -0.00584 -0.00081
Se7 -0.00029 -0.00087 0.00128
Se8 0.00149 0.00668 -0.02071
Se9 0.00014 0.00034 -0.00134
Se10 0.00024 0.00702 -0.00284
Se11 -0.00068 0.00401 -0.00578
Se12 0.00048 0.00183 0.00022

Se3 moved by 0.01495 -0.00006 0.00117
F1 -0.00043 0.00186 0.00543
Si1 0.00042 0.00260 -0.00433
Si2 0.00059 0.00069 -0.00405
Si3 0.00037 -0.00052 0.00132
Si4 0.10619 -0.00589 0.00684
Fe1 -0.00037 0.00039 -0.00183
Fe2 0.00128 -0.00594 0.00948
Fe3 -0.00093 -0.00900 0.01080
Se1 -0.00048 -0.00341 -0.00137
Se2 0.00001 -0.00110 0.00278
Se3 -0.12190 0.00421 -0.00928
Se4 -0.00021 -0.00174 0.00150
Se5 0.00652 -0.00104 -0.00005
Se6 -0.00001 0.00133 0.00183
Se7 -0.00183 -0.00099 0.00131
Se8 0.00146 0.00361 -0.01951
Se9 0.00016 -0.00028 -0.00045
Se10 0.00011 0.00848 0.00226
Se11 0.00895 0.00484 -0.00474
Se12 0.00009 0.00190 0.00207

Se3 moved by -0.01495 0.00006 -0.00117
F1 -0.00042 0.00185 0.00537
Si1 0.00004 0.00256 -0.00432
Si2 0.00058 0.00066 -0.00396
Si3 -0.00025 -0.00044 0.00117
Si4 -0.10592 -0.00504 -0.00971
Fe1 -0.00041 0.00034 -0.00177
Fe2 -0.00114 -0.00318 0.00870
Fe3 -0.00118 -0.00896 0.01052
Se1 -0.00028 -0.00339 -0.00134
Se2 0.00003 -0.00110 0.00278
Se3 0.12153 0.00298 0.01011
Se4 -0.00021 -0.00172 0.00147
Se5 -0.00621 -0.00129 -0.00061
Se6 -0.00001 0.00134 0.00179
Se7 0.00122 -0.00084 0.00171
Se8 0.00261 0.00260 -0.01873
Se9 0.00001 -0.00027 -0.00047
Se10 -0.00016 0.00847 0.00170
Se11 -0.01042 0.00357 -0.00648
Se12 0.00058 0.00188 0.00207

Se3 moved by -0.00003 0.01500 -0.00004
F1 -0.00043 0.00186 0.00541
Si1 0.00024 0.00212 -0.00449
Si2 0.00059 0.00073 -0.00404
Si3 0.00004 -0.00063 0.00159
Si4 -0.00495 0.04949 0.06090
Fe1 -0.00040 0.00044 -0.00188
Fe2 -0.00051 -0.01021 0.01007
Fe3 -0.00113 -0.00882 0.01098
Se1 -0.00036 -0.00297 -0.00163
Se2 0.00004 -0.00113 0.00283
Se3 0.00533 -0.08347 -0.06323
Se4 -0.00021 -0.00176 0.00151
Se5 0.00032 -0.00414 -0.00873
Se6 -0.00001 0.00132 0.00185
Se7 -0.00030 0.00411 0.00143
Se8 0.00250 0.00388 -0.02044
Se9 0.00007 -0.00020 -0.00024
Se10 -0.00024 0.00871 0.00260
Se11 -0.00096 0.03847 0.00372
Se12 0.00036 0.00222 0.00179

Se3 moved by 0.00003 -0.01500 0.00004
F1 -0.00043 0.00186 0.00537
Si1 0.00022 0.00306 -0.00416
Si2 0.00059 0.00061 -0.00395
Si3 0.00008 -0.00040 0.00102
Si4 0.00494 -0.05604 -0.05947
Fe1 -0.00038 0.00030 -0.00171
Fe2 0.00064 0.00122 0.00799
Fe3 -0.00098 -0.00908 0.01025
Se1 -0.00040 -0.00384 -0.00114
Se2 0.00001 -0.00107 0.00273
Se3 -0.00541 0.08622 0.05974
Se4 -0.00021 -0.00169 0.00145
Se5 -0.00005 0.00197 0.00826
Se6 -0.00001 0.00135 0.00177
Se7 -0.00032 -0.00589 0.00174
Se8 0.00158 0.00232 -0.01769
Se9 0.00010 -0.00036 -0.00069
Se10 0.00018 0.00818 0.00136
Se11 -0.00047 -0.03030 -0.01518
Se12 0.00031 0.00159 0.00232

Se3 moved by 0.00232 0.00001 0.01482
F1 -0.00045 0.00192 0.00569
Si1 0.00028 0.00210 -0.00432
Si2 0.00063 0.00080 -0.00449
Si3 0.00035 0.00066 -0.00129
Si4 0.01498 0.06132 0.11135
Fe1 -0.00037 0.00034 -0.00203
Fe2 -0.00052 -0.00375 0.01643
Fe3 -0.00095 -0.00858 0.00987
Se1 -0.00048 -0.00313 -0.00048
Se2 0.00002 -0.00124 0.00291
Se3 -0.01658 -0.05769 -0.14222
Se4 -0.00022 -0.00184 0.00162
Se5 0.00039 -0.00116 0.01998
Se6 -0.00002 0.00125 0.00199
Se7 -0.00099 0.00036 0.00521
Se8 0.00177 0.00223 -0.01743
Se9 0.00008 -0.00029 -0.00020
Se10 0.00022 0.00757 0.00156
Se11 0.00166 -0.00091 -0.00702
Se12 0.00022 0.00004 0.00286

Se3 moved by -0.00232 -0.00001 -0.01482
F1 -0.00041 0.00179 0.00510
Si1 0.00019 0.00308 -0.00432
Si2 0.00055 0.00055 -0.00352
Si3 -0.00022 -0.00162 0.00383
Si4 -0.01734 -0.07104 -0.11014
Fe1 -0.00041 0.00039 -0.00158
Fe2 0.00066 -0.00506 0.00139
Fe3 -0.00115 -0.00933 0.01137
Se1 -0.00028 -0.00368 -0.00225
Se2 0.00003 -0.00096 0.00265
Se3 0.01895 0.06311 0.13933
Se4 -0.00020 -0.00162 0.00135
Se5 -0.00017 -0.00093 -0.02095
Se6 0.00001 0.00143 0.00163
Se7 0.00035 -0.00217 -0.00209
Se8 0.00231 0.00397 -0.02071
Se9 0.00009 -0.00027 -0.00073
Se10 -0.00027 0.00933 0.00241
Se11 -0.00313 0.00934 -0.00404
Se12 0.00045 0.00371 0.00129

Se4 moved by 0.01495 -0.00006 0.00117
F1 0.01199 0.00173 0.00649
Si1 -0.00050 0.00258 -0.00438
Si2 0.11085 -0.00341 0.00421
Si3 0.00009 -0.00050 0.00129
Si4 -0.00006 -0.00372 0.00123
Fe1 0.00215 0.00075 -0.00295
Fe2 0.00009 -0.00455 0.00913
Fe3 -0.00085 -0.00902 0.01078
Se1 -0.00022 -0.00340 -0.00136
Se2 0.00197 -0.00155 0.00312
Se3 0.00002 0.00178 -0.00231
Se4 -0.13804 0.00239 -0.00865
Se5 0.00014 -0.00108 -0.00029
Se6 0.00738 0.00149 0.00284
Se7 -0.00024 -0.00091 0.00152
Se8 0.00206 0.00303 -0.01910
Se9 0.00350 -0.00029 -0.00021
Se10 -0.00023 0.00862 0.00220
Se11 -0.00072 0.00417 -0.00563
Se12 0.00063 0.00189 0.00208

Se4 moved by -0.01495 0.00006 -0.00117
F1 -0.01285 0.00179 0.00431
Si1 0.00096 0.00258 -0.00424
Si2 -0.10966 -0.00211 -0.01265
Si3 0.00003 -0.00049 0.00129
Si4 -0.00007 -0.00371 0.00122
Fe1 -0.00290 0.00004 -0.00078
Fe2 0.00002 -0.00453 0.00910
Fe3 -0.00126 -0.00893 0.01054
Se1 -0.00054 -0.00339 -0.00139
Se2 -0.00193 -0.00062 0.00248
Se3 0.00002 0.00177 -0.00231
Se4 0.13754 0.00110 0.01240
Se5 0.00016 -0.00106 -0.00029
Se6 -0.00737 0.00119 0.00061
Se7 -0.00037 -0.00091 0.00151
Se8 0.00202 0.00317 -0.01910
Se9 -0.00332 -0.00023 -0.00082
Se10 0.00018 0.00831 0.00175
Se11 -0.00072 0.00415 -0.00563
Se12 0.00004 0.00189 0.00201

Se4 moved by -0.00003 0.01500 -0.00004
F1 -0.00120 0.00574 0.01299
Si1 0.00009 0.00081 -0.00243
Si2 -0.00088 0.16634 0.00617
Si3 0.00007 -0.00066 0.00120
Si4 -0.00010 -0.00368 0.00143
Fe1 0.00125 0.01143 -0.00858
Fe2 -0.00001 -0.00453 0.00921
Fe3 -0.00114 -0.00905 0.01196
Se1 -0.00033 -0.00202 -0.00200
Se2 -0.00068 -0.00162 0.00414
Se3 0.00002 0.00174 -0.00241
Se4 0.00013 -0.19326 -0.00040
Se5 0.00023 -0.00099 -0.00046
Se6 0.00077 0.01204 -0.00705
Se7 -0.00030 -0.00080 0.00144
Se8 0.00195 0.00354 -0.01909
Se9 0.00014 0.00054 -0.00153
Se10 0.00020 0.00837 0.00103
Se11 -0.00068 0.00403 -0.00574
Se12 0.00048 0.00203 0.00013

Se4 moved by 0.00003 -0.01500 0.00004
F1 0.00036 -0.00203 -0.00236
Si1 0.00038 0.00432 -0.00621
Si2 0.00219 -0.16833 -0.01477
Si3 0.00005 -0.00034 0.00137
Si4 -0.00003 -0.00375 0.00102
Fe1 -0.00207 -0.01068 0.00523
Fe2 0.00012 -0.00456 0.00901
Fe3 -0.00096 -0.00887 0.00931
Se1 -0.00042 -0.00478 -0.00076
Se2 0.00074 -0.00061 0.00135
Se3 0.00002 0.00181 -0.00220
Se4 -0.00067 0.19328 0.00368
Se5 0.00007 -0.00114 -0.00012
Se6 -0.00081 -0.00949 0.01094
Se7 -0.00031 -0.00103 0.00160
Se8 0.00212 0.00266 -0.01909
Se9 0.00003 -0.00108 0.00064
Se10 -0.00025 0.00855 0.00291
Se11 -0.00076 0.00429 -0.00552
Se12 0.00019 0.00177 0.00395

Se4 moved by 0.00232 0.00001 0.01482
F1 0.00225 0.02244 0.01094
Si1 0.00028 0.00332 -0.00718
Si2 0.02382 0.00010 0.02367
Si3 0.00009 -0.00093 0.00100
Si4 -0.00001 -0.00373 0.00098
Fe1 -0.00037 -0.00237 0.00295
Fe2 0.00015 -0.00460 0.00894
Fe3 -0.00082 -0.00739 0.00850
Se1 -0.00039 -0.00490 -0.00081
Se2 -0.00001 -0.00207 0.01114
Se3 0.00002 0.00180 -0.00217
Se4 -0.02782 -0.00413 -0.05011
Se5 0.00005 -0.00119 -0.00011
Se6 0.00122 -0.01113 0.00364
Se7 -0.00031 -0.00090 0.00180
Se8 0.00212 0.00246 -0.01923
Se9 0.00050 -0.00136 0.00453
Se10 -0.00024 0.00806 0.00324
Se11 -0.00078 0.00432 -0.00550
Se12 0.00027 0.00223 0.00378

Se4 moved by -0.00232 -0.00001 -0.01482
F1 -0.00325 -0.01898 -0.00027
Si1 0.00020 0.00190 -0.00150
Si2 -0.02291 0.00225 -0.03137
Si3 0.00003 -0.00005 0.00159
Si4 -0.00012 -0.00369 0.00147
Fe1 -0.00045 0.00269 -0.00596
Fe2 -0.00004 -0.00448 0.00928
Fe3 -0.00128 -0.01052 0.01273
Se1 -0.00037 -0.00190 -0.00194
Se2 0.00007 -0.00009 -0.00543
Se3 0.00002 0.00174 -0.00244
Se4 0.02784 0.00032 0.05225
Se5 0.00026 -0.00094 -0.00047
Se6 -0.00120 0.01373 0.00002
Se7 -0.00030 -0.00093 0.00124
Se8 0.00196 0.00375 -0.01895
Se9 -0.00037 0.00081 -0.00556
Se10 0.00019 0.00885 0.00073
Se11 -0.00066 0.00400 -0.00576
Se12 0.00040 0.00156 0.00035

Se5 moved by 0.01495 -0.00006 0.00117
F1 -0.00042 0.00182 0.00519
Si1 0.00025 0.00249 -0.00414
Si2 0.00058 0.00061 -0.00372
Si3 0.00013 -0.00051 0.00134
Si4 0.01128 -0.00247 0.00140
Fe1 -0.00038 0.00025 -0.00157
Fe2 0.02933 0.00197 0.01223
Fe3 -0.00017 -0.00854 0.00964
Se1 -0.00042 -0.00335 -0.00142
Se2 0.00006 -0.00111 0.00273
Se3 0.00639 0.00141 -0.00138
Se4 -0.00021 -0.00167 0.00140
Se5 -0.04494 -0.00623 -0.00546
Se6 -0.00001 0.00134 0.00169
Se7 -0.00066 -0.00091 0.00151
Se8 0.00147 0.00205 -0.01640
Se9 0.00010 -0.00025 -0.00051
Se10 0.00143 0.00803 0.00112
Se11 -0.00408 0.00316 -0.00560
Se12 0.00028 0.00190 0.00197

Se5 moved by -0.01495 0.00006 -0.00117
F1 -0.00044 0.00190 0.00565
Si1 0.00021 0.00271 -0.00455
Si2 0.00061 0.00075 -0.00435
Si3 -0.00001 -0.00045 0.00119
Si4 -0.01123 -0.00465 0.00042
Fe1 -0.00041 0.00052 -0.00208
Fe2 -0.02871 -0.00951 0.00766
Fe3 -0.00198 -0.00947 0.01190
Se1 -0.00034 -0.00348 -0.00130
Se2 -0.00001 -0.00110 0.00284
Se3 -0.00622 0.00233 -0.00321
Se4 -0.00021 -0.00180 0.00158
Se5 0.04456 0.00131 0.00427
Se6 -0.00001 0.00133 0.00196
Se7 0.00006 -0.00093 0.00153
Se8 0.00287 0.00460 -0.02245
Se9 0.00007 -0.00032 -0.00041
Se10 -0.00165 0.00895 0.00304
Se11 0.00245 0.00545 -0.00590
Se12 0.00038 0.00187 0.00219

Se5 moved by -0.00003 0.01500 -0.00004
F1 -0.00041 0.00179 0.00511
Si1 0.00023 0.00272 -0.00436
Si2 0.00056 0.00062 -0.00357
Si3 -0.00012 -0.00195 0.00363
Si4 0.00321 0.02378 -0.03593
Fe1 -0.00033 0.00039 -0.00166
Fe2 0.00146 0.02599 0.01985
Fe3 -0.00109 -0.00826 0.01228
Se1 -0.00030 -0.00341 -0.00241
Se2 -0.00001 -0.00047 0.00236
Se3 0.00016 -0.00119 -0.00259
Se4 -0.00021 -0.00165 0.00135
Se5 -0.00655 -0.08745 0.03226
Se6 0.00000 0.00145 0.00170
Se7 -0.00029 -0.00046 0.00094
Se8 0.00156 0.01009 -0.02069
Se9 0.00009 -0.00023 -0.00062
Se10 0.00044 0.01180 0.00142
Se11 0.00125 0.02400 -0.01084
Se12 0.00036 0.00247 0.00174

Se5 moved by 0.00003 -0.01500 0.00004
F1 -0.00045 0.00193 0.00567
Si1 0.00023 0.00248 -0.00429
Si2 0.00062 0.00072 -0.00442
Si3 0.00023 0.00094 -0.00097
Si4 -0.00339 -0.03133 0.03950
Fe1 -0.00045 0.00034 -0.00192
Fe2 -0.00123 -0.03363 -0.00078
Fe3 -0.00099 -0.00959 0.00875
Se1 -0.00046 -0.00341 -0.00036
Se2 0.00005 -0.00174 0.00319
Se3 -0.00007 0.00488 -0.00219
Se4 -0.00021 -0.00180 0.00161
Se5 0.00673 0.08403 -0.03479
Se6 -0.00001 0.00122 0.00191
Se7 -0.00032 -0.00137 0.00207
Se8 0.00248 -0.00382 -0.01735
Se9 0.00008 -0.00033 -0.00032
Se10 -0.00048 0.00498 0.00241
Se11 -0.00267 -0.01583 -0.00007
Se12 0.00031 0.00135 0.00237

Se5 moved by 0.00232 0.00001 0.01482
F1 -0.00045 0.00195 0.00577
Si1 0.00026 0.00165 -0.00452
Si2 0.00064 0.00085 -0.00463
Si3 0.00042 0.00073 -0.00309
Si4 -0.00911 -0.04191 0.14258
Fe1 -0.00037 0.00021 -0.00206
Fe2 0.00746 0.01429 0.03327
Fe3 -0.00071 -0.00926 0.00967
Se1 -0.00051 -0.00282 0.00007
Se2 0.00000 -0.00124 0.00283
Se3 -0.00033 -0.00658 0.01851
Se4 -0.00023 -0.00189 0.00165
Se5 0.00336 0.03223 -0.19250
Se6 -0.00003 0.00126 0.00204
Se7 -0.00049 -0.00057 0.00287
Se8 0.00116 -0.00120 -0.01212
Se9 0.00005 -0.00020 -0.00002
Se10 0.00037 0.00770 0.00246
Se11 -0.00175 0.00404 -0.00563
Se12 0.00026 0.00079 0.00284

Se5 moved by -0.00232 -0.00001 -0.01482
F1 -0.00040 0.00177 0.00502
Si1 0.00021 0.00354 -0.00414
Si2 0.00054 0.00050 -0.00337
Si3 -0.00030 -0.00173 0.00570
Si4 0.00807 0.03049 -0.13258
Fe1 -0.00041 0.00052 -0.00154
Fe2 -0.00681 -0.02274 -0.01500
Fe3 -0.00140 -0.00867 0.01159
Se1 -0.00025 -0.00399 -0.00283
Se2 0.00004 -0.00095 0.00272
Se3 0.00042 0.01003 -0.02263
Se4 -0.00019 -0.00157 0.00131
Se5 -0.00267 -0.03091 0.18387
Se6 0.00001 0.00142 0.00159
Se7 -0.00012 -0.00125 0.00016
Se8 0.00292 0.00742 -0.02604
Se9 0.00012 -0.00036 -0.00091
Se10 -0.00044 0.00925 0.00142
Se11 0.00025 0.00424 -0.00562
Se12 0.00041 0.00301 0.00127

Se6 moved by 0.01495 -0.00006 0.00117
F1 -0.00587 0.00144 0.00583
Si1 0.00013 0.00263 -0.00443
Si2 0.01572 0.00110 -0.00099
Si3 0.00006 -0.00050 0.00128
Si4 -0.00006 -0.00371 0.00123
Fe1 0.02977 0.00463 0.00273
Fe2 0.00006 -0.00457 0.00913
Fe3 -0.00170 -0.00903 0.01055
Se1 -0.00036 -0.00343 -0.00136
Se2 -0.00423 -0.00090 0.00222
Se3 0.00002 0.00178 -0.00231
Se4 0.00722 -0.00162 0.00172
Se5 0.00014 -0.00107 -0.00029
Se6 -0.04333 -0.00313 -0.00584
Se7 -0.00030 -0.00091 0.00153
Se8 0.00191 0.00308 -0.01920
Se9 0.00044 -0.00029 -0.00039
Se10 0.00072 0.00847 0.00211
Se11 -0.00073 0.00417 -0.00564
Se12 0.00037 0.00190 0.00210

Se6 moved by -0.01495 0.00006 -0.00117
F1 0.00502 0.00219 0.00507
Si1 0.00033 0.00256 -0.00423
Si2 -0.01463 -0.00039 -0.00624
Si3 0.00006 -0.00048 0.00130
Si4 -0.00007 -0.00371 0.00122
Fe1 -0.03057 -0.00212 -0.00528
Fe2 0.00005 -0.00452 0.00909
Fe3 -0.00040 -0.00890 0.01070
Se1 -0.00040 -0.00339 -0.00138
Se2 0.00429 -0.00132 0.00331
Se3 0.00002 0.00177 -0.00230
Se4 -0.00765 -0.00174 0.00123
Se5 0.00016 -0.00107 -0.00029
Se6 0.04340 0.00473 0.00753
Se7 -0.00031 -0.00092 0.00151
Se8 0.00216 0.00311 -0.01899
Se9 -0.00027 -0.00027 -0.00053
Se10 -0.00078 0.00844 0.00188
Se11 -0.00072 0.00415 -0.00562
Se12 0.00030 0.00189 0.00203

Se6 moved by -0.00003 0.01500 -0.00004
F1 -0.00087 -0.00304 0.00990
Si1 0.00013 0.00149 -0.00299
Si2 0.00893 0.11235 -0.09381
Si3 0.00006 -0.00053 0.00123
Si4 -0.00008 -0.00371 0.00137
Fe1 0.00254 0.04373 0.01367
Fe2 0.00004 -0.00467 0.00928
Fe3 -0.00128 -0.00847 0.01243
Se1 -0.00036 -0.00276 -0.00168
Se2 -0.00138 0.00719 0.01024
Se3 0.00002 0.00176 -0.00240
Se4 0.00096 0.00909 -0.01141
Se5 0.00017 -0.00096 -0.00037
Se6 -0.01053 -0.16867 0.07823
Se7 -0.00030 -0.00086 0.00146
Se8 0.00201 0.00424 -0.01997
Se9 0.00010 0.00015 -0.00070
Se10 0.00013 0.00760 0.00023
Se11 -0.00071 0.00412 -0.00583
Se12 0.00041 0.00198 0.00113

Se6 moved by 0.00003 -0.01500 0.00004
F1 0.00001 0.00667 0.00098
Si1 0.00034 0.00370 -0.00568
Si2 -0.00732 -0.10789 0.08079
Si3 0.00005 -0.00046 0.00136
Si4 -0.00005 -0.00370 0.00107
Fe1 -0.00327 -0.04175 -0.01621
Fe2 0.00007 -0.00440 0.00892
Fe3 -0.00082 -0.00932 0.00871
Se1 -0.00040 -0.00406 -0.00106
Se2 0.00144 -0.00957 -0.00464
Se3 0.00002 0.00179 -0.00221
Se4 -0.00137 -0.01241 0.01415
Se5 0.00015 -0.00119 -0.00021
Se6 0.01000 0.16706 -0.07051
Se7 -0.00031 -0.00097 0.00157
Se8 0.00206 0.00194 -0.01811
Se9 0.00007 -0.00072 -0.00021
Se10 -0.00018 0.00927 0.00370
Se11 -0.00073 0.00420 -0.00541
Se12 0.00026 0.00181 0.00301

Se6 moved by 0.00232 0.00001 0.01482
F1 -0.00290 -0.00762 0.02337
Si1 0.00062 0.00499 -0.00964
Si2 -0.00269 -0.06960 0.08756
Si3 0.00008 -0.00099 0.00106
Si4 0.00001 -0.00372 0.00089
Fe1 0.00719 0.01343 0.02213
Fe2 0.00018 -0.00463 0.00893
Fe3 -0.00115 -0.00797 0.01035
Se1 -0.00044 -0.00478 -0.00063
Se2 -0.00111 0.00552 0.00534
Se3 0.00002 0.00181 -0.00213
Se4 0.00187 -0.01039 0.00321
Se5 0.00000 -0.00117 -0.00004
Se6 -0.00268 0.06992 -0.13769
Se7 -0.00033 -0.00093 0.00189
Se8 0.00209 0.00290 -0.01908
Se9 0.00006 -0.00110 0.00092
Se10 -0.00018 0.00783 0.00470
Se11 -0.00081 0.00439 -0.00545
Se12 0.00016 0.00212 0.00430

Se6 moved by -0.00232 -0.00001 -0.01482
F1 0.00216 0.01160 -0.01324
Si1 -0.00016 0.00018 0.00103
Si2 0.00445 0.07548 -0.09921
Si3 0.00004 0.00001 0.00152
Si4 -0.00014 -0.00370 0.00156
Fe1 -0.00741 -0.01208 -0.02558
Fe2 -0.00007 -0.00445 0.00928
Fe3 -0.00095 -0.00992 0.01090
Se1 -0.00032 -0.00202 -0.00212
Se2 0.00114 -0.00764 0.00025
Se3 0.00001 0.00174 -0.00248
Se4 -0.00231 0.00711 -0.00014
Se5 0.00031 -0.00097 -0.00054
Se6 0.00143 -0.07290 0.14524
Se7 -0.00028 -0.00090 0.00114
Se8 0.00198 0.00329 -0.01908
Se9 0.00011 0.00054 -0.00185
Se10 0.00014 0.00903 -0.00069
Se11 -0.00063 0.00393 -0.00581
Se12 0.00051 0.00168 -0.00019

Se7 moved by 0.01495 -0.00006 0.00117
F1 -0.00035 0.00186 0.00542
Si1 0.00230 0.00259 -0.00415
Si2 0.00059 0.00067 -0.00401
Si3 0.12119 -0.00268 0.01373
Si4 0.00064 -0.00371 0.00127
Fe1 -0.00039 0.00037 -0.00180
Fe2 -0.00002 -0.00460 0.00911
Fe3 -0.00105 -0.00897 0.01065
Se1 0.00156 -0.00337 -0.00122
Se2 0.00003 -0.00110 0.00278
Se3 -0.00152 0.00175 -0.00243
Se4 -0.00015 -0.00173 0.00149
Se5 -0.00021 -0.00110 -0.00031
Se6 0.00000 0.00134 0.00182
Se7 -0.13269 0.00123 -0.01176
Se8 0.00211 0.00313 -0.01915
Se9 0.00253 -0.00028 -0.00029
Se10 -0.00003 0.00846 0.00200
Se11 0.00226 0.00416 -0.00540
Se12 0.00319 0.00198 0.00228

Se7 moved by -0.01495 0.00006 -0.00117
F1 -0.00051 0.00186 0.00537
Si1 -0.00185 0.00256 -0.00443
Si2 0.00059 0.00067 -0.00399
Si3 -0.12157 -0.00196 -0.00509
Si4 -0.00077 -0.00373 0.00118
Fe1 -0.00039 0.00036 -0.00179
Fe2 0.00014 -0.00446 0.00909
Fe3 -0.00105 -0.00895 0.01061
Se1 -0.00232 -0.00342 -0.00152
Se2 0.00002 -0.00110 0.00277
Se3 0.00155 0.00179 -0.00212
Se4 -0.00027 -0.00172 0.00147
Se5 0.00052 -0.00103 -0.00027
Se6 -0.00001 0.00134 0.00180
Se7 0.13257 0.00052 0.00880
Se8 0.00197 0.00306 -0.01903
Se9 -0.00236 -0.00027 -0.00067
Se10 -0.00002 0.00846 0.00196
Se11 -0.00370 0.00419 -0.00600
Se12 -0.00252 0.00186 0.00185

Se7 moved by -0.00003 0.01500 -0.00004
F1 -0.00045 0.00189 0.00577
Si1 -0.00011 0.01092 0.00051
Si2 0.00062 0.00042 -0.00437
Si3 0.00469 0.05849 -0.06287
Si4 0.00000 -0.00480 0.00056
Fe1 -0.00039 0.00036 -0.00172
Fe2 0.00011 -0.00381 0.00912
Fe3 -0.00105 -0.00898 0.01068
Se1 -0.00074 -0.00893 0.00271
Se2 0.00002 -0.00110 0.00273
Se3 -0.00013 0.00676 -0.00106
Se4 -0.00021 -0.00161 0.00149
Se5 0.00014 -0.00061 0.00007
Se6 -0.00001 0.00139 0.00179
Se7 -0.00556 -0.08049 0.07321
Se8 0.00204 0.00296 -0.01921
Se9 0.00022 -0.00197 -0.00239
Se10 -0.00002 0.00852 0.00191
Se11 -0.00071 0.00478 -0.00673
Se12 0.00155 0.01582 -0.01222

Se7 moved by 0.00003 -0.01500 0.00004
F1 -0.00040 0.00182 0.00501
Si1 0.00058 -0.00579 -0.00921
Si2 0.00056 0.00093 -0.00361
Si3 -0.00457 -0.05821 0.06603
Si4 -0.00012 -0.00269 0.00183
Fe1 -0.00039 0.00037 -0.00187
Fe2 0.00000 -0.00524 0.00908
Fe3 -0.00105 -0.00894 0.01058
Se1 -0.00001 0.00218 -0.00559
Se2 0.00002 -0.00110 0.00282
Se3 0.00018 -0.00325 -0.00364
Se4 -0.00021 -0.00184 0.00147
Se5 0.00017 -0.00153 -0.00062
Se6 -0.00001 0.00129 0.00182
Se7 0.00494 0.07771 -0.07071
Se8 0.00204 0.00323 -0.01897
Se9 -0.00005 0.00142 0.00148
Se10 -0.00003 0.00840 0.00205
Se11 -0.00073 0.00352 -0.00455
Se12 -0.00090 -0.01226 0.01662

Se7 moved by 0.00232 0.00001 0.01482
F1 -0.00049 0.00207 0.00650
Si1 0.00042 0.00828 -0.00012
Si2 0.00070 0.00060 -0.00545
Si3 0.01918 -0.06510 0.13094
Si4 0.00021 -0.00519 0.00012
Fe1 -0.00039 0.00034 -0.00215
Fe2 0.00009 -0.00340 0.00821
Fe3 -0.00102 -0.00882 0.01035
Se1 -0.00098 -0.01098 0.01191
Se2 0.00002 -0.00116 0.00301
Se3 -0.00069 0.00165 0.00131
Se4 -0.00022 -0.00181 0.00176
Se5 -0.00002 -0.00162 0.00105
Se6 -0.00003 0.00129 0.00219
Se7 -0.02032 0.07005 -0.15078
Se8 0.00204 0.00293 -0.01891
Se9 0.00074 -0.00204 -0.00147
Se10 -0.00003 0.00830 0.00203
Se11 -0.00032 0.00517 -0.00143
Se12 0.00111 -0.00055 0.00094

Se7 moved by -0.00232 -0.00001 -0.01482
F1 -0.00037 0.00164 0.00429
Si1 0.00005 -0.00301 -0.00849
Si2 0.00048 0.00074 -0.00255
Si3 -0.01657 0.06179 -0.12682
Si4 -0.00035 -0.00218 0.00235
Fe1 -0.00038 0.00039 -0.00144
Fe2 0.00002 -0.00573 0.01002
Fe3 -0.00108 -0.00910 0.01092
Se1 0.00024 0.00412 -0.01420
Se2 0.00002 -0.00104 0.00254
Se3 0.00075 0.00193 -0.00600
Se4 -0.00021 -0.00165 0.00120
Se5 0.00033 -0.00052 -0.00165
Se6 0.00001 0.00139 0.00144
Se7 0.01714 -0.06954 0.15208
Se8 0.00204 0.00327 -0.01928
Se9 -0.00054 0.00146 0.00053
Se10 -0.00003 0.00862 0.00193
Se11 -0.00115 0.00312 -0.00994
Se12 -0.00040 0.00429 0.00308

Se8 moved by 0.01495 -0.00006 0.00117
F1 -0.00045 0.00189 0.00559
Si1 0.00025 0.00268 -0.00449
Si2 0.00068 0.00076 -0.00420
Si3 0.00004 -0.00049 0.00126
Si4 0.00104 -0.00379 0.00154
Fe1 -0.00072 0.00049 -0.00241
Fe2 0.00544 -0.00628 0.01033
Fe3 0.05640 -0.00919 0.01560
Se1 -0.00037 -0.00346 -0.00133
Se2 0.00222 -0.00100 0.00313
Se3 -0.00058 0.00212 -0.00235
Se4 -0.00020 -0.00181 0.00154
Se5 -0.00031 -0.00168 -0.00053
Se6 -0.00015 0.00125 0.00188
Se7 -0.00024 -0.00092 0.00152
Se8 -0.05908 0.00510 -0.02519
Se9 0.00008 -0.00031 -0.00042
Se10 -0.00541 0.00813 0.00234
Se11 0.00103 0.00464 -0.00593
Se12 0.00033 0.00189 0.00215

Se8 moved by -0.01495 0.00006 -0.00117
F1 -0.00040 0.00182 0.00517
Si1 0.00022 0.00249 -0.00413
Si2 0.00050 0.00057 -0.00374
Si3 0.00008 -0.00050 0.00132
Si4 -0.00116 -0.00362 0.00093
Fe1 -0.00005 0.00021 -0.00118
Fe2 -0.00527 -0.00280 0.00788
Fe3 -0.05830 -0.00871 0.00291
Se1 -0.00039 -0.00335 -0.00142
Se2 -0.00218 -0.00122 0.00241
Se3 0.00062 0.00142 -0.00225
Se4 -0.00023 -0.00164 0.00141
Se5 0.00055 -0.00046 -0.00001
Se6 0.00013 0.00145 0.00172
Se7 -0.00037 -0.00091 0.00151
Se8 0.06303 0.00040 -0.01067
Se9 0.00009 -0.00025 -0.00051
Se10 0.00527 0.00955 0.00207
Se11 -0.00248 0.00364 -0.00536
Se12 0.00034 0.00190 0.00197

Se8 moved by -0.00003 0.01500 -0.00004
F1 -0.00032 0.00153 0.00396
Si1 0.00013 0.00193 -0.00294
Si2 0.00045 0.00049 -0.00213
Si3 0.00007 -0.00011 0.00099
Si4 0.00005 -0.00583 0.00503
Fe1 -0.00021 -0.00076 -0.00062
Fe2 0.00174 0.01001 -0.00426
Fe3 -0.00213 -0.01909 0.01509
Se1 -0.00037 -0.00303 -0.00136
Se2 0.00021 0.00421 -0.00093
Se3 0.00062 0.00257 -0.00329
Se4 -0.00023 -0.00129 0.00083
Se5 -0.00082 0.00576 -0.00448
Se6 -0.00001 0.00247 0.00162
Se7 -0.00025 -0.00105 0.00134
Se8 0.00738 -0.07686 -0.06018
Se9 0.00011 -0.00007 -0.00078
Se10 -0.00526 0.07256 0.05523
Se11 -0.00153 0.00484 -0.00459
Se12 0.00038 0.00173 0.00149

Se8 moved by 0.00003 -0.01500 0.00004
F1 -0.00053 0.00218 0.00684
Si1 0.00034 0.00326 -0.00572
Si2 0.00073 0.00088 -0.00589
Si3 0.00005 -0.00088 0.00162
Si4 -0.00013 -0.00170 -0.00263
Fe1 -0.00057 0.00154 -0.00297
Fe2 -0.00153 -0.01932 0.02301
Fe3 0.00005 0.00169 0.00618
Se1 -0.00038 -0.00379 -0.00139
Se2 -0.00017 -0.00649 0.00645
Se3 -0.00056 0.00102 -0.00133
Se4 -0.00019 -0.00217 0.00213
Se5 0.00100 -0.00814 0.00400
Se6 -0.00001 0.00016 0.00201
Se7 -0.00036 -0.00078 0.00170
Se8 -0.00361 0.08579 0.02451
Se9 0.00006 -0.00049 -0.00015
Se10 0.00545 -0.05823 -0.05429
Se11 0.00008 0.00343 -0.00671
Se12 0.00029 0.00206 0.00264

Se8 moved by 0.00232 0.00001 0.01482
F1 -0.00042 0.00177 0.00517
Si1 0.00020 0.00239 -0.00402
Si2 0.00062 0.00103 -0.00391
Si3 0.00011 -0.00025 0.00090
Si4 -0.00052 -0.00247 -0.00081
Fe1 -0.00092 0.00035 -0.00004
Fe2 -0.00244 -0.01286 0.01687
Fe3 0.00993 -0.00967 0.04935
Se1 -0.00040 -0.00329 -0.00121
Se2 0.00054 0.00230 0.00414
Se3 -0.00056 0.00039 -0.00038
Se4 -0.00020 -0.00175 0.00129
Se5 0.00261 -0.00293 0.00645
Se6 -0.00015 0.00013 0.00179
Se7 -0.00038 -0.00103 0.00174
Se8 -0.00411 -0.03776 -0.15194
Se9 0.00009 -0.00023 -0.00051
Se10 -0.00489 0.06091 0.06689
Se11 0.00054 0.00124 0.00625
Se12 0.00034 0.00174 0.00197

Se8 moved by -0.00232 -0.00001 -0.01482
F1 -0.00043 0.00190 0.00550
Si1 0.00025 0.00275 -0.00454
Si2 0.00056 0.00049 -0.00414
Si3 -0.00001 -0.00084 0.00188
Si4 0.00040 -0.00441 0.00252
Fe1 0.00022 0.00063 -0.00313
Fe2 0.00207 0.00428 0.00036
Fe3 -0.01269 -0.00089 -0.03856
Se1 -0.00035 -0.00349 -0.00164
Se2 -0.00052 -0.00520 0.00089
Se3 0.00065 0.00300 -0.00384
Se4 -0.00023 -0.00173 0.00160
Se5 -0.00206 0.00048 -0.00661
Se6 0.00010 0.00204 0.00176
Se7 -0.00024 -0.00079 0.00133
Se8 0.00799 0.04553 0.12602
Se9 0.00009 -0.00031 -0.00046
Se10 0.00548 -0.05210 -0.06482
Se11 -0.00161 0.00657 -0.01620
Se12 0.00033 0.00211 0.00208

Se9 moved by 0.01495 -0.00006 0.00117
F1 -0.00152 0.00176 0.00524
Si1 0.12226 0.00410 0.00210
Si2 0.00008 0.00067 -0.00403
Si3 0.00220 -0.00046 0.00140
Si4 -0.00009 -0.00371 0.00122
Fe1 -0.00021 0.00036 -0.00180
Fe2 0.00005 -0.00455 0.00911
Fe3 -0.00105 -0.00896 0.01063
Se1 0.00216 -0.00335 -0.00118
Se2 0.00007 -0.00110 0.00279
Se3 0.00009 0.00177 -0.00230
Se4 0.00319 -0.00179 0.00186
Se5 0.00016 -0.00107 -0.00029
Se6 0.00035 0.00132 0.00185
Se7 0.00214 -0.00092 0.00172
Se8 0.00204 0.00310 -0.01909
Se9 -0.13345 -0.00171 -0.00780
Se10 -0.00003 0.00846 0.00199
Se11 -0.00066 0.00416 -0.00562
Se12 0.00222 0.00191 0.00219

Se9 moved by -0.01495 0.00006 -0.00117
F1 0.00067 0.00193 0.00550
Si1 -0.12131 0.00482 -0.01674
Si2 0.00109 0.00069 -0.00393
Si3 -0.00207 -0.00048 0.00111
Si4 -0.00004 -0.00371 0.00123
Fe1 -0.00056 0.00038 -0.00184
Fe2 0.00006 -0.00454 0.00911
Fe3 -0.00106 -0.00895 0.01062
Se1 -0.00291 -0.00350 -0.00156
Se2 -0.00003 -0.00110 0.00278
Se3 -0.00005 0.00177 -0.00231
Se4 -0.00362 -0.00174 0.00125
Se5 0.00015 -0.00107 -0.00029
Se6 -0.00037 0.00134 0.00178
Se7 -0.00275 -0.00092 0.00134
Se8 0.00204 0.00310 -0.01909
Se9 0.13313 -0.00246 0.01279
Se10 -0.00002 0.00846 0.00198
Se11 -0.00078 0.00416 -0.00563
Se12 -0.00155 0.00185 0.00192

Se9 moved by -0.00003 0.01500 -0.00004
F1 -0.00061 0.00647 0.00711
Si1 0.00497 0.06134 -0.07035
Si2 0.00070 0.00135 -0.00542
Si3 -0.00028 0.00749 0.00609
Si4 -0.00007 -0.00396 0.00113
Fe1 -0.00039 0.00054 -0.00069
Fe2 0.00003 -0.00441 0.00911
Fe3 -0.00110 -0.00934 0.01118
Se1 0.00083 0.01094 -0.01558
Se2 0.00001 -0.00099 0.00216
Se3 0.00002 0.00186 -0.00231
Se4 -0.00016 -0.00095 0.00037
Se5 0.00019 -0.00102 -0.00021
Se6 0.00004 0.00175 0.00097
Se7 -0.00018 -0.00261 -0.00027
Se8 0.00200 0.00331 -0.01905
Se9 -0.00528 -0.08111 0.07341
Se10 0.00003 0.00855 0.00161
Se11 -0.00069 0.00417 -0.00574
Se12 -0.00004 -0.00336 0.00649

Se9 moved by 0.00003 -0.01500 0.00004
F1 -0.00025 -0.00275 0.00369
Si1 -0.00450 -0.05745 0.06107
Si2 0.00046 0.00016 -0.00237
Si3 0.00040 -0.00843 -0.00348
Si4 -0.00006 -0.00347 0.00131
Fe1 -0.00038 0.00020 -0.00294
Fe2 0.00008 -0.00467 0.00910
Fe3 -0.00100 -0.00857 0.01006
Se1 -0.00157 -0.01754 0.01258
Se2 0.00003 -0.00122 0.00341
Se3 0.00002 0.00170 -0.00229
Se4 -0.00027 -0.00257 0.00262
Se5 0.00012 -0.00112 -0.00036
Se6 -0.00006 0.00089 0.00265
Se7 -0.00043 0.00077 0.00329
Se8 0.00207 0.00289 -0.01913
Se9 0.00546 0.08155 -0.07379
Se10 -0.00008 0.00837 0.00236
Se11 -0.00075 0.00416 -0.00551
Se12 0.00070 0.00710 -0.00224

Se9 moved by 0.00232 0.00001 0.01482
F1 -0.00116 0.00510 0.01095
Si1 0.01703 -0.06086 0.12300
Si2 0.00087 -0.00156 -0.00924
Si3 0.00026 0.00530 0.00535
Si4 0.00000 -0.00416 0.00064
Fe1 -0.00039 0.00017 -0.00307
Fe2 0.00012 -0.00440 0.00884
Fe3 -0.00098 -0.00844 0.00987
Se1 0.00026 -0.00572 -0.00202
Se2 0.00004 -0.00125 0.00364
Se3 0.00002 0.00199 -0.00204
Se4 0.00024 -0.00279 0.00661
Se5 0.00007 -0.00121 0.00017
Se6 0.00001 0.00110 0.00320
Se7 0.00032 -0.00280 0.00052
Se8 0.00208 0.00279 -0.01912
Se9 -0.01757 0.06995 -0.14992
Se10 -0.00010 0.00832 0.00248
Se11 -0.00074 0.00445 -0.00553
Se12 -0.00036 -0.00597 0.01567

Se9 moved by -0.00232 -0.00001 -0.01482
F1 0.00029 -0.00137 -0.00007
Si1 -0.01904 0.06839 -0.13306
Si2 0.00032 0.00286 0.00112
Si3 -0.00015 -0.00636 -0.00280
Si4 -0.00013 -0.00326 0.00181
Fe1 -0.00039 0.00056 -0.00054
Fe2 0.00000 -0.00468 0.00937
Fe3 -0.00113 -0.00947 0.01137
Se1 -0.00105 -0.00104 -0.00060
Se2 0.00001 -0.00095 0.00193
Se3 0.00002 0.00155 -0.00257
Se4 -0.00063 -0.00069 -0.00349
Se5 0.00024 -0.00093 -0.00075
Se6 -0.00003 0.00157 0.00045
Se7 -0.00096 0.00099 0.00252
Se8 0.00199 0.00340 -0.01907
Se9 0.02028 -0.07283 0.15060
Se10 0.00005 0.00859 0.00149
Se11 -0.00070 0.00387 -0.00573
Se12 0.00102 0.00980 -0.01199

Se10 moved by 0.01495 -0.00006 0.00117
F1 -0.00047 0.00183 0.00524
Si1 0.00022 0.00251 -0.00418
Si2 0.00071 0.00065 -0.00372
Si3 0.00006 -0.00049 0.00129
Si4 0.00006 -0.00360 0.00112
Fe1 0.00162 -0.00022 -0.00136
Fe2 -0.00015 -0.00362 0.00790
Fe3 0.04487 -0.00626 0.01392
Se1 -0.00038 -0.00336 -0.00140
Se2 -0.00050 -0.00059 0.00294
Se3 0.00016 0.00161 -0.00211
Se4 -0.00039 -0.00157 0.00139
Se5 0.00156 -0.00065 -0.00006
Se6 0.00076 0.00139 0.00175
Se7 -0.00031 -0.00091 0.00152
Se8 -0.00329 0.00159 -0.01891
Se9 0.00008 -0.00025 -0.00050
Se10 -0.04463 0.00625 -0.00146
Se11 -0.00032 0.00381 -0.00537
Se12 0.00034 0.00189 0.00199

Se10 moved by -0.01495 0.00006 -0.00117
F1 -0.00038 0.00189 0.00554
Si1 0.00024 0.00267 -0.00447
Si2 0.00047 0.00070 -0.00428
Si3 0.00006 -0.00049 0.00128
Si4 -0.00017 -0.00382 0.00135
Fe1 -0.00240 0.00094 -0.00225
Fe2 0.00031 -0.00551 0.01029
Fe3 -0.04698 -0.00925 0.00764
Se1 -0.00038 -0.00345 -0.00134
Se2 0.00057 -0.00146 0.00255
Se3 -0.00012 0.00193 -0.00250
Se4 -0.00003 -0.00188 0.00157
Se5 -0.00131 -0.00147 -0.00051
Se6 -0.00078 0.00134 0.00189
Se7 -0.00030 -0.00092 0.00151
Se8 0.00747 0.00426 -0.02003
Se9 0.00009 -0.00031 -0.00043
Se10 0.04446 0.00843 0.00597
Se11 -0.00115 0.00450 -0.00590
Se12 0.00033 0.00189 0.00214

Se10 moved by -0.00003 0.01500 -0.00004
F1 -0.00040 0.00155 0.00515
Si1 0.00019 0.00236 -0.00385
Si2 0.00052 0.00127 -0.00313
Si3 0.00003 -0.00062 0.00161
Si4 0.00005 -0.00378 0.00177
Fe1 -0.00061 0.00458 0.00110
Fe2 0.00037 -0.00748 0.01227
Fe3 0.00101 0.04387 0.00328
Se1 -0.00036 -0.00327 -0.00160
Se2 0.00013 0.00180 0.00415
Se3 0.00008 0.00201 -0.00313
Se4 -0.00002 -0.00184 0.00106
Se5 -0.00013 0.00225 -0.00095
Se6 0.00004 0.00035 0.00120
Se7 -0.00029 -0.00085 0.00136
Se8 -0.00326 0.06920 0.04244
Se9 0.00010 -0.00019 -0.00060
Se10 0.00303 -0.11899 -0.05596
Se11 -0.00084 0.00581 -0.00794
Se12 0.00036 0.00198 0.00180

Se10 moved by 0.00003 -0.01500 0.00004
F1 -0.00046 0.00215 0.00568
Si1 0.00027 0.00284 -0.00485
Si2 0.00067 0.00021 -0.00505
Si3 0.00008 -0.00042 0.00106
Si4 -0.00023 -0.00336 0.00044
Fe1 -0.00013 -0.00359 -0.00464
Fe2 -0.00045 -0.00130 0.00537
Fe3 -0.00272 -0.05514 0.01380
Se1 -0.00040 -0.00355 -0.00118
Se2 -0.00013 -0.00429 0.00135
Se3 -0.00008 0.00147 -0.00131
Se4 -0.00040 -0.00166 0.00192
Se5 0.00067 -0.00457 0.00056
Se6 -0.00008 0.00196 0.00245
Se7 -0.00033 -0.00097 0.00169
Se8 0.00669 -0.06175 -0.07358
Se9 0.00007 -0.00037 -0.00032
Se10 -0.00288 0.12817 0.05723
Se11 -0.00047 0.00232 -0.00295
Se12 0.00031 0.00184 0.00234

Se10 moved by 0.00232 0.00001 0.01482
F1 -0.00060 0.00222 0.00775
Si1 0.00040 0.00368 -0.00642
Si2 0.00082 0.00154 -0.00700
Si3 0.00006 -0.00061 0.00123
Si4 0.00013 -0.00411 0.00295
Fe1 0.00019 0.00477 -0.00662
Fe2 0.00007 -0.00481 0.01611
Fe3 0.00993 -0.00429 0.00630
Se1 -0.00040 -0.00406 -0.00101
Se2 -0.00027 -0.00783 0.00765
Se3 0.00036 0.00237 -0.00275
Se4 -0.00012 -0.00262 0.00269
Se5 -0.00063 -0.00151 0.00043
Se6 0.00000 -0.00034 0.00445
Se7 -0.00029 -0.00099 0.00156
Se8 -0.00380 0.05817 0.04797
Se9 0.00005 -0.00064 0.00003
Se10 -0.00483 -0.04873 -0.07311
Se11 -0.00133 0.00586 -0.00526
Se12 0.00025 0.00194 0.00304

Se10 moved by -0.00232 -0.00001 -0.01482
F1 -0.00025 0.00151 0.00305
Si1 0.00007 0.00152 -0.00225
Si2 0.00036 -0.00021 -0.00104
Si3 0.00006 -0.00038 0.00136
Si4 -0.00024 -0.00336 -0.00046
Fe1 -0.00100 -0.00411 0.00303
Fe2 0.00007 -0.00424 0.00217
Fe3 -0.01211 -0.01374 0.01485
Se1 -0.00035 -0.00276 -0.00173
Se2 0.00035 0.00565 -0.00205
Se3 -0.00031 0.00120 -0.00186
Se4 -0.00031 -0.00084 0.00028
Se5 0.00089 -0.00068 -0.00097
Se6 -0.00002 0.00303 -0.00089
Se7 -0.00032 -0.00084 0.00147
Se8 0.00747 -0.04878 -0.08371
Se9 0.00012 0.00008 -0.00095
Se10 0.00523 0.06265 0.07461
Se11 -0.00012 0.00247 -0.00599
Se12 0.00041 0.00186 0.00110

Se11 moved by 0.01495 -0.00006 0.00117
F1 -0.00041 0.00184 0.00528
Si1 0.00024 0.00254 -0.00419
Si2 0.00057 0.00064 -0.00384
Si3 -0.00053 -0.00039 0.00117
Si4 0.01073 -0.00589 0.00228
Fe1 -0.00037 0.00029 -0.00167
Fe2 0.04704 -0.00353 0.01314
Fe3 -0.00136 -0.00862 0.00983
Se1 -0.00003 -0.00338 -0.00128
Se2 0.00002 -0.00112 0.00275
Se3 0.00972 0.00226 -0.00143
Se4 -0.00021 -0.00169 0.00143
Se5 -0.00312 0.00030 -0.00077
Se6 -0.00001 0.00133 0.00174
Se7 0.00267 -0.00100 0.00184
Se8 0.00365 0.00240 -0.01745
Se9 0.00015 -0.00026 -0.00049
Se10 0.00045 0.00808 0.00133
Se11 -0.06959 0.00436 -0.01169
Se12 0.00039 0.00185 0.00202

Se11 moved by -0.01495 0.00006 -0.00117
F1 -0.00044 0.00188 0.00552
Si1 0.00022 0.00265 -0.00446
Si2 0.00060 0.00071 -0.00417
Si3 0.00064 -0.00057 0.00142
Si4 -0.01079 -0.00234 -0.00006
Fe1 -0.00040 0.00044 -0.00193
Fe2 -0.04669 -0.00730 0.00313
Fe3 -0.00074 -0.00928 0.01142
Se1 -0.00073 -0.00343 -0.00143
Se2 0.00003 -0.00108 0.00280
Se3 -0.00966 0.00149 -0.00303
Se4 -0.00021 -0.00176 0.00153
Se5 0.00332 -0.00260 0.00025
Se6 -0.00001 0.00134 0.00189
Se7 -0.00329 -0.00085 0.00128
Se8 0.00046 0.00383 -0.02083
Se9 0.00002 -0.00030 -0.00044
Se10 -0.00052 0.00883 0.00265
Se11 0.06793 0.00643 0.00238
Se12 0.00028 0.00193 0.00210

Se11 moved by -0.00003 0.01500 -0.00004
F1 -0.00045 0.00193 0.00577
Si1 0.00024 0.00210 -0.00445
Si2 0.00063 0.00083 -0.00456
Si3 0.00034 0.00073 -0.00227
Si4 0.00098 0.14982 -0.01064
Fe1 -0.00041 0.00045 -0.00209
Fe2 0.00007 0.00940 0.03176
Fe3 -0.00120 -0.00909 0.01134
Se1 -0.00048 -0.00313 -0.00015
Se2 0.00006 -0.00106 0.00292
Se3 0.00117 0.03638 -0.00762
Se4 -0.00022 -0.00186 0.00164
Se5 -0.00090 0.01891 -0.00043
Se6 -0.00002 0.00129 0.00204
Se7 -0.00041 -0.00025 0.00256
Se8 0.00274 0.00381 -0.02176
Se9 0.00006 -0.00027 -0.00016
Se10 -0.00052 0.01017 0.00377
Se11 -0.00198 -0.22113 -0.01034
Se12 0.00029 0.00097 0.00265

Se11 moved by 0.00003 -0.01500 0.00004
F1 -0.00040 0.00178 0.00502
Si1 0.00022 0.00307 -0.00420
Si2 0.00054 0.00052 -0.00343
Si3 -0.00022 -0.00174 0.00483
Si4 -0.00109 -0.14619 0.01214
Fe1 -0.00037 0.00028 -0.00151
Fe2 0.00009 -0.01912 -0.01434
Fe3 -0.00091 -0.00881 0.00986
Se1 -0.00028 -0.00368 -0.00262
Se2 -0.00002 -0.00114 0.00263
Se3 -0.00116 -0.03232 0.00315
Se4 -0.00021 -0.00159 0.00132
Se5 0.00121 -0.02093 -0.00055
Se6 0.00000 0.00138 0.00158
Se7 -0.00020 -0.00153 0.00048
Se8 0.00132 0.00242 -0.01619
Se9 0.00011 -0.00028 -0.00076
Se10 0.00045 0.00670 0.00019
Se11 0.00053 0.21836 0.00095
Se12 0.00038 0.00283 0.00147

Se11 moved by 0.00232 0.00001 0.01482
F1 -0.00045 0.00192 0.00573
Si1 0.00021 0.00271 -0.00404
Si2 0.00063 0.00080 -0.00452
Si3 0.00002 0.00135 -0.00003
Si4 0.00148 -0.02212 0.01951
Fe1 -0.00038 0.00041 -0.00187
Fe2 0.00848 0.01562 0.04641
Fe3 -0.00091 -0.00774 0.00804
Se1 -0.00045 -0.00354 0.00063
Se2 -0.00002 -0.00114 0.00292
Se3 0.00254 0.01105 -0.00383
Se4 -0.00022 -0.00183 0.00161
Se5 -0.00023 -0.00603 -0.00033
Se6 -0.00003 0.00113 0.00198
Se7 0.00014 -0.00197 0.00583
Se8 0.00112 0.00402 -0.00759
Se9 0.00009 -0.00039 -0.00037
Se10 0.00027 0.00593 0.00220
Se11 -0.01262 -0.00101 -0.07452
Se12 0.00033 0.00084 0.00225

Se11 moved by -0.00232 -0.00001 -0.01482
F1 -0.00040 0.00179 0.00506
Si1 0.00025 0.00250 -0.00462
Si2 0.00055 0.00055 -0.00348
Si3 0.00007 -0.00241 0.00278
Si4 -0.00165 0.01414 -0.01657
Fe1 -0.00039 0.00033 -0.00172
Fe2 -0.00916 -0.02595 -0.02889
Fe3 -0.00118 -0.01003 0.01302
Se1 -0.00030 -0.00328 -0.00340
Se2 0.00007 -0.00107 0.00261
Se3 -0.00250 -0.00758 -0.00080
Se4 -0.00020 -0.00162 0.00136
Se5 0.00053 0.00398 -0.00012
Se6 0.00001 0.00153 0.00164
Se7 -0.00071 0.00015 -0.00268
Se8 0.00292 0.00211 -0.03048
Se9 0.00008 -0.00017 -0.00057
Se10 -0.00033 0.01087 0.00175
Se11 0.01199 0.01120 0.06326
Se12 0.00034 0.00297 0.00186

Se12 moved by 0.01495 -0.00006 0.00117
F1 -0.00051 0.00185 0.00539
Si1 0.00944 0.00230 -0.00397
Si2 0.00054 0.00068 -0.00401
Si3 0.00840 -0.00109 0.00189
Si4 0.00006 -0.00370 0.00124
Fe1 -0.00037 0.00036 -0.00180
Fe2 0.00003 -0.00455 0.00912
Fe3 -0.00105 -0.00896 0.01063
Se1 -0.00741 -0.00351 -0.00196
Se2 0.00002 -0.00110 0.00278
Se3 -0.00022 0.00177 -0.00232
Se4 0.00009 -0.00173 0.00151
Se5 0.00010 -0.00106 -0.00030
Se6 0.00003 0.00134 0.00182
Se7 0.00255 -0.00084 0.00174
Se8 0.00204 0.00310 -0.01909
Se9 0.00196 -0.00030 -0.00030
Se10 -0.00003 0.00846 0.00198
Se11 -0.00067 0.00415 -0.00563
Se12 -0.01498 0.00284 0.00130

Se12 moved by -0.01495 0.00006 -0.00117
F1 -0.00034 0.00187 0.00544
Si1 -0.00891 0.00245 -0.00549
Si2 0.00064 0.00068 -0.00405
Si3 -0.00829 -0.00078 0.00066
Si4 -0.00019 -0.00370 0.00125
Fe1 -0.00040 0.00037 -0.00182
Fe2 0.00009 -0.00455 0.00912
Fe3 -0.00105 -0.00895 0.01062
Se1 0.00666 -0.00339 -0.00086
Se2 0.00002 -0.00110 0.00279
Se3 0.00026 0.00177 -0.00230
Se4 -0.00051 -0.00173 0.00147
Se5 0.00021 -0.00106 -0.00030
Se6 -0.00005 0.00133 0.00183
Se7 -0.00316 -0.00094 0.00126
Se8 0.00203 0.00310 -0.01910
Se9 -0.00180 -0.00028 -0.00056
Se10 -0.00003 0.00846 0.00199
Se11 -0.00077 0.00415 -0.00564
Se12 0.01559 0.00234 0.00369

Se12 moved by -0.00003 0.01500 -0.00004
F1 -0.00054 0.00199 0.00694
Si1 -0.00310 0.04331 0.03869
Si2 0.00073 0.00008 -0.00582
Si3 0.00126 0.14790 -0.00978
Si4 -0.00024 -0.00325 0.00307
Fe1 -0.00040 0.00036 -0.00181
Fe2 0.00003 -0.00467 0.01002
Fe3 -0.00104 -0.00883 0.01059
Se1 -0.00161 0.01867 0.01502
Se2 0.00002 -0.00112 0.00280
Se3 0.00018 0.00208 -0.00418
Se4 -0.00024 -0.00156 0.00179
Se5 0.00026 -0.00052 -0.00141
Se6 -0.00002 0.00144 0.00199
Se7 0.00000 0.01313 -0.00109
Se8 0.00205 0.00295 -0.01928
Se9 0.00074 -0.00557 -0.00871
Se10 -0.00003 0.00854 0.00200
Se11 -0.00068 0.00324 -0.00669
Se12 0.00262 -0.21815 -0.03413

Se12 moved by 0.00003 -0.01500 0.00004
F1 -0.00031 0.00170 0.00375
Si1 0.00350 -0.03812 -0.04646
Si2 0.00044 0.00119 -0.00200
Si3 -0.00100 -0.13825 0.01105
Si4 0.00011 -0.00418 -0.00069
Fe1 -0.00038 0.00037 -0.00168
Fe2 0.00008 -0.00441 0.00817
Fe3 -0.00107 -0.00913 0.01073
Se1 0.00083 -0.02516 -0.01738
Se2 0.00002 -0.00106 0.00268
Se3 -0.00014 0.00145 -0.00040
Se4 -0.00018 -0.00183 0.00111
Se5 0.00005 -0.00164 0.00087
Se6 0.00001 0.00127 0.00155
Se7 -0.00060 -0.01501 0.00391
Se8 0.00203 0.00328 -0.01890
Se9 -0.00055 0.00495 0.00753
Se10 -0.00002 0.00839 0.00193
Se11 -0.00076 0.00511 -0.00453
Se12 -0.00204 0.21111 0.03876

Se12 moved by 0.00232 0.00001 0.01482
F1 -0.00060 0.00235 0.00741
Si1 -0.00802 0.03996 0.12908
Si2 0.00090 0.00313 -0.00803
Si3 -0.00007 -0.00697 0.02726
Si4 0.00009 -0.00405 0.00021
Fe1 -0.00039 0.00042 -0.00469
Fe2 0.00016 -0.00445 0.00853
Fe3 -0.00091 -0.00793 0.00919
Se1 -0.00210 0.01351 0.00018
Se2 0.00004 -0.00156 0.00458
Se3 -0.00008 0.00152 -0.00152
Se4 -0.00027 -0.00358 0.00319
Se5 -0.00003 -0.00138 0.00053
Se6 -0.00014 0.00043 0.00404
Se7 0.00037 -0.01494 0.00046
Se8 0.00213 0.00254 -0.01914
Se9 -0.00057 0.00399 0.01353
Se10 -0.00017 0.00819 0.00296
Se11 -0.00077 0.00475 -0.00541
Se12 0.01044 -0.03591 -0.17236

Se12 moved by -0.00232 -0.00001 -0.01482
F1 -0.00025 0.00135 0.00334
Si1 0.00754 -0.03136 -0.12940
Si2 0.00027 -0.00179 0.00009
Si3 0.00018 0.00562 -0.02440
Si4 -0.00021 -0.00340 0.00217
Fe1 -0.00039 0.00031 0.00111
Fe2 -0.00004 -0.00462 0.00966
Fe3 -0.00119 -0.00998 0.01207
Se1 0.00129 -0.02029 -0.00294
Se2 0.00000 -0.00064 0.00097
Se3 0.00012 0.00203 -0.00308
Se4 -0.00015 0.00014 -0.00024
Se5 0.00033 -0.00077 -0.00107
Se6 0.00013 0.00225 -0.00044
Se7 -0.00100 0.01316 0.00258
Se8 0.00195 0.00367 -0.01903
Se9 0.00070 -0.00459 -0.01411
Se10 0.00012 0.00871 0.00100
Se11 -0.00068 0.00360 -0.00581
Se12 -0.00871 0.03661 0.16758
```

### The stretched cell

Its vectors, as rows in Å, are:

```
 3.5776  -0.0156   0.2770
-0.0181   6.1743   0.0059
 3.4850   0.0930  22.7797
```

It returned this stress in GPa, positive in tension:

```
 0.1988  -0.0028  -0.0006
-0.0028   0.2007   0.0010
-0.0006   0.0010   0.1989
```

So its pressure is -0.1998 GPa from the relaxed cell's 0.0003, at a volume +1.20% from it. The largest force left on an atom is 19.2 meV/Å. Its displaced cells returned these forces in eV/Å, with the shifts in Å:

```
at rest
F1 0.00014 -0.00005 -0.00245
Si1 -0.00035 -0.00142 0.00376
Si2 -0.00023 -0.00153 0.00714
Si3 0.00009 0.00062 -0.00004
Si4 0.00041 0.00263 -0.00243
Fe1 -0.00005 -0.00026 0.00410
Fe2 0.00034 0.00398 -0.00871
Fe3 0.00083 0.01140 -0.01422
Se1 -0.00043 -0.00056 -0.00171
Se2 -0.00004 0.00028 -0.00218
Se3 0.00024 -0.00170 0.00163
Se4 -0.00010 0.00042 -0.00165
Se5 -0.00081 0.00194 0.00154
Se6 0.00017 0.00057 -0.00310
Se7 -0.00026 -0.00104 0.00179
Se8 -0.00160 -0.00270 0.01897
Se9 0.00020 0.00104 -0.00223
Se10 0.00036 -0.01200 -0.00158
Se11 0.00043 -0.00231 0.00278
Se12 0.00068 0.00067 -0.00141

F1 moved by 0.01496 -0.00007 0.00116
F1 -0.02334 0.00095 -0.00263
Si1 -0.00021 -0.00143 0.00379
Si2 0.01570 -0.00253 0.00659
Si3 0.00026 0.00062 -0.00002
Si4 0.00041 0.00263 -0.00243
Fe1 0.00091 0.00000 0.00390
Fe2 0.00034 0.00398 -0.00871
Fe3 0.00087 0.01140 -0.01420
Se1 -0.00057 -0.00056 -0.00169
Se2 0.00031 0.00021 -0.00218
Se3 0.00024 -0.00170 0.00163
Se4 0.01231 0.00039 -0.00038
Se5 -0.00082 0.00194 0.00154
Se6 -0.00529 0.00047 -0.00340
Se7 -0.00022 -0.00103 0.00180
Se8 -0.00161 -0.00270 0.01896
Se9 -0.00066 0.00099 -0.00235
Se10 0.00032 -0.01199 -0.00157
Se11 0.00044 -0.00231 0.00278
Se12 0.00062 0.00067 -0.00142

F1 moved by -0.01496 0.00007 -0.00116
F1 0.02337 0.00028 0.00109
Si1 -0.00049 -0.00141 0.00378
Si2 -0.01590 -0.00217 0.00429
Si3 -0.00008 0.00064 -0.00005
Si4 0.00041 0.00263 -0.00242
Fe1 -0.00101 -0.00050 0.00429
Fe2 0.00034 0.00398 -0.00871
Fe3 0.00079 0.01139 -0.01422
Se1 -0.00029 -0.00057 -0.00174
Se2 -0.00038 0.00034 -0.00220
Se3 0.00024 -0.00170 0.00162
Se4 -0.01253 0.00078 -0.00276
Se5 -0.00081 0.00195 0.00153
Se6 0.00562 0.00062 -0.00291
Se7 -0.00031 -0.00104 0.00178
Se8 -0.00159 -0.00268 0.01897
Se9 0.00105 0.00111 -0.00210
Se10 0.00041 -0.01200 -0.00160
Se11 0.00043 -0.00231 0.00278
Se12 0.00075 0.00066 -0.00142

F1 moved by -0.00004 0.01500 0.00001
F1 0.01393 -0.12122 -0.18233
Si1 -0.00013 -0.00032 0.00113
Si2 -0.01314 0.11314 0.17716
Si3 0.00010 0.00026 -0.00009
Si4 0.00044 0.00265 -0.00254
Fe1 0.00056 0.00364 0.00015
Fe2 0.00038 0.00396 -0.00883
Fe3 0.00091 0.01237 -0.01504
Se1 -0.00041 -0.00016 -0.00209
Se2 -0.00014 -0.00095 -0.00008
Se3 0.00024 -0.00171 0.00169
Se4 -0.00185 0.00453 0.01985
Se5 -0.00086 0.00188 0.00163
Se6 0.00054 -0.00451 -0.01270
Se7 -0.00028 -0.00099 0.00199
Se8 -0.00157 -0.00305 0.01893
Se9 -0.00007 0.00416 0.00042
Se10 0.00030 -0.01227 -0.00119
Se11 0.00041 -0.00225 0.00284
Se12 0.00063 0.00085 -0.00090

F1 moved by 0.00004 -0.01500 -0.00001
F1 -0.01321 0.12148 0.17151
Si1 -0.00057 -0.00254 0.00644
Si2 0.01225 -0.11661 -0.15710
Si3 0.00009 0.00099 0.00002
Si4 0.00039 0.00261 -0.00231
Fe1 -0.00066 -0.00411 0.00804
Fe2 0.00030 0.00400 -0.00859
Fe3 0.00075 0.01042 -0.01338
Se1 -0.00046 -0.00097 -0.00133
Se2 0.00006 0.00150 -0.00429
Se3 0.00024 -0.00170 0.00156
Se4 0.00161 -0.00359 -0.02280
Se5 -0.00076 0.00201 0.00144
Se6 -0.00021 0.00559 0.00640
Se7 -0.00025 -0.00108 0.00158
Se8 -0.00163 -0.00233 0.01901
Se9 0.00047 -0.00207 -0.00499
Se10 0.00043 -0.01172 -0.00198
Se11 0.00046 -0.00237 0.00271
Se12 0.00073 0.00049 -0.00195

F1 moved by 0.00227 0.00006 0.01483
F1 0.02630 -0.18146 -0.40984
Si1 0.00037 -0.00055 -0.00512
Si2 -0.02648 0.17106 0.39132
Si3 0.00022 -0.00152 -0.00105
Si4 0.00053 0.00269 -0.00291
Fe1 -0.00085 -0.00360 0.00189
Fe2 0.00053 0.00390 -0.00910
Fe3 0.00114 0.01342 -0.01724
Se1 -0.00058 -0.00189 -0.00007
Se2 0.00020 -0.00031 0.00046
Se3 0.00026 -0.00169 0.00189
Se4 0.00253 0.00794 0.00346
Se5 -0.00106 0.00173 0.00192
Se6 -0.00173 0.00498 0.01521
Se7 -0.00031 -0.00071 0.00275
Se8 -0.00143 -0.00414 0.01887
Se9 -0.00045 0.00226 0.00307
Se10 0.00003 -0.01221 0.00068
Se11 0.00031 -0.00201 0.00307
Se12 0.00047 0.00212 0.00075

F1 moved by -0.00227 -0.00006 -0.01483
F1 -0.02236 0.16478 0.37616
Si1 -0.00107 -0.00227 0.01267
Si2 0.02235 -0.15760 -0.34864
Si3 -0.00005 0.00276 0.00098
Si4 0.00029 0.00257 -0.00194
Fe1 0.00075 0.00308 0.00636
Fe2 0.00015 0.00407 -0.00833
Fe3 0.00051 0.00940 -0.01123
Se1 -0.00028 0.00078 -0.00334
Se2 -0.00028 0.00085 -0.00483
Se3 0.00022 -0.00172 0.00136
Se4 -0.00262 -0.00699 -0.00692
Se5 -0.00057 0.00217 0.00114
Se6 0.00195 -0.00387 -0.02088
Se7 -0.00021 -0.00136 0.00081
Se8 -0.00178 -0.00126 0.01910
Se9 0.00086 -0.00020 -0.00754
Se10 0.00069 -0.01181 -0.00384
Se11 0.00056 -0.00261 0.00248
Se12 0.00089 -0.00077 -0.00357

Si1 moved by 0.01496 -0.00007 0.00116
F1 0.00029 -0.00005 -0.00247
Si1 -0.13389 0.00122 -0.00999
Si2 -0.00018 -0.00152 0.00719
Si3 -0.00445 0.00063 -0.00037
Si4 0.00036 0.00263 -0.00243
Fe1 -0.00010 -0.00025 0.00411
Fe2 0.00034 0.00398 -0.00871
Fe3 0.00082 0.01140 -0.01421
Se1 0.00819 -0.00114 -0.00097
Se2 -0.00005 0.00028 -0.00219
Se3 0.00037 -0.00170 0.00164
Se4 -0.00072 0.00042 -0.00170
Se5 -0.00079 0.00194 0.00154
Se6 0.00007 0.00057 -0.00312
Se7 0.00178 -0.00103 0.00197
Se8 -0.00160 -0.00269 0.01896
Se9 0.11878 -0.00107 0.00974
Se10 0.00036 -0.01200 -0.00158
Se11 0.00045 -0.00231 0.00278
Se12 0.00998 0.00069 -0.00019

Si1 moved by -0.01496 0.00007 -0.00116
F1 0.00000 -0.00007 -0.00248
Si1 0.13373 0.00001 0.01074
Si2 -0.00029 -0.00152 0.00715
Si3 0.00464 0.00058 0.00030
Si4 0.00046 0.00263 -0.00242
Fe1 0.00000 -0.00025 0.00410
Fe2 0.00033 0.00398 -0.00871
Fe3 0.00083 0.01140 -0.01422
Se1 -0.00907 -0.00084 -0.00224
Se2 -0.00002 0.00028 -0.00217
Se3 0.00011 -0.00170 0.00161
Se4 0.00051 0.00040 -0.00157
Se5 -0.00084 0.00195 0.00153
Se6 0.00026 0.00056 -0.00309
Se7 -0.00230 -0.00104 0.00163
Se8 -0.00160 -0.00270 0.01897
Se9 -0.11885 -0.00022 -0.00853
Se10 0.00036 -0.01200 -0.00158
Se11 0.00042 -0.00231 0.00278
Se12 -0.00868 0.00088 -0.00180

Si1 moved by -0.00004 0.01500 0.00001
F1 0.00008 0.00103 -0.00169
Si1 -0.00493 -0.23904 0.06191
Si2 -0.00003 0.00139 0.00472
Si3 0.00223 -0.02595 -0.02862
Si4 0.00036 0.00391 -0.00136
Fe1 -0.00006 -0.00031 0.00100
Fe2 0.00039 0.00344 -0.00840
Fe3 0.00099 0.01265 -0.01584
Se1 0.00085 0.15239 -0.01093
Se2 -0.00001 -0.00024 -0.00025
Se3 0.00029 -0.00214 0.00118
Se4 -0.00017 -0.00120 -0.00083
Se5 -0.00085 0.00206 0.00070
Se6 0.00001 -0.00047 -0.00074
Se7 -0.00068 0.00766 0.00775
Se8 -0.00152 -0.00338 0.01882
Se9 0.00461 0.05934 -0.06607
Se10 0.00020 -0.01220 -0.00051
Se11 0.00038 -0.00276 0.00286
Se12 -0.00214 0.04382 0.03630

Si1 moved by 0.00004 -0.01500 -0.00001
F1 0.00022 -0.00117 -0.00342
Si1 0.00396 0.22389 -0.05239
Si2 -0.00046 -0.00446 0.00987
Si3 -0.00201 0.02665 0.02803
Si4 0.00047 0.00130 -0.00363
Fe1 -0.00005 -0.00020 0.00730
Fe2 0.00029 0.00454 -0.00909
Fe3 0.00067 0.01012 -0.01256
Se1 -0.00155 -0.14259 0.00615
Se2 -0.00007 0.00081 -0.00416
Se3 0.00018 -0.00126 0.00214
Se4 -0.00003 0.00207 -0.00255
Se5 -0.00078 0.00178 0.00246
Se6 0.00033 0.00163 -0.00555
Se7 0.00015 -0.00962 -0.00400
Se8 -0.00169 -0.00198 0.01914
Se9 -0.00419 -0.05577 0.06199
Se10 0.00053 -0.01180 -0.00268
Se11 0.00049 -0.00179 0.00277
Se12 0.00355 -0.04212 -0.03982

Si1 moved by 0.00227 0.00006 0.01483
F1 0.00085 -0.00265 -0.01136
Si1 -0.00992 0.05669 -0.28367
Si2 -0.00135 -0.00366 0.02158
Si3 -0.00107 -0.02726 0.00047
Si4 0.00033 0.00278 -0.00235
Fe1 -0.00001 -0.00006 0.00999
Fe2 0.00016 0.00394 -0.00856
Fe3 0.00051 0.00898 -0.01104
Se1 -0.00065 -0.01305 0.02556
Se2 -0.00010 0.00132 -0.00602
Se3 0.00023 -0.00184 0.00164
Se4 0.00000 0.00233 -0.00466
Se5 -0.00060 0.00187 0.00138
Se6 0.00047 0.00190 -0.00842
Se7 -0.00012 0.00378 0.00592
Se8 -0.00177 -0.00126 0.01921
Se9 0.01822 -0.06199 0.12789
Se10 0.00068 -0.01159 -0.00367
Se11 0.00053 -0.00236 0.00305
Se12 -0.00641 0.04214 0.12306

Si1 moved by -0.00227 -0.00006 -0.01483
F1 -0.00056 0.00250 0.00639
Si1 0.00574 -0.05349 0.29771
Si2 0.00087 0.00062 -0.00721
Si3 0.00129 0.02921 -0.00050
Si4 0.00050 0.00246 -0.00256
Fe1 -0.00010 -0.00043 -0.00175
Fe2 0.00052 0.00403 -0.00891
Fe3 0.00115 0.01386 -0.01745
Se1 -0.00017 0.01134 -0.02869
Se2 0.00002 -0.00077 0.00168
Se3 0.00024 -0.00157 0.00164
Se4 -0.00020 -0.00147 0.00135
Se5 -0.00103 0.00201 0.00172
Se6 -0.00014 -0.00077 0.00218
Se7 -0.00040 -0.00596 -0.00241
Se8 -0.00144 -0.00413 0.01877
Se9 -0.01534 0.06168 -0.13087
Se10 0.00005 -0.01244 0.00051
Se11 0.00033 -0.00224 0.00254
Se12 0.00865 -0.04442 -0.13414

Si2 moved by 0.01496 -0.00007 0.00116
F1 0.01580 0.00072 0.00054
Si1 -0.00030 -0.00141 0.00378
Si2 -0.13996 -0.00467 -0.00699
Si3 0.00010 0.00063 -0.00003
Si4 0.00041 0.00263 -0.00243
Fe1 0.00184 -0.00142 0.00599
Fe2 0.00033 0.00399 -0.00871
Fe3 0.00069 0.01138 -0.01426
Se1 -0.00044 -0.00056 -0.00171
Se2 -0.00094 0.00047 -0.00234
Se3 0.00024 -0.00170 0.00163
Se4 0.10790 0.00228 0.00675
Se5 -0.00080 0.00195 0.00153
Se6 0.01559 0.00204 -0.00202
Se7 -0.00026 -0.00104 0.00179
Se8 -0.00154 -0.00269 0.01899
Se9 -0.00020 0.00104 -0.00228
Se10 0.00048 -0.01198 -0.00160
Se11 0.00043 -0.00231 0.00278
Se12 0.00064 0.00067 -0.00142

Si2 moved by -0.01496 0.00007 -0.00116
F1 -0.01580 0.00114 -0.00180
Si1 -0.00041 -0.00142 0.00378
Si2 0.13971 -0.00736 0.01808
Si3 0.00009 0.00063 -0.00004
Si4 0.00041 0.00263 -0.00243
Fe1 -0.00197 0.00090 0.00244
Fe2 0.00035 0.00398 -0.00871
Fe3 0.00096 0.01139 -0.01415
Se1 -0.00042 -0.00056 -0.00171
Se2 0.00085 0.00008 -0.00208
Se3 0.00024 -0.00170 0.00163
Se4 -0.10811 0.00470 -0.00971
Se5 -0.00082 0.00194 0.00154
Se6 -0.01515 0.00000 -0.00515
Se7 -0.00026 -0.00104 0.00179
Se8 -0.00166 -0.00270 0.01894
Se9 0.00059 0.00105 -0.00220
Se10 0.00025 -0.01200 -0.00155
Se11 0.00044 -0.00231 0.00278
Se12 0.00072 0.00067 -0.00142

Si2 moved by -0.00004 0.01500 0.00001
F1 -0.01237 0.11505 0.16267
Si1 -0.00017 0.00153 0.00158
Si2 0.00779 -0.37328 -0.09394
Si3 0.00006 0.00119 0.00031
Si4 0.00045 0.00257 -0.00263
Fe1 -0.00337 -0.02225 0.02021
Fe2 0.00040 0.00400 -0.00877
Fe3 0.00099 0.01070 -0.01512
Se1 -0.00050 -0.00279 -0.00054
Se2 0.00097 0.00381 -0.00728
Se3 0.00025 -0.00166 0.00173
Se4 -0.00032 0.16837 -0.00409
Se5 -0.00090 0.00192 0.00170
Se6 0.00701 0.10714 -0.07549
Se7 -0.00026 -0.00127 0.00173
Se8 -0.00153 -0.00283 0.01912
Se9 0.00033 0.00126 -0.00409
Se10 0.00027 -0.01148 -0.00086
Se11 0.00039 -0.00218 0.00288
Se12 0.00049 0.00019 0.00090

Si2 moved by 0.00004 -0.01500 -0.00001
F1 0.01307 -0.11469 -0.17313
Si1 -0.00053 -0.00433 0.00595
Si2 -0.00817 0.36892 0.10903
Si3 0.00012 0.00007 -0.00037
Si4 0.00037 0.00268 -0.00223
Fe1 0.00322 0.02198 -0.01210
Fe2 0.00028 0.00397 -0.00865
Fe3 0.00067 0.01211 -0.01334
Se1 -0.00036 0.00166 -0.00287
Se2 -0.00104 -0.00338 0.00280
Se3 0.00023 -0.00175 0.00153
Se4 -0.00001 -0.16389 0.00139
Se5 -0.00073 0.00197 0.00137
Se6 -0.00703 -0.10891 0.07359
Se7 -0.00027 -0.00081 0.00185
Se8 -0.00168 -0.00257 0.01882
Se9 0.00006 0.00079 -0.00029
Se10 0.00045 -0.01252 -0.00229
Se11 0.00047 -0.00244 0.00268
Se12 0.00087 0.00114 -0.00374

Si2 moved by 0.00227 0.00006 0.01483
F1 -0.02249 0.15523 0.35323
Si1 -0.00145 -0.00397 0.01813
Si2 0.00371 -0.09063 -0.49238
Si3 0.00001 0.00325 0.00116
Si4 0.00023 0.00254 -0.00163
Fe1 0.00051 0.00993 0.01741
Fe2 0.00007 0.00414 -0.00811
Fe3 0.00030 0.00788 -0.00886
Se1 -0.00030 0.00224 -0.00349
Se2 -0.00076 0.00298 -0.00245
Se3 0.00022 -0.00174 0.00119
Se4 0.02232 0.00955 0.02658
Se5 -0.00045 0.00229 0.00088
Se6 -0.00299 -0.08629 0.09387
Se7 -0.00017 -0.00137 0.00047
Se8 -0.00180 -0.00081 0.01922
Se9 0.00051 -0.00006 -0.00747
Se10 0.00089 -0.01129 -0.00454
Se11 0.00061 -0.00278 0.00233
Se12 0.00103 -0.00109 -0.00553

Si2 moved by -0.00227 -0.00006 -0.01483
F1 0.02638 -0.17192 -0.38675
Si1 0.00075 0.00108 -0.01067
Si2 -0.00755 0.11004 0.53162
Si3 0.00018 -0.00209 -0.00124
Si4 0.00059 0.00274 -0.00322
Fe1 -0.00054 -0.01021 -0.00900
Fe2 0.00062 0.00384 -0.00935
Fe3 0.00138 0.01518 -0.01986
Se1 -0.00057 -0.00333 0.00016
Se2 0.00069 -0.00253 -0.00171
Se3 0.00026 -0.00168 0.00206
Se4 -0.02228 -0.00977 -0.03041
Se5 -0.00118 0.00162 0.00218
Se6 0.00275 0.08243 -0.09620
Se7 -0.00035 -0.00069 0.00311
Se8 -0.00141 -0.00464 0.01883
Se9 -0.00013 0.00215 0.00308
Se10 -0.00017 -0.01285 0.00142
Se11 0.00026 -0.00186 0.00324
Se12 0.00033 0.00250 0.00271

Si3 moved by 0.01496 -0.00007 0.00116
F1 0.00031 -0.00004 -0.00240
Si1 -0.00490 -0.00138 0.00342
Si2 -0.00023 -0.00154 0.00712
Si3 -0.13396 -0.00075 -0.00700
Si4 0.00030 0.00262 -0.00244
Fe1 -0.00005 -0.00026 0.00410
Fe2 0.00037 0.00401 -0.00873
Fe3 0.00083 0.01140 -0.01423
Se1 0.00884 -0.00077 -0.00136
Se2 -0.00004 0.00028 -0.00218
Se3 0.00051 -0.00170 0.00167
Se4 -0.00008 0.00042 -0.00164
Se5 -0.00074 0.00195 0.00154
Se6 0.00017 0.00057 -0.00310
Se7 0.11842 0.00021 0.00803
Se8 -0.00162 -0.00271 0.01898
Se9 0.00230 0.00105 -0.00206
Se10 0.00036 -0.01200 -0.00158
Se11 -0.00006 -0.00230 0.00273
Se12 0.00926 0.00094 -0.00089

Si3 moved by -0.01496 0.00007 -0.00116
F1 -0.00003 -0.00005 -0.00248
Si1 0.00420 -0.00143 0.00409
Si2 -0.00024 -0.00153 0.00713
Si3 0.13360 -0.00194 0.01370
Si4 0.00052 0.00262 -0.00243
Fe1 -0.00006 -0.00026 0.00410
Fe2 0.00031 0.00397 -0.00872
Fe3 0.00083 0.01140 -0.01421
Se1 -0.00965 -0.00057 -0.00290
Se2 -0.00004 0.00028 -0.00218
Se3 -0.00004 -0.00171 0.00161
Se4 -0.00013 0.00042 -0.00165
Se5 -0.00089 0.00193 0.00154
Se6 0.00017 0.00057 -0.00310
Se7 -0.11848 0.00104 -0.01014
Se8 -0.00158 -0.00269 0.01895
Se9 -0.00190 0.00103 -0.00241
Se10 0.00036 -0.01200 -0.00157
Se11 0.00092 -0.00230 0.00281
Se12 -0.00788 0.00121 -0.00214

Si3 moved by -0.00004 0.01500 0.00001
F1 0.00030 -0.00042 -0.00470
Si1 0.00179 -0.02737 -0.02479
Si2 -0.00045 -0.00101 0.00998
Si3 -0.00388 -0.21762 0.05188
Si4 0.00062 0.00333 -0.00435
Fe1 -0.00004 -0.00022 0.00452
Fe2 0.00034 0.00360 -0.00980
Fe3 0.00080 0.01109 -0.01399
Se1 -0.00339 0.04214 0.03772
Se2 -0.00004 0.00037 -0.00246
Se3 0.00011 -0.00179 0.00278
Se4 -0.00007 0.00034 -0.00213
Se5 -0.00096 0.00057 0.00289
Se6 0.00020 0.00057 -0.00366
Se7 0.00403 0.05496 -0.06114
Se8 -0.00162 -0.00232 0.01934
Se9 -0.00023 0.00924 0.00377
Se10 0.00038 -0.01213 -0.00173
Se11 0.00038 -0.00106 0.00458
Se12 0.00175 0.13773 -0.00871

Si3 moved by 0.00004 -0.01500 -0.00001
F1 -0.00001 0.00030 -0.00033
Si1 -0.00252 0.02523 0.03278
Si2 -0.00004 -0.00213 0.00452
Si3 0.00433 0.23108 -0.05399
Si4 0.00021 0.00185 -0.00066
Fe1 -0.00006 -0.00029 0.00380
Fe2 0.00034 0.00438 -0.00768
Fe3 0.00085 0.01166 -0.01439
Se1 0.00247 -0.04376 -0.04048
Se2 -0.00003 0.00020 -0.00197
Se3 0.00036 -0.00158 0.00056
Se4 -0.00013 0.00055 -0.00124
Se5 -0.00068 0.00328 0.00028
Se6 0.00014 0.00061 -0.00263
Se7 -0.00458 -0.05855 0.06439
Se8 -0.00158 -0.00304 0.01861
Se9 0.00064 -0.00727 -0.00840
Se10 0.00035 -0.01186 -0.00146
Se11 0.00048 -0.00351 0.00105
Se12 -0.00055 -0.14715 0.00723

Si3 moved by 0.00227 0.00006 0.01483
F1 0.00026 -0.00010 -0.00349
Si1 -0.00155 -0.02962 0.00412
Si2 -0.00033 -0.00121 0.00839
Si3 -0.00627 0.04856 -0.29047
Si4 -0.00019 0.00535 0.00400
Fe1 -0.00004 -0.00025 0.00420
Fe2 0.00020 0.00295 -0.00582
Fe3 0.00083 0.01158 -0.01412
Se1 -0.00821 0.04351 0.12848
Se2 -0.00004 0.00029 -0.00231
Se3 0.00055 -0.00169 -0.00106
Se4 -0.00008 0.00032 -0.00188
Se5 -0.00038 0.00415 -0.00288
Se6 0.00017 0.00050 -0.00326
Se7 0.01516 -0.06040 0.13090
Se8 -0.00159 -0.00299 0.01834
Se9 0.00036 0.00589 0.00186
Se10 0.00037 -0.01167 -0.00159
Se11 0.00036 -0.00571 0.00117
Se12 0.00041 -0.00947 0.02543

Si3 moved by -0.00227 -0.00006 -0.01483
F1 0.00003 0.00001 -0.00145
Si1 0.00082 0.02596 0.00316
Si2 -0.00015 -0.00187 0.00596
Si3 0.00992 -0.05344 0.28394
Si4 0.00102 -0.00007 -0.00891
Fe1 -0.00007 -0.00027 0.00404
Fe2 0.00049 0.00499 -0.01163
Fe3 0.00083 0.01121 -0.01430
Se1 0.00647 -0.04097 -0.12363
Se2 -0.00003 0.00026 -0.00208
Se3 -0.00007 -0.00170 0.00437
Se4 -0.00012 0.00053 -0.00144
Se5 -0.00125 -0.00027 0.00599
Se6 0.00016 0.00064 -0.00297
Se7 -0.01818 0.06075 -0.12893
Se8 -0.00161 -0.00239 0.01961
Se9 0.00003 -0.00367 -0.00622
Se10 0.00035 -0.01232 -0.00156
Se11 0.00049 0.00108 0.00445
Se12 0.00089 0.01155 -0.02840

Si4 moved by 0.01496 -0.00007 0.00116
F1 0.00014 -0.00003 -0.00237
Si1 -0.00040 -0.00139 0.00368
Si2 -0.00023 -0.00151 0.00702
Si3 -0.00001 0.00068 -0.00014
Si4 -0.12765 0.00169 -0.01502
Fe1 -0.00006 -0.00023 0.00402
Fe2 -0.00037 0.00293 -0.00899
Fe3 0.00074 0.01130 -0.01390
Se1 -0.00038 -0.00059 -0.00165
Se2 0.00004 0.00028 -0.00215
Se3 0.10480 -0.00017 0.01209
Se4 -0.00010 0.00039 -0.00162
Se5 0.01036 0.00185 0.00265
Se6 0.00017 0.00056 -0.00305
Se7 0.00033 -0.00103 0.00187
Se8 -0.00040 -0.00230 0.01820
Se9 0.00018 0.00103 -0.00220
Se10 0.00038 -0.01184 -0.00124
Se11 0.01167 -0.00231 0.00414
Se12 0.00078 0.00065 -0.00136

Si4 moved by -0.01496 0.00007 -0.00116
F1 0.00015 -0.00006 -0.00253
Si1 -0.00030 -0.00145 0.00383
Si2 -0.00024 -0.00155 0.00726
Si3 0.00019 0.00057 0.00007
Si4 0.12892 -0.00055 0.00436
Fe1 -0.00005 -0.00028 0.00418
Fe2 0.00106 0.00511 -0.00853
Fe3 0.00091 0.01150 -0.01453
Se1 -0.00049 -0.00055 -0.00177
Se2 -0.00011 0.00027 -0.00221
Se3 -0.10467 0.00013 -0.00388
Se4 -0.00010 0.00044 -0.00168
Se5 -0.01208 0.00156 0.00139
Se6 0.00017 0.00058 -0.00315
Se7 -0.00085 -0.00105 0.00169
Se8 -0.00279 -0.00308 0.01970
Se9 0.00021 0.00106 -0.00225
Se10 0.00033 -0.01216 -0.00189
Se11 -0.01083 -0.00118 0.00142
Se12 0.00059 0.00070 -0.00147

Si4 moved by -0.00004 0.01500 0.00001
F1 0.00014 -0.00003 -0.00240
Si1 -0.00036 -0.00011 0.00391
Si2 -0.00023 -0.00159 0.00705
Si3 -0.00013 0.00130 0.00283
Si4 0.00172 -0.24582 -0.01470
Fe1 -0.00003 -0.00034 0.00410
Fe2 0.00067 0.03451 -0.01017
Fe3 0.00092 0.01122 -0.01447
Se1 -0.00040 -0.00154 -0.00196
Se2 -0.00002 0.00020 -0.00238
Se3 -0.00544 0.05054 0.06924
Se4 -0.00011 0.00044 -0.00165
Se5 0.00321 0.02974 -0.03639
Se6 0.00017 0.00058 -0.00309
Se7 -0.00014 -0.00201 0.00022
Se8 -0.00175 -0.00456 0.01980
Se9 0.00022 0.00081 -0.00263
Se10 0.00051 -0.01212 -0.00210
Se11 0.00034 0.13755 -0.01341
Se12 0.00071 0.00120 -0.00179

Si4 moved by 0.00004 -0.01500 -0.00001
F1 0.00015 -0.00007 -0.00252
Si1 -0.00034 -0.00272 0.00360
Si2 -0.00024 -0.00148 0.00726
Si3 0.00030 -0.00017 -0.00273
Si4 -0.00086 0.26344 0.00889
Fe1 -0.00008 -0.00018 0.00411
Fe2 0.00006 -0.02688 -0.00775
Fe3 0.00074 0.01146 -0.01397
Se1 -0.00045 0.00042 -0.00156
Se2 -0.00005 0.00037 -0.00197
Se3 0.00579 -0.05475 -0.06503
Se4 -0.00010 0.00040 -0.00165
Se5 -0.00466 -0.02599 0.03828
Se6 0.00017 0.00057 -0.00312
Se7 -0.00038 0.00000 0.00336
Se8 -0.00148 -0.00083 0.01839
Se9 0.00017 0.00128 -0.00183
Se10 0.00023 -0.01188 -0.00112
Se11 0.00041 -0.15318 0.02046
Se12 0.00066 0.00020 -0.00109

Si4 moved by 0.00227 0.00006 0.01483
F1 0.00018 -0.00016 -0.00293
Si1 -0.00036 -0.00029 0.00384
Si2 -0.00030 -0.00172 0.00792
Si3 -0.00044 -0.00120 0.00649
Si4 -0.01120 -0.01312 -0.24569
Fe1 -0.00005 -0.00015 0.00441
Fe2 0.00147 0.00005 -0.03094
Fe3 0.00062 0.01107 -0.01270
Se1 -0.00022 -0.00129 -0.00398
Se2 -0.00001 0.00030 -0.00251
Se3 0.01700 0.05792 0.11335
Se4 -0.00008 0.00058 -0.00187
Se5 -0.00878 -0.03280 0.13440
Se6 0.00019 0.00068 -0.00341
Se7 -0.00003 -0.00148 0.00045
Se8 -0.00105 0.00064 0.01770
Se9 0.00023 0.00096 -0.00276
Se10 0.00015 -0.01154 0.00010
Se11 0.00193 -0.01094 0.02065
Se12 0.00077 0.00249 -0.00251

Si4 moved by -0.00227 -0.00006 -0.01483
F1 0.00011 0.00006 -0.00198
Si1 -0.00034 -0.00253 0.00367
Si2 -0.00017 -0.00134 0.00637
Si3 0.00062 0.00240 -0.00644
Si4 0.00892 0.01144 0.24669
Fe1 -0.00005 -0.00037 0.00380
Fe2 -0.00087 0.00817 0.01354
Fe3 0.00105 0.01171 -0.01584
Se1 -0.00064 0.00015 0.00051
Se2 -0.00006 0.00026 -0.00184
Se3 -0.01428 -0.05916 -0.10864
Se4 -0.00013 0.00025 -0.00143
Se5 0.00804 0.04049 -0.13850
Se6 0.00014 0.00047 -0.00280
Se7 -0.00049 -0.00057 0.00311
Se8 -0.00219 -0.00614 0.02046
Se9 0.00016 0.00113 -0.00169
Se10 0.00060 -0.01247 -0.00333
Se11 -0.00099 0.00718 -0.01530
Se12 0.00059 -0.00112 -0.00036

Fe1 moved by 0.01496 -0.00007 0.00116
F1 0.00117 0.00023 -0.00359
Si1 -0.00044 -0.00167 0.00430
Si2 0.00171 -0.00348 0.00844
Si3 0.00009 0.00066 -0.00002
Si4 0.00040 0.00265 -0.00240
Fe1 -0.09215 -0.00912 -0.00805
Fe2 0.00023 0.00400 -0.00868
Fe3 0.00313 0.01082 -0.01441
Se1 -0.00042 -0.00042 -0.00180
Se2 0.05313 0.00685 0.00664
Se3 0.00025 -0.00172 0.00162
Se4 0.00234 0.00147 -0.00160
Se5 -0.00078 0.00201 0.00152
Se6 0.02984 0.00364 0.00073
Se7 -0.00026 -0.00103 0.00176
Se8 -0.00191 -0.00240 0.01855
Se9 0.00035 0.00113 -0.00236
Se10 0.00213 -0.01195 -0.00177
Se11 0.00046 -0.00234 0.00277
Se12 0.00071 0.00065 -0.00165

Fe1 moved by -0.01496 0.00007 -0.00116
F1 -0.00090 -0.00035 -0.00135
Si1 -0.00026 -0.00118 0.00326
Si2 -0.00218 0.00039 0.00599
Si3 0.00009 0.00059 -0.00006
Si4 0.00042 0.00260 -0.00245
Fe1 0.09176 0.00768 0.01480
Fe2 0.00045 0.00396 -0.00874
Fe3 -0.00148 0.01195 -0.01391
Se1 -0.00044 -0.00070 -0.00163
Se2 -0.05296 -0.00345 -0.00869
Se3 0.00023 -0.00169 0.00163
Se4 -0.00257 -0.00073 -0.00161
Se5 -0.00085 0.00188 0.00154
Se6 -0.02946 -0.00421 -0.00813
Se7 -0.00027 -0.00104 0.00182
Se8 -0.00128 -0.00299 0.01940
Se9 0.00005 0.00097 -0.00210
Se10 -0.00142 -0.01209 -0.00136
Se11 0.00041 -0.00228 0.00279
Se12 0.00065 0.00069 -0.00120

Fe1 moved by -0.00004 0.01500 0.00001
F1 0.00068 0.00383 -0.00591
Si1 -0.00036 -0.00147 0.00394
Si2 -0.00231 -0.02362 0.01770
Si3 0.00009 0.00066 -0.00003
Si4 0.00043 0.00255 -0.00232
Fe1 -0.00498 -0.07438 -0.04300
Fe2 0.00040 0.00395 -0.00828
Fe3 0.00006 0.00482 -0.01391
Se1 -0.00043 -0.00069 -0.00166
Se2 0.00462 0.04330 0.02433
Se3 0.00027 -0.00164 0.00159
Se4 0.00058 0.01138 -0.00416
Se5 -0.00094 0.00200 0.00140
Se6 0.00279 0.04257 0.00830
Se7 -0.00026 -0.00104 0.00176
Se8 -0.00145 -0.00355 0.01864
Se9 0.00021 0.00120 -0.00241
Se10 -0.00043 -0.00831 0.00260
Se11 0.00037 -0.00223 0.00280
Se12 0.00068 0.00066 -0.00139

Fe1 moved by 0.00004 -0.01500 -0.00001
F1 -0.00039 -0.00391 0.00103
Si1 -0.00034 -0.00135 0.00355
Si2 0.00185 0.02060 -0.00351
Si3 0.00009 0.00059 -0.00005
Si4 0.00039 0.00271 -0.00254
Fe1 0.00469 0.07430 0.05151
Fe2 0.00028 0.00401 -0.00915
Fe3 0.00159 0.01804 -0.01466
Se1 -0.00043 -0.00045 -0.00176
Se2 -0.00453 -0.04204 -0.02757
Se3 0.00021 -0.00177 0.00167
Se4 -0.00072 -0.01050 0.00072
Se5 -0.00069 0.00190 0.00168
Se6 -0.00253 -0.04268 -0.01554
Se7 -0.00027 -0.00103 0.00182
Se8 -0.00175 -0.00180 0.01928
Se9 0.00019 0.00089 -0.00204
Se10 0.00117 -0.01580 -0.00577
Se11 0.00050 -0.00239 0.00276
Se12 0.00068 0.00068 -0.00143

Fe1 moved by 0.00227 0.00006 0.01483
F1 0.00025 -0.00384 -0.00482
Si1 -0.00083 -0.00453 0.00971
Si2 0.00083 0.01389 0.02012
Si3 0.00009 0.00097 0.00005
Si4 0.00031 0.00263 -0.00211
Fe1 -0.02036 -0.04826 -0.06863
Fe2 0.00009 0.00421 -0.00870
Fe3 0.00114 0.01325 -0.00772
Se1 -0.00036 0.00133 -0.00278
Se2 0.01318 0.02261 0.02859
Se3 0.00022 -0.00177 0.00142
Se4 -0.00109 -0.00597 0.00235
Se5 -0.00056 0.00207 0.00125
Se6 0.00647 0.01503 0.02095
Se7 -0.00024 -0.00097 0.00144
Se8 -0.00228 -0.00151 0.02015
Se9 0.00034 0.00212 -0.00356
Se10 0.00133 -0.00926 -0.00615
Se11 0.00055 -0.00255 0.00268
Se12 0.00092 0.00055 -0.00424

Fe1 moved by -0.00227 -0.00006 -0.01483
F1 0.00001 0.00374 -0.00007
Si1 0.00013 0.00171 -0.00222
Si2 -0.00137 -0.01686 -0.00607
Si3 0.00010 0.00026 -0.00012
Si4 0.00051 0.00263 -0.00275
Fe1 0.01940 0.04719 0.07748
Fe2 0.00059 0.00377 -0.00874
Fe3 0.00062 0.00965 -0.02057
Se1 -0.00051 -0.00246 -0.00063
Se2 -0.01198 -0.02112 -0.03256
Se3 0.00025 -0.00164 0.00184
Se4 0.00093 0.00708 -0.00635
Se5 -0.00106 0.00182 0.00182
Se6 -0.00663 -0.01477 -0.02737
Se7 -0.00028 -0.00110 0.00214
Se8 -0.00093 -0.00386 0.01785
Se9 0.00005 -0.00004 -0.00086
Se10 -0.00058 -0.01473 0.00289
Se11 0.00032 -0.00208 0.00289
Se12 0.00044 0.00080 0.00142

Fe2 moved by 0.01496 -0.00007 0.00116
F1 0.00013 -0.00001 -0.00229
Si1 -0.00033 -0.00134 0.00359
Si2 -0.00023 -0.00147 0.00690
Si3 0.00012 0.00057 -0.00001
Si4 -0.00024 0.00268 -0.00284
Fe1 -0.00014 -0.00016 0.00386
Fe2 -0.07780 -0.00032 -0.01663
Fe3 -0.00099 0.01109 -0.01344
Se1 -0.00045 -0.00061 -0.00172
Se2 0.00028 0.00028 -0.00209
Se3 0.00173 -0.00202 0.00137
Se4 -0.00008 0.00036 -0.00158
Se5 0.02699 0.00278 0.00537
Se6 0.00017 0.00055 -0.00300
Se7 -0.00033 -0.00100 0.00178
Se8 0.00426 -0.00223 0.01702
Se9 0.00019 0.00102 -0.00218
Se10 -0.00009 -0.01153 -0.00095
Se11 0.04615 0.00068 0.00818
Se12 0.00065 0.00070 -0.00135

Fe2 moved by -0.01496 0.00007 -0.00116
F1 0.00015 -0.00008 -0.00261
Si1 -0.00037 -0.00150 0.00393
Si2 -0.00024 -0.00158 0.00736
Si3 0.00007 0.00073 -0.00017
Si4 0.00114 0.00253 -0.00198
Fe1 0.00003 -0.00034 0.00434
Fe2 0.07887 0.00844 -0.00157
Fe3 0.00262 0.01179 -0.01499
Se1 -0.00042 -0.00052 -0.00165
Se2 -0.00035 0.00027 -0.00228
Se3 -0.00113 -0.00125 0.00184
Se4 -0.00013 0.00047 -0.00171
Se5 -0.02904 -0.00106 -0.00337
Se6 0.00017 0.00059 -0.00320
Se7 -0.00020 -0.00109 0.00182
Se8 -0.00731 -0.00310 0.02089
Se9 0.00020 0.00107 -0.00226
Se10 0.00073 -0.01249 -0.00209
Se11 -0.04552 -0.00350 -0.00085
Se12 0.00071 0.00062 -0.00146

Fe2 moved by -0.00004 0.01500 0.00001
F1 0.00015 -0.00007 -0.00256
Si1 -0.00035 -0.00197 0.00373
Si2 -0.00024 -0.00152 0.00732
Si3 0.00018 0.00021 -0.00103
Si4 -0.00024 0.03317 -0.00649
Fe1 -0.00005 -0.00029 0.00434
Fe2 -0.00228 -0.07485 -0.03265
Fe3 0.00120 0.01168 -0.01697
Se1 -0.00043 -0.00016 -0.00182
Se2 -0.00015 0.00044 -0.00183
Se3 -0.00121 -0.00761 0.00261
Se4 -0.00011 0.00043 -0.00169
Se5 0.00343 0.03026 0.01832
Se6 0.00015 0.00047 -0.00317
Se7 -0.00040 -0.00040 0.00290
Se8 -0.00255 0.01118 0.01086
Se9 0.00019 0.00116 -0.00210
Se10 0.00125 -0.01477 -0.00176
Se11 0.00081 0.01212 0.02329
Se12 0.00067 0.00053 -0.00131

Fe2 moved by 0.00004 -0.01500 -0.00001
F1 0.00014 -0.00003 -0.00238
Si1 -0.00035 -0.00086 0.00381
Si2 -0.00023 -0.00155 0.00701
Si3 -0.00001 0.00099 0.00105
Si4 0.00102 -0.02820 0.00182
Fe1 -0.00006 -0.00023 0.00389
Fe2 0.00304 0.08435 0.01532
Fe3 0.00049 0.01123 -0.01167
Se1 -0.00042 -0.00097 -0.00164
Se2 0.00007 0.00011 -0.00254
Se3 0.00165 0.00416 0.00078
Se4 -0.00010 0.00041 -0.00162
Se5 -0.00507 -0.02800 -0.01625
Se6 0.00018 0.00067 -0.00305
Se7 -0.00012 -0.00166 0.00066
Se8 -0.00075 -0.01636 0.02710
Se9 0.00021 0.00094 -0.00237
Se10 -0.00049 -0.00944 -0.00151
Se11 0.00011 -0.01640 -0.01687
Se12 0.00069 0.00084 -0.00155

Fe2 moved by 0.00227 0.00006 0.01483
F1 0.00017 -0.00016 -0.00284
Si1 -0.00036 -0.00107 0.00393
Si2 -0.00029 -0.00159 0.00776
Si3 -0.00014 -0.00044 0.00291
Si4 0.00188 0.00181 -0.02486
Fe1 -0.00004 0.00017 0.00411
Fe2 -0.01428 -0.02115 -0.07317
Fe3 0.00004 0.01212 -0.00936
Se1 -0.00033 -0.00076 -0.00289
Se2 0.00015 0.00016 -0.00321
Se3 0.00036 -0.00068 0.00907
Se4 -0.00007 0.00051 -0.00184
Se5 0.00326 0.01211 0.02629
Se6 0.00020 0.00069 -0.00330
Se7 -0.00018 -0.00096 0.00084
Se8 -0.00013 -0.01453 0.02585
Se9 0.00022 0.00106 -0.00249
Se10 -0.00128 -0.00912 0.00513
Se11 0.01010 0.02028 0.04010
Se12 0.00072 0.00156 -0.00203

Fe2 moved by -0.00227 -0.00006 -0.01483
F1 0.00012 0.00006 -0.00212
Si1 -0.00034 -0.00177 0.00364
Si2 -0.00019 -0.00148 0.00659
Si3 0.00032 0.00167 -0.00292
Si4 -0.00088 0.00383 0.01971
Fe1 -0.00007 -0.00070 0.00415
Fe2 0.01468 0.02765 0.05581
Fe3 0.00164 0.01089 -0.01942
Se1 -0.00053 -0.00036 -0.00056
Se2 -0.00023 0.00038 -0.00119
Se3 0.00020 -0.00297 -0.00546
Se4 -0.00014 0.00034 -0.00149
Se5 -0.00573 -0.00866 -0.02307
Se6 0.00014 0.00045 -0.00293
Se7 -0.00034 -0.00110 0.00273
Se8 -0.00296 0.00985 0.01161
Se9 0.00018 0.00104 -0.00198
Se10 0.00202 -0.01510 -0.00857
Se11 -0.00853 -0.02381 -0.03369
Se12 0.00064 -0.00020 -0.00084

Fe3 moved by 0.01496 -0.00007 0.00116
F1 0.00018 -0.00004 -0.00239
Si1 -0.00035 -0.00139 0.00370
Si2 -0.00037 -0.00144 0.00707
Si3 0.00009 0.00061 -0.00003
Si4 0.00036 0.00270 -0.00252
Fe1 0.00221 -0.00096 0.00446
Fe2 -0.00140 0.00413 -0.00887
Fe3 -0.10413 0.01214 -0.02555
Se1 -0.00043 -0.00058 -0.00171
Se2 0.00184 0.00119 -0.00183
Se3 0.00036 -0.00175 0.00165
Se4 0.00011 0.00042 -0.00162
Se5 -0.00008 0.00204 0.00166
Se6 -0.00046 0.00048 -0.00311
Se7 -0.00026 -0.00103 0.00180
Se8 0.05446 -0.00344 0.02594
Se9 0.00020 0.00104 -0.00221
Se10 0.04691 -0.01239 0.00215
Se11 0.00008 -0.00239 0.00278
Se12 0.00068 0.00068 -0.00139

Fe3 moved by -0.01496 0.00007 -0.00116
F1 0.00011 -0.00006 -0.00253
Si1 -0.00035 -0.00145 0.00382
Si2 -0.00010 -0.00163 0.00724
Si3 0.00009 0.00063 -0.00004
Si4 0.00046 0.00255 -0.00235
Fe1 -0.00229 0.00044 0.00363
Fe2 0.00206 0.00385 -0.00857
Fe3 0.10609 0.01437 -0.00658
Se1 -0.00043 -0.00055 -0.00172
Se2 -0.00199 -0.00115 -0.00201
Se3 0.00011 -0.00166 0.00161
Se4 -0.00032 0.00042 -0.00168
Se5 -0.00154 0.00186 0.00140
Se6 0.00080 0.00068 -0.00309
Se7 -0.00026 -0.00104 0.00178
Se8 -0.05789 -0.00237 0.01498
Se9 0.00019 0.00105 -0.00224
Se10 -0.04623 -0.01436 -0.00501
Se11 0.00080 -0.00224 0.00278
Se12 0.00068 0.00067 -0.00144

Fe3 moved by -0.00004 0.01500 0.00001
F1 0.00000 0.00090 -0.00044
Si1 -0.00016 -0.00016 0.00129
Si2 0.00005 -0.00214 0.00336
Si3 0.00007 0.00031 0.00023
Si4 0.00027 0.00272 -0.00296
Fe1 -0.00079 -0.00669 0.00631
Fe2 -0.00024 0.00456 -0.00860
Fe3 -0.00419 -0.07962 0.03490
Se1 -0.00045 -0.00132 -0.00141
Se2 0.00510 0.05781 -0.05456
Se3 0.00016 -0.00159 0.00202
Se4 -0.00031 0.00033 -0.00004
Se5 -0.00024 0.00242 0.00104
Se6 0.00002 0.00099 -0.00197
Se7 -0.00028 -0.00105 0.00192
Se8 -0.00176 -0.01259 0.01423
Se9 0.00015 0.00065 -0.00165
Se10 0.00134 0.03608 0.00279
Se11 0.00068 -0.00243 0.00390
Se12 0.00059 0.00084 -0.00036

Fe3 moved by 0.00004 -0.01500 -0.00001
F1 0.00029 -0.00102 -0.00452
Si1 -0.00055 -0.00269 0.00627
Si2 -0.00051 -0.00079 0.01083
Si3 0.00010 0.00088 -0.00017
Si4 0.00045 0.00283 -0.00225
Fe1 0.00071 0.00645 0.00228
Fe2 0.00064 0.00398 -0.00973
Fe3 0.00618 0.10964 -0.06706
Se1 -0.00041 0.00021 -0.00207
Se2 -0.00499 -0.05601 0.04760
Se3 0.00025 -0.00188 0.00146
Se4 0.00011 0.00049 -0.00328
Se5 -0.00098 0.00104 0.00212
Se6 0.00028 -0.00028 -0.00430
Se7 -0.00025 -0.00102 0.00167
Se8 -0.00200 0.00589 0.02925
Se9 0.00025 0.00145 -0.00282
Se10 -0.00069 -0.06736 -0.00515
Se11 0.00037 -0.00236 0.00238
Se12 0.00077 0.00054 -0.00251

Fe3 moved by 0.00227 0.00006 0.01483
F1 0.00039 -0.00086 -0.00548
Si1 -0.00061 -0.00302 0.00699
Si2 -0.00074 -0.00236 0.01266
Si3 0.00007 0.00079 0.00012
Si4 0.00056 0.00246 -0.00107
Fe1 -0.00047 0.00010 0.01062
Fe2 0.00035 0.00167 -0.00417
Fe3 -0.01697 0.06277 -0.11958
Se1 -0.00039 0.00040 -0.00230
Se2 -0.00265 -0.04550 0.04646
Se3 0.00044 -0.00142 0.00114
Se4 0.00020 0.00162 -0.00375
Se5 -0.00142 0.00308 0.00082
Se6 0.00002 0.00190 -0.00363
Se7 -0.00023 -0.00099 0.00153
Se8 0.00954 0.00021 0.06931
Se9 0.00027 0.00160 -0.00304
Se10 0.01080 -0.02124 -0.00494
Se11 0.00002 -0.00183 0.00120
Se12 0.00080 0.00062 -0.00289

Fe3 moved by -0.00227 -0.00006 -0.01483
F1 -0.00010 0.00072 0.00044
Si1 -0.00011 0.00014 0.00065
Si2 0.00027 -0.00062 0.00173
Si3 0.00010 0.00039 -0.00004
Si4 0.00017 0.00307 -0.00420
Fe1 0.00035 -0.00029 -0.00240
Fe2 0.00005 0.00697 -0.01428
Fe3 0.01761 -0.03583 0.08311
Se1 -0.00047 -0.00149 -0.00119
Se2 0.00283 0.04774 -0.05194
Se3 -0.00002 -0.00202 0.00235
Se4 -0.00041 -0.00079 0.00042
Se5 0.00018 0.00033 0.00230
Se6 0.00030 -0.00117 -0.00271
Se7 -0.00030 -0.00108 0.00205
Se8 -0.01212 -0.00730 -0.02261
Se9 0.00013 0.00051 -0.00145
Se10 -0.01005 -0.00710 0.00262
Se11 0.00103 -0.00296 0.00517
Se12 0.00056 0.00077 -0.00002

Se1 moved by 0.01496 -0.00007 0.00116
F1 0.00000 -0.00005 -0.00242
Si1 0.00828 -0.00105 0.00439
Si2 -0.00024 -0.00149 0.00708
Si3 0.00930 0.00077 0.00121
Si4 0.00047 0.00265 -0.00238
Fe1 -0.00005 -0.00025 0.00407
Fe2 0.00032 0.00397 -0.00869
Fe3 0.00083 0.01141 -0.01423
Se1 -0.01560 -0.00113 -0.00341
Se2 -0.00004 0.00027 -0.00216
Se3 0.00016 -0.00171 0.00160
Se4 0.00002 0.00040 -0.00161
Se5 -0.00085 0.00195 0.00150
Se6 0.00018 0.00056 -0.00307
Se7 0.00179 -0.00104 0.00188
Se8 -0.00159 -0.00270 0.01895
Se9 0.00263 0.00106 -0.00200
Se10 0.00036 -0.01200 -0.00156
Se11 0.00072 -0.00233 0.00279
Se12 -0.00671 0.00070 -0.00193

Se1 moved by -0.01496 0.00007 -0.00116
F1 0.00028 -0.00004 -0.00243
Si1 -0.00898 -0.00089 0.00317
Si2 -0.00023 -0.00155 0.00711
Si3 -0.00918 0.00090 -0.00048
Si4 0.00035 0.00262 -0.00244
Fe1 -0.00006 -0.00026 0.00410
Fe2 0.00036 0.00399 -0.00872
Fe3 0.00083 0.01140 -0.01422
Se1 0.01479 -0.00141 -0.00086
Se2 -0.00004 0.00028 -0.00218
Se3 0.00032 -0.00170 0.00164
Se4 -0.00023 0.00042 -0.00166
Se5 -0.00078 0.00195 0.00155
Se6 0.00015 0.00057 -0.00310
Se7 -0.00231 -0.00101 0.00162
Se8 -0.00161 -0.00270 0.01897
Se9 -0.00224 0.00098 -0.00242
Se10 0.00036 -0.01200 -0.00158
Se11 0.00015 -0.00231 0.00276
Se12 0.00806 0.00075 -0.00084

Se1 moved by -0.00004 0.01500 0.00001
F1 0.00025 0.00036 -0.00384
Si1 0.00105 0.14072 -0.00863
Si2 -0.00047 -0.00379 0.01006
Si3 -0.00315 0.04361 0.04259
Si4 0.00045 0.00163 -0.00322
Fe1 -0.00006 -0.00038 0.00606
Fe2 0.00031 0.00439 -0.00894
Fe3 0.00073 0.01062 -0.01322
Se1 0.00162 -0.21495 -0.03779
Se2 -0.00005 0.00063 -0.00343
Se3 0.00021 -0.00131 0.00195
Se4 0.00001 0.00168 -0.00312
Se5 -0.00080 0.00189 0.00213
Se6 0.00026 0.00119 -0.00454
Se7 0.00032 -0.00678 -0.00553
Se8 -0.00166 -0.00227 0.01907
Se9 0.00056 0.01369 -0.00525
Se10 0.00046 -0.01188 -0.00224
Se11 0.00046 -0.00199 0.00275
Se12 -0.00052 0.02294 0.01514

Se1 moved by 0.00004 -0.01500 -0.00001
F1 0.00003 -0.00046 -0.00112
Si1 -0.00193 -0.15427 0.01770
Si2 -0.00001 0.00067 0.00434
Si3 0.00341 -0.04228 -0.04372
Si4 0.00038 0.00359 -0.00175
Fe1 -0.00004 -0.00013 0.00222
Fe2 0.00037 0.00359 -0.00854
Fe3 0.00092 0.01215 -0.01518
Se1 -0.00237 0.22481 0.03380
Se2 -0.00003 -0.00006 -0.00097
Se3 0.00027 -0.00210 0.00136
Se4 -0.00022 -0.00081 -0.00022
Se5 -0.00084 0.00195 0.00101
Se6 0.00008 -0.00003 -0.00172
Se7 -0.00086 0.00475 0.00935
Se8 -0.00155 -0.00310 0.01889
Se9 -0.00018 -0.01157 0.00097
Se10 0.00027 -0.01212 -0.00094
Se11 0.00040 -0.00257 0.00288
Se12 0.00190 -0.02201 -0.01837

Se1 moved by 0.00227 0.00006 0.01483
F1 0.00002 -0.00043 -0.00083
Si1 -0.00054 -0.00894 0.03065
Si2 -0.00009 -0.00041 0.00539
Si3 -0.00689 0.03714 0.12193
Si4 0.00065 0.00243 -0.00469
Fe1 -0.00005 -0.00021 0.00307
Fe2 0.00039 0.00390 -0.00987
Fe3 0.00088 0.01171 -0.01477
Se1 0.00836 -0.03481 -0.16553
Se2 -0.00003 0.00010 -0.00150
Se3 0.00014 -0.00186 0.00258
Se4 -0.00012 -0.00016 -0.00105
Se5 -0.00100 0.00098 0.00301
Se6 0.00012 0.00027 -0.00233
Se7 -0.00075 0.00323 0.01464
Se8 -0.00158 -0.00273 0.01924
Se9 0.00075 -0.01303 -0.00290
Se10 0.00030 -0.01222 -0.00121
Se11 0.00040 -0.00114 0.00461
Se12 -0.00095 0.01617 -0.00044

Se1 moved by -0.00227 -0.00006 -0.01483
F1 0.00027 0.00032 -0.00409
Si1 -0.00015 0.00641 -0.02354
Si2 -0.00039 -0.00267 0.00902
Si3 0.00798 -0.03941 -0.13022
Si4 0.00017 0.00282 -0.00019
Fe1 -0.00005 -0.00031 0.00518
Fe2 0.00029 0.00406 -0.00757
Fe3 0.00078 0.01107 -0.01364
Se1 -0.01026 0.03688 0.17088
Se2 -0.00004 0.00046 -0.00289
Se3 0.00034 -0.00153 0.00069
Se4 -0.00008 0.00101 -0.00229
Se5 -0.00063 0.00290 0.00009
Se6 0.00022 0.00089 -0.00392
Se7 0.00027 -0.00527 -0.01140
Se8 -0.00162 -0.00265 0.01870
Se9 -0.00034 0.01508 -0.00153
Se10 0.00042 -0.01177 -0.00195
Se11 0.00046 -0.00347 0.00098
Se12 0.00237 -0.01480 -0.00232

Se2 moved by 0.01496 -0.00007 0.00116
F1 0.00045 0.00002 -0.00205
Si1 -0.00034 -0.00124 0.00340
Si2 -0.00109 -0.00092 0.00658
Si3 0.00009 0.00060 -0.00005
Si4 0.00049 0.00263 -0.00244
Fe1 0.05296 0.00487 0.00972
Fe2 0.00066 0.00390 -0.00865
Fe3 0.00272 0.01245 -0.01342
Se1 -0.00043 -0.00067 -0.00165
Se2 -0.05402 -0.00511 -0.00895
Se3 0.00024 -0.00169 0.00163
Se4 0.00168 -0.00018 -0.00139
Se5 -0.00080 0.00189 0.00153
Se6 -0.00413 -0.00018 -0.00340
Se7 -0.00026 -0.00104 0.00181
Se8 0.00050 -0.00269 0.01939
Se9 0.00023 0.00098 -0.00214
Se10 -0.00005 -0.01205 -0.00142
Se11 0.00043 -0.00227 0.00276
Se12 0.00067 0.00068 -0.00125

Se2 moved by -0.01496 0.00007 -0.00116
F1 -0.00018 -0.00012 -0.00286
Si1 -0.00037 -0.00160 0.00413
Si2 0.00062 -0.00212 0.00786
Si3 0.00009 0.00065 -0.00003
Si4 0.00033 0.00263 -0.00242
Fe1 -0.05328 -0.00818 -0.00392
Fe2 0.00003 0.00407 -0.00879
Fe3 -0.00097 0.01075 -0.01542
Se1 -0.00043 -0.00046 -0.00177
Se2 0.05413 0.00815 0.00723
Se3 0.00024 -0.00172 0.00162
Se4 -0.00191 0.00095 -0.00194
Se5 -0.00083 0.00200 0.00155
Se6 0.00442 0.00133 -0.00281
Se7 -0.00026 -0.00103 0.00177
Se8 -0.00368 -0.00260 0.01864
Se9 0.00017 0.00111 -0.00231
Se10 0.00075 -0.01212 -0.00177
Se11 0.00044 -0.00235 0.00280
Se12 0.00069 0.00066 -0.00158

Se2 moved by -0.00004 0.01500 0.00001
F1 0.00011 -0.00125 -0.00302
Si1 -0.00043 -0.00193 0.00481
Si2 -0.00022 0.00203 0.00987
Si3 0.00009 0.00071 -0.00002
Si4 0.00042 0.00254 -0.00241
Fe1 0.00340 0.04200 0.02494
Fe2 0.00036 0.00415 -0.00883
Fe3 0.00586 0.06751 -0.06113
Se1 -0.00042 -0.00023 -0.00189
Se2 -0.00851 -0.11601 0.01877
Se3 0.00025 -0.00173 0.00151
Se4 -0.00052 -0.00005 -0.00268
Se5 -0.00078 0.00249 0.00140
Se6 -0.00014 0.00837 0.00406
Se7 -0.00026 -0.00103 0.00173
Se8 -0.00180 0.00227 0.02309
Se9 0.00021 0.00118 -0.00242
Se10 0.00125 -0.00935 -0.00868
Se11 0.00043 -0.00229 0.00281
Se12 0.00072 0.00063 -0.00191

Se2 moved by 0.00004 -0.01500 -0.00001
F1 0.00017 0.00119 -0.00188
Si1 -0.00027 -0.00088 0.00267
Si2 -0.00022 -0.00514 0.00431
Si3 0.00009 0.00054 -0.00005
Si4 0.00041 0.00271 -0.00245
Fe1 -0.00371 -0.04335 -0.01785
Fe2 0.00033 0.00381 -0.00859
Fe3 -0.00444 -0.04645 0.03528
Se1 -0.00044 -0.00092 -0.00152
Se2 0.00888 0.11920 -0.02440
Se3 0.00023 -0.00167 0.00174
Se4 0.00030 0.00090 -0.00053
Se5 -0.00085 0.00141 0.00167
Se6 0.00046 -0.00728 -0.01049
Se7 -0.00027 -0.00104 0.00185
Se8 -0.00139 -0.00751 0.01485
Se9 0.00018 0.00090 -0.00202
Se10 -0.00053 -0.01479 0.00553
Se11 0.00044 -0.00232 0.00275
Se12 0.00064 0.00071 -0.00090

Se2 moved by 0.00227 0.00006 0.01483
F1 0.00000 0.00200 0.00020
Si1 -0.00005 0.00050 -0.00011
Si2 -0.00048 -0.00635 0.00679
Si3 0.00010 0.00038 -0.00015
Si4 0.00048 0.00243 -0.00277
Fe1 0.01282 0.02580 0.03435
Fe2 0.00057 0.00432 -0.00975
Fe3 -0.00297 -0.03921 0.03566
Se1 -0.00048 -0.00177 -0.00101
Se2 -0.00795 0.02157 -0.09996
Se3 0.00023 -0.00167 0.00176
Se4 -0.00020 0.00170 0.00576
Se5 -0.00086 0.00157 0.00159
Se6 -0.00112 0.00808 -0.00032
Se7 -0.00028 -0.00107 0.00202
Se8 -0.00109 -0.00637 0.02091
Se9 0.00013 0.00043 -0.00130
Se10 0.00022 -0.01090 0.00298
Se11 0.00041 -0.00220 0.00296
Se12 0.00053 0.00077 0.00036

Se2 moved by -0.00227 -0.00006 -0.01483
F1 0.00028 -0.00212 -0.00518
Si1 -0.00066 -0.00338 0.00771
Si2 0.00002 0.00329 0.00762
Si3 0.00008 0.00087 0.00008
Si4 0.00034 0.00283 -0.00209
Fe1 -0.01406 -0.02726 -0.02649
Fe2 0.00012 0.00365 -0.00770
Fe3 0.00433 0.05981 -0.06298
Se1 -0.00038 0.00067 -0.00242
Se2 0.00931 -0.01764 0.09486
Se3 0.00025 -0.00174 0.00150
Se4 -0.00004 -0.00085 -0.00923
Se5 -0.00077 0.00233 0.00147
Se6 0.00146 -0.00702 -0.00595
Se7 -0.00025 -0.00100 0.00155
Se8 -0.00209 0.00093 0.01717
Se9 0.00026 0.00167 -0.00316
Se10 0.00051 -0.01317 -0.00610
Se11 0.00046 -0.00243 0.00260
Se12 0.00083 0.00057 -0.00323

Se3 moved by 0.01496 -0.00007 0.00116
F1 0.00014 -0.00004 -0.00241
Si1 -0.00022 -0.00141 0.00374
Si2 -0.00023 -0.00151 0.00708
Si3 0.00037 0.00060 -0.00002
Si4 0.10533 0.00056 0.00310
Fe1 -0.00004 -0.00023 0.00407
Fe2 0.00173 0.00264 -0.00829
Fe3 0.00094 0.01137 -0.01404
Se1 -0.00052 -0.00057 -0.00171
Se2 -0.00004 0.00027 -0.00218
Se3 -0.12039 0.00060 -0.00522
Se4 -0.00010 0.00040 -0.00163
Se5 0.00550 0.00191 0.00175
Se6 0.00017 0.00056 -0.00308
Se7 -0.00157 -0.00111 0.00161
Se8 -0.00212 -0.00219 0.01848
Se9 0.00024 0.00104 -0.00221
Se10 0.00046 -0.01197 -0.00127
Se11 0.00990 -0.00162 0.00364
Se12 0.00046 0.00067 -0.00141

Se3 moved by -0.01496 0.00007 -0.00116
F1 0.00015 -0.00005 -0.00249
Si1 -0.00048 -0.00144 0.00378
Si2 -0.00024 -0.00154 0.00719
Si3 -0.00018 0.00067 -0.00014
Si4 -0.10411 0.00125 -0.01321
Fe1 -0.00007 -0.00029 0.00413
Fe2 -0.00102 0.00530 -0.00917
Fe3 0.00071 0.01140 -0.01436
Se1 -0.00035 -0.00055 -0.00168
Se2 -0.00003 0.00028 -0.00218
Se3 0.12048 -0.00043 0.01385
Se4 -0.00010 0.00043 -0.00166
Se5 -0.00714 0.00178 0.00124
Se6 0.00017 0.00058 -0.00312
Se7 0.00105 -0.00097 0.00197
Se8 -0.00108 -0.00320 0.01941
Se9 0.00015 0.00105 -0.00223
Se10 0.00027 -0.01200 -0.00188
Se11 -0.00906 -0.00290 0.00197
Se12 0.00090 0.00066 -0.00141

Se3 moved by -0.00004 0.01500 0.00001
F1 0.00014 -0.00005 -0.00244
Si1 -0.00034 -0.00186 0.00362
Si2 -0.00023 -0.00148 0.00712
Si3 0.00009 0.00051 -0.00002
Si4 -0.00437 0.05571 0.05687
Fe1 -0.00006 -0.00019 0.00404
Fe2 -0.00017 -0.00185 -0.00752
Fe3 0.00076 0.01157 -0.01394
Se1 -0.00042 -0.00017 -0.00189
Se2 -0.00002 0.00024 -0.00214
Se3 0.00544 -0.08470 -0.05928
Se4 -0.00010 0.00039 -0.00163
Se5 -0.00068 -0.00110 -0.00707
Se6 0.00017 0.00056 -0.00308
Se7 -0.00027 0.00299 0.00180
Se8 -0.00119 -0.00202 0.01780
Se9 0.00018 0.00112 -0.00204
Se10 0.00015 -0.01178 -0.00100
Se11 0.00022 0.03119 0.01243
Se12 0.00070 0.00092 -0.00164

Se3 moved by 0.00004 -0.01500 -0.00001
F1 0.00014 -0.00004 -0.00247
Si1 -0.00036 -0.00098 0.00389
Si2 -0.00024 -0.00158 0.00717
Si3 0.00009 0.00071 -0.00002
Si4 0.00533 -0.04960 -0.06273
Fe1 -0.00004 -0.00032 0.00417
Fe2 0.00086 0.00991 -0.01006
Fe3 0.00089 0.01124 -0.01452
Se1 -0.00044 -0.00096 -0.00155
Se2 -0.00005 0.00031 -0.00221
Se3 -0.00509 0.08052 0.06363
Se4 -0.00011 0.00044 -0.00167
Se5 -0.00096 0.00496 0.01026
Se6 0.00017 0.00059 -0.00313
Se7 -0.00027 -0.00502 0.00188
Se8 -0.00202 -0.00337 0.02019
Se9 0.00021 0.00097 -0.00241
Se10 0.00057 -0.01224 -0.00216
Se11 0.00066 -0.03596 -0.00707
Se12 0.00066 0.00044 -0.00120

Se3 moved by 0.00227 0.00006 0.01483
F1 0.00012 0.00002 -0.00218
Si1 -0.00032 -0.00189 0.00376
Si2 -0.00020 -0.00143 0.00669
Si3 0.00038 0.00172 -0.00278
Si4 0.01483 0.06717 0.10794
Fe1 -0.00004 -0.00029 0.00389
Fe2 -0.00023 0.00477 -0.00154
Fe3 0.00091 0.01164 -0.01478
Se1 -0.00054 -0.00028 -0.00076
Se2 -0.00004 0.00016 -0.00205
Se3 -0.01578 -0.06099 -0.13743
Se4 -0.00011 0.00032 -0.00152
Se5 -0.00057 0.00157 0.02177
Se6 0.00015 0.00050 -0.00293
Se7 -0.00086 0.00002 0.00500
Se8 -0.00184 -0.00340 0.02038
Se9 0.00019 0.00104 -0.00198
Se10 0.00060 -0.01279 -0.00202
Se11 0.00276 -0.00682 0.00138
Se12 0.00059 -0.00105 -0.00084

Se3 moved by -0.00227 -0.00006 -0.01483
F1 0.00016 -0.00011 -0.00272
Si1 -0.00038 -0.00095 0.00376
Si2 -0.00027 -0.00163 0.00758
Si3 -0.00019 -0.00045 0.00266
Si4 -0.01619 -0.06419 -0.11403
Fe1 -0.00007 -0.00023 0.00431
Fe2 0.00094 0.00346 -0.01627
Fe3 0.00075 0.01117 -0.01368
Se1 -0.00033 -0.00085 -0.00265
Se2 -0.00003 0.00039 -0.00231
Se3 0.01854 0.05944 0.14240
Se4 -0.00009 0.00051 -0.00178
Se5 -0.00113 0.00238 -0.01909
Se6 0.00018 0.00064 -0.00327
Se7 0.00031 -0.00207 -0.00134
Se8 -0.00136 -0.00200 0.01760
Se9 0.00020 0.00105 -0.00247
Se10 0.00013 -0.01123 -0.00113
Se11 -0.00192 0.00230 0.00438
Se12 0.00077 0.00236 -0.00197

Se4 moved by 0.01496 -0.00007 0.00116
F1 0.01257 -0.00021 -0.00138
Si1 -0.00097 -0.00143 0.00373
Si2 0.10778 -0.00569 0.01510
Si3 0.00012 0.00062 -0.00004
Si4 0.00041 0.00262 -0.00242
Fe1 0.00249 0.00019 0.00300
Fe2 0.00037 0.00397 -0.00870
Fe3 0.00103 0.01130 -0.01408
Se1 -0.00030 -0.00056 -0.00170
Se2 0.00177 -0.00020 -0.00193
Se3 0.00024 -0.00170 0.00162
Se4 -0.13485 0.00466 -0.01149
Se5 -0.00082 0.00194 0.00153
Se6 0.00752 0.00074 -0.00205
Se7 -0.00021 -0.00103 0.00179
Se8 -0.00158 -0.00276 0.01896
Se9 0.00288 0.00103 -0.00200
Se10 0.00019 -0.01187 -0.00133
Se11 0.00043 -0.00230 0.00278
Se12 0.00092 0.00067 -0.00141

Se4 moved by -0.01496 0.00007 -0.00116
F1 -0.01230 -0.00009 -0.00352
Si1 0.00026 -0.00143 0.00382
Si2 -0.10825 -0.00412 -0.00122
Si3 0.00007 0.00063 -0.00004
Si4 0.00041 0.00263 -0.00243
Fe1 -0.00257 -0.00065 0.00507
Fe2 0.00031 0.00399 -0.00873
Fe3 0.00062 0.01147 -0.01430
Se1 -0.00056 -0.00055 -0.00173
Se2 -0.00184 0.00078 -0.00238
Se3 0.00024 -0.00171 0.00163
Se4 0.13458 0.00304 0.00889
Se5 -0.00080 0.00196 0.00154
Se6 -0.00715 0.00038 -0.00432
Se7 -0.00031 -0.00104 0.00178
Se8 -0.00162 -0.00262 0.01897
Se9 -0.00248 0.00109 -0.00253
Se10 0.00053 -0.01212 -0.00184
Se11 0.00043 -0.00232 0.00278
Se12 0.00044 0.00067 -0.00146

Se4 moved by -0.00004 0.01500 0.00001
F1 -0.00066 0.00402 0.00512
Si1 -0.00050 -0.00308 0.00572
Si2 -0.00168 0.16294 0.01617
Si3 0.00010 0.00051 -0.00015
Si4 0.00037 0.00265 -0.00225
Fe1 0.00160 0.01070 -0.00268
Fe2 0.00028 0.00399 -0.00862
Fe3 0.00073 0.01132 -0.01298
Se1 -0.00039 0.00069 -0.00232
Se2 -0.00070 -0.00021 -0.00081
Se3 0.00024 -0.00173 0.00153
Se4 0.00027 -0.18920 -0.00259
Se5 -0.00073 0.00200 0.00138
Se6 0.00094 0.01060 -0.01237
Se7 -0.00026 -0.00094 0.00171
Se8 -0.00168 -0.00227 0.01899
Se9 0.00022 0.00177 -0.00297
Se10 0.00056 -0.01212 -0.00243
Se11 0.00047 -0.00242 0.00269
Se12 0.00082 0.00076 -0.00316

Se4 moved by 0.00004 -0.01500 -0.00001
F1 0.00096 -0.00413 -0.01019
Si1 -0.00020 0.00020 0.00182
Si2 0.00136 -0.16929 -0.00242
Si3 0.00008 0.00072 0.00007
Si4 0.00045 0.00261 -0.00260
Fe1 -0.00175 -0.01119 0.01111
Fe2 0.00040 0.00397 -0.00880
Fe3 0.00092 0.01148 -0.01545
Se1 -0.00047 -0.00180 -0.00111
Se2 0.00065 0.00074 -0.00361
Se3 0.00024 -0.00168 0.00172
Se4 -0.00061 0.19346 -0.00043
Se5 -0.00089 0.00189 0.00169
Se6 -0.00062 -0.00957 0.00642
Se7 -0.00026 -0.00113 0.00187
Se8 -0.00153 -0.00312 0.01895
Se9 0.00017 0.00034 -0.00145
Se10 0.00016 -0.01188 -0.00074
Se11 0.00040 -0.00220 0.00287
Se12 0.00055 0.00059 0.00029

Se4 moved by 0.00227 0.00006 0.01483
F1 0.00283 0.02067 0.00260
Si1 -0.00027 -0.00057 0.00075
Si2 0.02195 -0.00305 0.03582
Si3 0.00011 0.00019 -0.00025
Si4 0.00046 0.00263 -0.00265
Fe1 -0.00003 -0.00273 0.00856
Fe2 0.00042 0.00395 -0.00890
Fe3 0.00106 0.01298 -0.01632
Se1 -0.00044 -0.00197 -0.00109
Se2 -0.00008 -0.00085 0.00540
Se3 0.00025 -0.00168 0.00175
Se4 -0.02659 -0.00156 -0.05158
Se5 -0.00091 0.00184 0.00171
Se6 0.00136 -0.01220 -0.00136
Se7 -0.00027 -0.00102 0.00205
Se8 -0.00154 -0.00337 0.01886
Se9 0.00053 0.00027 0.00188
Se10 0.00017 -0.01236 -0.00038
Se11 0.00038 -0.00218 0.00290
Se12 0.00060 0.00101 0.00024

Se4 moved by -0.00227 -0.00006 -0.01483
F1 -0.00268 -0.02101 -0.00761
Si1 -0.00042 -0.00224 0.00674
Si2 -0.02267 0.00101 -0.02126
Si3 0.00007 0.00106 0.00018
Si4 0.00036 0.00263 -0.00220
Fe1 -0.00013 0.00183 0.00022
Fe2 0.00025 0.00402 -0.00853
Fe3 0.00060 0.00982 -0.01214
Se1 -0.00042 0.00085 -0.00233
Se2 0.00002 0.00142 -0.00961
Se3 0.00023 -0.00172 0.00150
Se4 0.02680 0.00203 0.04747
Se5 -0.00071 0.00205 0.00136
Se6 -0.00099 0.01326 -0.00481
Se7 -0.00026 -0.00105 0.00153
Se8 -0.00166 -0.00202 0.01908
Se9 -0.00017 0.00183 -0.00642
Se10 0.00055 -0.01164 -0.00277
Se11 0.00048 -0.00244 0.00266
Se12 0.00076 0.00034 -0.00307

Se5 moved by 0.01496 -0.00007 0.00116
F1 0.00015 -0.00008 -0.00265
Si1 -0.00034 -0.00151 0.00395
Si2 -0.00025 -0.00159 0.00743
Si3 0.00016 0.00060 0.00002
Si4 0.01173 0.00374 -0.00213
Fe1 -0.00004 -0.00038 0.00431
Fe2 0.02878 0.01032 -0.00584
Fe3 0.00162 0.01165 -0.01506
Se1 -0.00046 -0.00050 -0.00176
Se2 -0.00001 0.00029 -0.00222
Se3 0.00658 -0.00212 0.00257
Se4 -0.00011 0.00048 -0.00173
Se5 -0.04489 -0.00274 -0.00354
Se6 0.00017 0.00059 -0.00322
Se7 -0.00057 -0.00103 0.00178
Se8 -0.00228 -0.00378 0.02147
Se9 0.00020 0.00108 -0.00227
Se10 0.00184 -0.01228 -0.00246
Se11 -0.00291 -0.00340 0.00288
Se12 0.00064 0.00068 -0.00151

Se5 moved by -0.01496 0.00007 -0.00116
F1 0.00013 0.00000 -0.00221
Si1 -0.00036 -0.00130 0.00354
Si2 -0.00022 -0.00145 0.00679
Si3 0.00003 0.00067 -0.00014
Si4 -0.01069 0.00183 -0.00336
Fe1 -0.00008 -0.00010 0.00385
Fe2 -0.02759 -0.00078 -0.00994
Fe3 -0.00001 0.01111 -0.01316
Se1 -0.00040 -0.00063 -0.00163
Se2 -0.00005 0.00025 -0.00213
Se3 -0.00593 -0.00110 0.00071
Se4 -0.00010 0.00034 -0.00155
Se5 0.04246 0.00386 0.00599
Se6 0.00017 0.00054 -0.00295
Se7 0.00006 -0.00105 0.00181
Se8 -0.00064 -0.00122 0.01592
Se9 0.00019 0.00100 -0.00217
Se10 -0.00131 -0.01168 -0.00051
Se11 0.00362 -0.00093 0.00245
Se12 0.00072 0.00065 -0.00130

Se5 moved by -0.00004 0.01500 0.00001
F1 0.00016 -0.00011 -0.00268
Si1 -0.00035 -0.00127 0.00369
Si2 -0.00026 -0.00156 0.00749
Si3 -0.00008 -0.00075 0.00226
Si4 0.00352 0.03042 -0.03932
Fe1 0.00000 -0.00021 0.00423
Fe2 0.00156 0.03384 0.00192
Fe3 0.00083 0.01215 -0.01297
Se1 -0.00035 -0.00060 -0.00270
Se2 -0.00006 0.00081 -0.00256
Se3 0.00032 -0.00468 0.00117
Se4 -0.00010 0.00048 -0.00176
Se5 -0.00709 -0.08342 0.03470
Se6 0.00017 0.00065 -0.00318
Se7 -0.00025 -0.00060 0.00121
Se8 -0.00205 0.00378 0.01709
Se9 0.00020 0.00108 -0.00236
Se10 0.00082 -0.00896 -0.00203
Se11 0.00231 0.01772 -0.00245
Se12 0.00070 0.00124 -0.00174

Se5 moved by 0.00004 -0.01500 -0.00001
F1 0.00013 0.00001 -0.00224
Si1 -0.00035 -0.00155 0.00383
Si2 -0.00021 -0.00150 0.00681
Si3 0.00026 0.00197 -0.00226
Si4 -0.00275 -0.02531 0.03561
Fe1 -0.00011 -0.00031 0.00399
Fe2 -0.00081 -0.02443 -0.01852
Fe3 0.00085 0.01071 -0.01567
Se1 -0.00051 -0.00054 -0.00074
Se2 -0.00001 -0.00027 -0.00180
Se3 0.00020 0.00140 0.00193
Se4 -0.00010 0.00036 -0.00155
Se5 0.00537 0.08608 -0.03360
Se6 0.00016 0.00049 -0.00303
Se7 -0.00028 -0.00147 0.00234
Se8 -0.00120 -0.00912 0.02100
Se9 0.00019 0.00101 -0.00210
Se10 -0.00008 -0.01516 -0.00126
Se11 -0.00140 -0.02250 0.00835
Se12 0.00066 0.00013 -0.00111

Se5 moved by 0.00227 0.00006 0.01483
F1 0.00012 0.00004 -0.00210
Si1 -0.00033 -0.00229 0.00362
Si2 -0.00019 -0.00138 0.00655
Si3 0.00045 0.00189 -0.00444
Si4 -0.00843 -0.03577 0.13772
Fe1 -0.00004 -0.00041 0.00385
Fe2 0.00739 0.02215 0.01561
Fe3 0.00113 0.01088 -0.01509
Se1 -0.00057 -0.00001 -0.00027
Se2 -0.00005 0.00015 -0.00212
Se3 -0.00015 -0.01034 0.02244
Se4 -0.00012 0.00028 -0.00149
Se5 0.00258 0.03639 -0.18897
Se6 0.00015 0.00051 -0.00288
Se7 -0.00044 -0.00077 0.00321
Se8 -0.00246 -0.00696 0.02551
Se9 0.00017 0.00111 -0.00182
Se10 0.00076 -0.01264 -0.00118
Se11 -0.00058 -0.00240 0.00249
Se12 0.00062 -0.00044 -0.00064

Se5 moved by -0.00227 -0.00006 -0.01483
F1 0.00017 -0.00013 -0.00281
Si1 -0.00037 -0.00054 0.00389
Si2 -0.00028 -0.00168 0.00774
Si3 -0.00027 -0.00066 0.00440
Si4 0.00838 0.03701 -0.13517
Fe1 -0.00007 -0.00010 0.00435
Fe2 -0.00618 -0.01353 -0.03298
Fe3 0.00052 0.01191 -0.01336
Se1 -0.00030 -0.00112 -0.00317
Se2 -0.00002 0.00041 -0.00223
Se3 0.00068 0.00682 -0.01870
Se4 -0.00008 0.00056 -0.00181
Se5 -0.00385 -0.02902 0.18413
Se6 0.00018 0.00063 -0.00332
Se7 -0.00008 -0.00129 0.00036
Se8 -0.00073 0.00158 0.01247
Se9 0.00023 0.00098 -0.00263
Se10 -0.00006 -0.01134 -0.00206
Se11 0.00140 -0.00226 0.00308
Se12 0.00075 0.00178 -0.00220

Se6 moved by 0.01496 -0.00007 0.00116
F1 -0.00536 -0.00044 -0.00201
Si1 -0.00044 -0.00138 0.00366
Si2 0.01502 -0.00103 0.01009
Si3 0.00009 0.00061 -0.00004
Si4 0.00042 0.00263 -0.00243
Fe1 0.02963 0.00410 0.00849
Fe2 0.00034 0.00396 -0.00870
Fe3 0.00020 0.01135 -0.01431
Se1 -0.00041 -0.00059 -0.00169
Se2 -0.00428 0.00048 -0.00265
Se3 0.00024 -0.00170 0.00163
Se4 0.00730 0.00050 -0.00141
Se5 -0.00082 0.00194 0.00154
Se6 -0.04258 -0.00407 -0.01063
Se7 -0.00026 -0.00103 0.00180
Se8 -0.00172 -0.00273 0.01889
Se9 0.00049 0.00103 -0.00215
Se10 0.00101 -0.01199 -0.00145
Se11 0.00043 -0.00230 0.00277
Se12 0.00071 0.00068 -0.00138

Se6 moved by -0.01496 0.00007 -0.00116
F1 0.00565 0.00026 -0.00277
Si1 -0.00026 -0.00145 0.00386
Si2 -0.01557 -0.00266 0.00496
Si3 0.00009 0.00064 -0.00003
Si4 0.00041 0.00263 -0.00243
Fe1 -0.02975 -0.00285 0.00075
Fe2 0.00033 0.00400 -0.00873
Fe3 0.00145 0.01143 -0.01413
Se1 -0.00045 -0.00054 -0.00172
Se2 0.00423 0.00005 -0.00172
Se3 0.00024 -0.00170 0.00163
Se4 -0.00751 0.00044 -0.00190
Se5 -0.00080 0.00195 0.00153
Se6 0.04300 0.00413 0.00252
Se7 -0.00027 -0.00104 0.00178
Se8 -0.00148 -0.00267 0.01904
Se9 -0.00010 0.00106 -0.00229
Se10 -0.00029 -0.01201 -0.00168
Se11 0.00044 -0.00232 0.00278
Se12 0.00065 0.00066 -0.00145

Se6 moved by -0.00004 0.01500 0.00001
F1 -0.00030 -0.00515 0.00218
Si1 -0.00046 -0.00246 0.00511
Si2 0.00816 0.10796 -0.08222
Si3 0.00010 0.00060 -0.00011
Si4 0.00040 0.00264 -0.00232
Fe1 0.00289 0.04299 0.01909
Fe2 0.00031 0.00388 -0.00859
Fe3 0.00062 0.01213 -0.01271
Se1 -0.00041 0.00004 -0.00203
Se2 -0.00134 0.00801 0.00565
Se3 0.00024 -0.00172 0.00156
Se4 0.00112 0.01058 -0.01487
Se5 -0.00078 0.00202 0.00147
Se6 -0.01053 -0.16570 0.07290
Se7 -0.00026 -0.00099 0.00174
Se8 -0.00164 -0.00170 0.01839
Se9 0.00021 0.00146 -0.00247
Se10 0.00047 -0.01296 -0.00311
Se11 0.00045 -0.00236 0.00264
Se12 0.00075 0.00073 -0.00230

Se6 moved by 0.00004 -0.01500 -0.00001
F1 0.00057 0.00497 -0.00699
Si1 -0.00024 -0.00036 0.00238
Si2 -0.00820 -0.10812 0.09163
Si3 0.00009 0.00064 0.00004
Si4 0.00042 0.00262 -0.00254
Fe1 -0.00295 -0.04225 -0.00984
Fe2 0.00037 0.00408 -0.00885
Fe3 0.00105 0.01075 -0.01580
Se1 -0.00045 -0.00118 -0.00139
Se2 0.00128 -0.00764 -0.00997
Se3 0.00024 -0.00169 0.00170
Se4 -0.00132 -0.00961 0.01134
Se5 -0.00084 0.00186 0.00160
Se6 0.01036 0.16278 -0.07514
Se7 -0.00026 -0.00108 0.00184
Se8 -0.00157 -0.00371 0.01960
Se9 0.00018 0.00063 -0.00197
Se10 0.00026 -0.01105 -0.00006
Se11 0.00041 -0.00226 0.00293
Se12 0.00061 0.00061 -0.00052

Se6 moved by 0.00227 0.00006 0.01483
F1 -0.00232 -0.00935 0.01542
Si1 0.00004 0.00093 -0.00154
Si2 -0.00373 -0.07155 0.10038
Si3 0.00010 0.00012 -0.00017
Si4 0.00048 0.00264 -0.00274
Fe1 0.00731 0.01240 0.02827
Fe2 0.00046 0.00392 -0.00891
Fe3 0.00076 0.01256 -0.01471
Se1 -0.00048 -0.00194 -0.00091
Se2 -0.00117 0.00749 0.00064
Se3 0.00025 -0.00168 0.00179
Se4 0.00197 -0.00862 -0.00002
Se5 -0.00096 0.00187 0.00177
Se6 -0.00208 0.06880 -0.14402
Se7 -0.00028 -0.00104 0.00214
Se8 -0.00155 -0.00291 0.01900
Se9 0.00015 0.00024 -0.00083
Se10 0.00020 -0.01269 0.00073
Se11 0.00036 -0.00212 0.00293
Se12 0.00050 0.00093 0.00077

Se6 moved by -0.00227 -0.00006 -0.01483
F1 0.00272 0.00952 -0.02098
Si1 -0.00075 -0.00378 0.00910
Si2 0.00386 0.07305 -0.08987
Si3 0.00008 0.00113 0.00011
Si4 0.00034 0.00262 -0.00212
Fe1 -0.00688 -0.01231 -0.01992
Fe2 0.00022 0.00404 -0.00852
Fe3 0.00089 0.01027 -0.01374
Se1 -0.00038 0.00082 -0.00251
Se2 0.00109 -0.00685 -0.00495
Se3 0.00023 -0.00173 0.00146
Se4 -0.00219 0.00963 -0.00317
Se5 -0.00066 0.00203 0.00130
Se6 0.00119 -0.07334 0.14188
Se7 -0.00024 -0.00103 0.00143
Se8 -0.00165 -0.00248 0.01895
Se9 0.00024 0.00185 -0.00362
Se10 0.00053 -0.01136 -0.00385
Se11 0.00051 -0.00250 0.00263
Se12 0.00086 0.00042 -0.00362

Se7 moved by 0.01496 -0.00007 0.00116
F1 0.00019 -0.00004 -0.00243
Si1 0.00169 -0.00143 0.00393
Si2 -0.00024 -0.00153 0.00713
Si3 0.11830 -0.00159 0.01205
Si4 0.00101 0.00263 -0.00239
Fe1 -0.00005 -0.00026 0.00410
Fe2 0.00027 0.00393 -0.00870
Fe3 0.00083 0.01140 -0.01420
Se1 0.00162 -0.00051 -0.00154
Se2 -0.00003 0.00028 -0.00218
Se3 -0.00107 -0.00173 0.00151
Se4 -0.00005 0.00042 -0.00164
Se5 -0.00113 0.00192 0.00151
Se6 0.00017 0.00057 -0.00310
Se7 -0.12911 0.00113 -0.01111
Se8 -0.00154 -0.00267 0.01892
Se9 0.00270 0.00105 -0.00204
Se10 0.00036 -0.01199 -0.00156
Se11 0.00272 -0.00232 0.00296
Se12 0.00338 0.00076 -0.00121

Se7 moved by -0.01496 0.00007 -0.00116
F1 0.00010 -0.00005 -0.00247
Si1 -0.00239 -0.00145 0.00366
Si2 -0.00023 -0.00154 0.00715
Si3 -0.11860 -0.00067 -0.00613
Si4 -0.00018 0.00262 -0.00246
Fe1 -0.00006 -0.00026 0.00411
Fe2 0.00041 0.00405 -0.00874
Fe3 0.00083 0.01140 -0.01423
Se1 -0.00248 -0.00060 -0.00188
Se2 -0.00004 0.00028 -0.00218
Se3 0.00155 -0.00168 0.00180
Se4 -0.00015 0.00042 -0.00166
Se5 -0.00050 0.00198 0.00156
Se6 0.00016 0.00057 -0.00311
Se7 0.12907 0.00024 0.00875
Se8 -0.00166 -0.00273 0.01901
Se9 -0.00230 0.00106 -0.00243
Se10 0.00037 -0.01200 -0.00160
Se11 -0.00185 -0.00228 0.00248
Se12 -0.00202 0.00062 -0.00162

Se7 moved by -0.00004 0.01500 0.00001
F1 0.00012 -0.00001 -0.00213
Si1 -0.00069 0.00719 0.00869
Si2 -0.00021 -0.00176 0.00680
Si3 0.00440 0.05802 -0.06188
Si4 0.00046 0.00159 -0.00292
Fe1 -0.00006 -0.00026 0.00417
Fe2 0.00038 0.00463 -0.00866
Fe3 0.00083 0.01138 -0.01417
Se1 -0.00081 -0.00632 0.00262
Se2 -0.00004 0.00028 -0.00222
Se3 0.00011 0.00229 0.00265
Se4 -0.00010 0.00051 -0.00163
Se5 -0.00082 0.00238 0.00182
Se6 0.00017 0.00062 -0.00311
Se7 -0.00517 -0.07634 0.07111
Se8 -0.00160 -0.00281 0.01885
Se9 0.00033 -0.00073 -0.00415
Se10 0.00037 -0.01194 -0.00164
Se11 0.00043 -0.00174 0.00184
Se12 0.00190 0.01303 -0.01604

Se7 moved by 0.00004 -0.01500 -0.00001
F1 0.00016 -0.00009 -0.00279
Si1 0.00000 -0.01009 -0.00121
Si2 -0.00026 -0.00130 0.00750
Si3 -0.00420 -0.05549 0.06227
Si4 0.00037 0.00360 -0.00198
Fe1 -0.00005 -0.00025 0.00404
Fe2 0.00030 0.00337 -0.00878
Fe3 0.00083 0.01141 -0.01426
Se1 -0.00004 0.00524 -0.00616
Se2 -0.00004 0.00028 -0.00214
Se3 0.00037 -0.00573 0.00053
Se4 -0.00010 0.00032 -0.00167
Se5 -0.00081 0.00151 0.00128
Se6 0.00017 0.00053 -0.00310
Se7 0.00462 0.07329 -0.06798
Se8 -0.00160 -0.00258 0.01908
Se9 0.00006 0.00283 -0.00028
Se10 0.00035 -0.01205 -0.00152
Se11 0.00043 -0.00290 0.00370
Se12 -0.00056 -0.01191 0.01348

Se7 moved by 0.00227 0.00006 0.01483
F1 0.00008 0.00016 -0.00148
Si1 -0.00017 0.00440 0.00793
Si2 -0.00013 -0.00159 0.00581
Si3 0.01796 -0.06177 0.13067
Si4 0.00068 0.00111 -0.00375
Fe1 -0.00006 -0.00028 0.00376
Fe2 0.00039 0.00505 -0.00965
Fe3 0.00085 0.01152 -0.01447
Se1 -0.00103 -0.00788 0.01159
Se2 -0.00003 0.00021 -0.00194
Se3 -0.00038 -0.00172 0.00477
Se4 -0.00011 0.00034 -0.00139
Se5 -0.00099 0.00139 0.00295
Se6 0.00015 0.00052 -0.00275
Se7 -0.01897 0.06792 -0.14989
Se8 -0.00160 -0.00284 0.01914
Se9 0.00085 -0.00073 -0.00324
Se10 0.00036 -0.01213 -0.00153
Se11 0.00074 -0.00127 0.00597
Se12 0.00140 -0.00241 -0.00251

Se7 moved by -0.00227 -0.00006 -0.01483
F1 0.00020 -0.00025 -0.00342
Si1 -0.00053 -0.00715 -0.00038
Si2 -0.00034 -0.00148 0.00846
Si3 -0.01536 0.06073 -0.12916
Si4 0.00013 0.00419 -0.00108
Fe1 -0.00005 -0.00023 0.00445
Fe2 0.00029 0.00287 -0.00776
Fe3 0.00080 0.01128 -0.01396
Se1 0.00018 0.00672 -0.01457
Se2 -0.00004 0.00034 -0.00241
Se3 0.00088 -0.00166 -0.00159
Se4 -0.00010 0.00050 -0.00191
Se5 -0.00064 0.00250 0.00010
Se6 0.00019 0.00062 -0.00345
Se7 0.01596 -0.06770 0.15167
Se8 -0.00160 -0.00255 0.01879
Se9 -0.00043 0.00280 -0.00122
Se10 0.00037 -0.01185 -0.00162
Se11 0.00010 -0.00337 -0.00050
Se12 -0.00001 0.00370 -0.00043

Se8 moved by 0.01496 -0.00007 0.00116
F1 0.00012 -0.00002 -0.00229
Si1 -0.00034 -0.00135 0.00362
Si2 -0.00016 -0.00145 0.00697
Si3 0.00008 0.00063 -0.00007
Si4 0.00153 0.00257 -0.00214
Fe1 -0.00036 -0.00014 0.00356
Fe2 0.00590 0.00242 -0.00753
Fe3 0.05708 0.01121 -0.00973
Se1 -0.00042 -0.00061 -0.00167
Se2 0.00205 0.00036 -0.00185
Se3 -0.00032 -0.00139 0.00158
Se4 -0.00009 0.00035 -0.00160
Se5 -0.00141 0.00134 0.00130
Se6 0.00004 0.00050 -0.00304
Se7 -0.00021 -0.00104 0.00179
Se8 -0.06129 -0.00090 0.01340
Se9 0.00020 0.00102 -0.00219
Se10 -0.00516 -0.01229 -0.00128
Se11 0.00208 -0.00186 0.00251
Se12 0.00068 0.00067 -0.00135

Se8 moved by -0.01496 0.00007 -0.00116
F1 0.00017 -0.00008 -0.00265
Si1 -0.00037 -0.00150 0.00393
Si2 -0.00032 -0.00162 0.00737
Si3 0.00011 0.00062 0.00000
Si4 -0.00070 0.00271 -0.00271
Fe1 0.00025 -0.00040 0.00466
Fe2 -0.00517 0.00555 -0.00991
Fe3 -0.05521 0.01169 -0.02149
Se1 -0.00044 -0.00051 -0.00175
Se2 -0.00213 0.00016 -0.00254
Se3 0.00080 -0.00203 0.00168
Se4 -0.00012 0.00050 -0.00171
Se5 -0.00028 0.00255 0.00181
Se6 0.00030 0.00067 -0.00319
Se7 -0.00032 -0.00103 0.00178
Se8 0.05795 -0.00523 0.02686
Se9 0.00020 0.00108 -0.00227
Se10 0.00580 -0.01099 -0.00141
Se11 -0.00122 -0.00280 0.00303
Se12 0.00068 0.00068 -0.00150

Se8 moved by -0.00004 0.01500 0.00001
F1 0.00025 -0.00040 -0.00392
Si1 -0.00046 -0.00212 0.00523
Si2 -0.00038 -0.00166 0.00910
Si3 0.00010 0.00098 -0.00033
Si4 0.00054 0.00070 0.00097
Fe1 0.00015 -0.00111 0.00526
Fe2 0.00182 0.01766 -0.02106
Fe3 -0.00020 0.00252 -0.01031
Se1 -0.00043 -0.00015 -0.00175
Se2 0.00022 0.00515 -0.00594
Se3 0.00082 -0.00101 0.00082
Se4 -0.00012 0.00084 -0.00233
Se5 -0.00176 0.00829 -0.00262
Se6 0.00015 0.00156 -0.00332
Se7 -0.00022 -0.00115 0.00164
Se8 0.00371 -0.08357 -0.02467
Se9 0.00023 0.00127 -0.00257
Se10 -0.00490 0.05355 0.05375
Se11 -0.00025 -0.00184 0.00406
Se12 0.00073 0.00051 -0.00201

Se8 moved by 0.00004 -0.01500 -0.00001
F1 0.00004 0.00031 -0.00097
Si1 -0.00024 -0.00071 0.00228
Si2 -0.00009 -0.00139 0.00517
Si3 0.00008 0.00026 0.00028
Si4 0.00031 0.00443 -0.00586
Fe1 -0.00026 0.00063 0.00294
Fe2 -0.00109 -0.00990 0.00415
Fe3 0.00186 0.02059 -0.01793
Se1 -0.00044 -0.00098 -0.00167
Se2 -0.00029 -0.00465 0.00157
Se3 -0.00033 -0.00236 0.00241
Se4 -0.00009 -0.00001 -0.00097
Se5 0.00006 -0.00461 0.00578
Se6 0.00018 -0.00044 -0.00288
Se7 -0.00030 -0.00092 0.00194
Se8 -0.00720 0.08097 0.06507
Se9 0.00017 0.00082 -0.00188
Se10 0.00588 -0.08004 -0.06005
Se11 0.00112 -0.00283 0.00145
Se12 0.00063 0.00084 -0.00082

Se8 moved by 0.00227 0.00006 0.01483
F1 0.00015 -0.00010 -0.00262
Si1 -0.00037 -0.00159 0.00403
Si2 -0.00021 -0.00132 0.00733
Si3 0.00015 0.00094 -0.00059
Si4 -0.00009 0.00351 -0.00397
Fe1 -0.00058 -0.00047 0.00544
Fe2 -0.00163 -0.00388 -0.00162
Fe3 0.01083 0.00668 0.02759
Se1 -0.00046 -0.00046 -0.00148
Se2 0.00051 0.00405 -0.00055
Se3 -0.00042 -0.00290 0.00328
Se4 -0.00010 0.00043 -0.00179
Se5 0.00154 -0.00018 0.00774
Se6 0.00006 -0.00023 -0.00310
Se7 -0.00032 -0.00115 0.00198
Se8 -0.00668 -0.04552 -0.11675
Se9 0.00020 0.00108 -0.00225
Se10 -0.00467 0.04536 0.06504
Se11 0.00140 -0.00472 0.01376
Se12 0.00069 0.00047 -0.00145

Se8 moved by -0.00227 -0.00006 -0.01483
F1 0.00014 -0.00002 -0.00239
Si1 -0.00033 -0.00127 0.00357
Si2 -0.00025 -0.00165 0.00695
Si3 0.00002 0.00024 0.00068
Si4 0.00085 0.00204 -0.00142
Fe1 0.00052 0.00009 0.00309
Fe2 0.00178 0.01213 -0.01637
Fe3 -0.00988 0.02174 -0.06464
Se1 -0.00040 -0.00064 -0.00202
Se2 -0.00062 -0.00395 -0.00410
Se3 0.00089 -0.00062 0.00029
Se4 -0.00011 0.00040 -0.00156
Se5 -0.00278 0.00382 -0.00444
Se6 0.00025 0.00104 -0.00317
Se7 -0.00021 -0.00092 0.00161
Se8 0.00343 0.04235 0.16497
Se9 0.00020 0.00102 -0.00223
Se10 0.00602 -0.07645 -0.07029
Se11 -0.00020 -0.00027 -0.00708
Se12 0.00068 0.00091 -0.00144

Se9 moved by 0.01496 -0.00007 0.00116
F1 -0.00071 -0.00013 -0.00260
Si1 0.11871 -0.00010 0.00990
Si2 -0.00063 -0.00153 0.00713
Si3 0.00220 0.00065 0.00007
Si4 0.00040 0.00263 -0.00243
Fe1 0.00009 -0.00026 0.00410
Fe2 0.00034 0.00398 -0.00871
Fe3 0.00083 0.01140 -0.01422
Se1 0.00200 -0.00050 -0.00152
Se2 0.00000 0.00028 -0.00217
Se3 0.00029 -0.00170 0.00163
Se4 0.00257 0.00035 -0.00132
Se5 -0.00081 0.00194 0.00154
Se6 0.00047 0.00056 -0.00307
Se7 0.00224 -0.00105 0.00199
Se8 -0.00160 -0.00270 0.01896
Se9 -0.12986 -0.00022 -0.00926
Se10 0.00036 -0.01200 -0.00157
Se11 0.00048 -0.00231 0.00278
Se12 0.00266 0.00071 -0.00126

Se9 moved by -0.01496 0.00007 -0.00116
F1 0.00100 0.00002 -0.00235
Si1 -0.11893 0.00084 -0.00832
Si2 0.00016 -0.00151 0.00718
Si3 -0.00201 0.00064 -0.00021
Si4 0.00042 0.00263 -0.00243
Fe1 -0.00019 -0.00025 0.00407
Fe2 0.00034 0.00398 -0.00871
Fe3 0.00082 0.01141 -0.01423
Se1 -0.00287 -0.00066 -0.00189
Se2 -0.00007 0.00027 -0.00217
Se3 0.00019 -0.00170 0.00162
Se4 -0.00279 0.00042 -0.00185
Se5 -0.00082 0.00195 0.00153
Se6 -0.00013 0.00057 -0.00312
Se7 -0.00276 -0.00104 0.00161
Se8 -0.00160 -0.00270 0.01897
Se9 0.12978 -0.00116 0.01070
Se10 0.00036 -0.01200 -0.00158
Se11 0.00038 -0.00231 0.00278
Se12 -0.00129 0.00062 -0.00158

Se9 moved by -0.00004 0.01500 0.00001
F1 0.00000 0.00307 -0.00120
Si1 0.00403 0.05549 -0.05987
Si2 -0.00015 -0.00122 0.00609
Si3 -0.00025 0.00891 0.00483
Si4 0.00040 0.00239 -0.00251
Fe1 -0.00006 -0.00010 0.00517
Fe2 0.00031 0.00409 -0.00870
Fe3 0.00078 0.01100 -0.01366
Se1 0.00079 0.01219 -0.01630
Se2 -0.00005 0.00041 -0.00280
Se3 0.00024 -0.00162 0.00162
Se4 -0.00008 0.00111 -0.00243
Se5 -0.00078 0.00198 0.00160
Se6 0.00022 0.00097 -0.00392
Se7 -0.00014 -0.00282 -0.00002
Se8 -0.00163 -0.00247 0.01900
Se9 -0.00479 -0.07430 0.06919
Se10 0.00042 -0.01192 -0.00193
Se11 0.00045 -0.00229 0.00269
Se12 0.00029 -0.00484 0.00315

Se9 moved by 0.00004 -0.01500 -0.00001
F1 0.00028 -0.00317 -0.00372
Si1 -0.00475 -0.05962 0.06687
Si2 -0.00033 -0.00169 0.00837
Si3 0.00043 -0.00761 -0.00487
Si4 0.00042 0.00286 -0.00235
Fe1 -0.00005 -0.00040 0.00300
Fe2 0.00037 0.00387 -0.00873
Fe3 0.00088 0.01181 -0.01478
Se1 -0.00163 -0.01310 0.01262
Se2 -0.00003 0.00013 -0.00154
Se3 0.00024 -0.00178 0.00164
Se4 -0.00013 -0.00033 -0.00085
Se5 -0.00085 0.00191 0.00147
Se6 0.00012 0.00014 -0.00228
Se7 -0.00038 0.00074 0.00358
Se8 -0.00157 -0.00292 0.01894
Se9 0.00521 0.07742 -0.07316
Se10 0.00030 -0.01208 -0.00121
Se11 0.00041 -0.00232 0.00288
Se12 0.00106 0.00614 -0.00586

Se9 moved by 0.00227 0.00006 0.01483
F1 -0.00052 0.00260 0.00289
Si1 0.01525 -0.06275 0.13241
Si2 0.00007 -0.00341 0.00181
Si3 0.00029 0.00657 0.00398
Si4 0.00047 0.00224 -0.00297
Fe1 -0.00006 -0.00044 0.00277
Fe2 0.00040 0.00411 -0.00897
Fe3 0.00091 0.01198 -0.01503
Se1 0.00017 -0.00350 -0.00240
Se2 -0.00002 0.00008 -0.00126
Se3 0.00024 -0.00152 0.00187
Se4 0.00025 -0.00034 0.00257
Se5 -0.00090 0.00181 0.00195
Se6 0.00017 0.00032 -0.00170
Se7 0.00037 -0.00292 0.00078
Se8 -0.00156 -0.00303 0.01896
Se9 -0.01623 0.06931 -0.15157
Se10 0.00028 -0.01213 -0.00107
Se11 0.00041 -0.00205 0.00288
Se12 0.00000 -0.00693 0.01208

Se9 moved by -0.00227 -0.00006 -0.01483
F1 0.00078 -0.00267 -0.00771
Si1 -0.01836 0.06222 -0.12635
Si2 -0.00053 0.00030 0.01235
Si3 -0.00011 -0.00539 -0.00408
Si4 0.00035 0.00302 -0.00189
Fe1 -0.00005 -0.00008 0.00541
Fe2 0.00028 0.00385 -0.00846
Fe3 0.00075 0.01083 -0.01342
Se1 -0.00107 0.00243 -0.00091
Se2 -0.00005 0.00047 -0.00308
Se3 0.00024 -0.00189 0.00139
Se4 -0.00043 0.00115 -0.00573
Se5 -0.00073 0.00207 0.00112
Se6 0.00016 0.00082 -0.00448
Se7 -0.00092 0.00087 0.00280
Se8 -0.00164 -0.00236 0.01898
Se9 0.01909 -0.06950 0.14881
Se10 0.00044 -0.01187 -0.00208
Se11 0.00045 -0.00257 0.00268
Se12 0.00135 0.00831 -0.01535

Se10 moved by 0.01496 -0.00007 0.00116
F1 0.00011 -0.00008 -0.00260
Si1 -0.00036 -0.00150 0.00391
Si2 -0.00014 -0.00157 0.00743
Si3 0.00009 0.00063 -0.00003
Si4 0.00048 0.00274 -0.00253
Fe1 0.00167 -0.00075 0.00444
Fe2 0.00009 0.00484 -0.00985
Fe3 0.04744 0.01388 -0.01099
Se1 -0.00043 -0.00052 -0.00174
Se2 -0.00043 0.00067 -0.00195
Se3 0.00035 -0.00187 0.00182
Se4 -0.00025 0.00055 -0.00173
Se5 0.00062 0.00236 0.00176
Se6 0.00083 0.00059 -0.00318
Se7 -0.00026 -0.00103 0.00179
Se8 -0.00707 -0.00419 0.01907
Se9 0.00020 0.00107 -0.00226
Se10 -0.04446 -0.01384 -0.00493
Se11 0.00086 -0.00267 0.00304
Se12 0.00069 0.00067 -0.00149

Se10 moved by -0.01496 0.00007 -0.00116
F1 0.00018 -0.00002 -0.00231
Si1 -0.00034 -0.00134 0.00361
Si2 -0.00033 -0.00149 0.00685
Si3 0.00009 0.00063 -0.00005
Si4 0.00036 0.00253 -0.00232
Fe1 -0.00178 0.00023 0.00376
Fe2 0.00064 0.00310 -0.00763
Fe3 -0.04578 0.01145 -0.01725
Se1 -0.00043 -0.00061 -0.00168
Se2 0.00038 0.00002 -0.00248
Se3 0.00014 -0.00154 0.00144
Se4 0.00004 0.00029 -0.00158
Se5 -0.00231 0.00154 0.00132
Se6 -0.00050 0.00060 -0.00301
Se7 -0.00026 -0.00104 0.00179
Se8 0.00396 -0.00160 0.01817
Se9 0.00020 0.00102 -0.00219
Se10 0.04508 -0.01245 0.00236
Se11 -0.00001 -0.00196 0.00252
Se12 0.00068 0.00067 -0.00134

Se10 moved by -0.00004 0.01500 0.00001
F1 0.00016 -0.00032 -0.00264
Si1 -0.00038 -0.00160 0.00417
Si2 -0.00028 -0.00098 0.00787
Si3 0.00006 0.00047 0.00033
Si4 0.00051 0.00257 -0.00205
Fe1 -0.00018 0.00357 0.00686
Fe2 0.00052 0.00141 -0.00588
Fe3 0.00269 0.06636 -0.02388
Se1 -0.00041 -0.00045 -0.00194
Se2 -0.00009 0.00293 -0.00100
Se3 0.00031 -0.00148 0.00088
Se4 0.00006 0.00029 -0.00202
Se5 -0.00098 0.00496 0.00093
Se6 0.00022 -0.00049 -0.00376
Se7 -0.00025 -0.00098 0.00165
Se8 -0.00706 0.06495 0.08461
Se9 0.00021 0.00112 -0.00236
Se10 0.00382 -0.14234 -0.06085
Se11 0.00038 -0.00075 0.00074
Se12 0.00070 0.00077 -0.00166

Se10 moved by 0.00004 -0.01500 -0.00001
F1 0.00012 0.00022 -0.00224
Si1 -0.00031 -0.00121 0.00331
Si2 -0.00018 -0.00201 0.00628
Si3 0.00012 0.00074 -0.00033
Si4 0.00026 0.00286 -0.00299
Fe1 0.00009 -0.00390 0.00136
Fe2 0.00001 0.00679 -0.01199
Fe3 -0.00072 -0.03779 -0.00792
Se1 -0.00045 -0.00069 -0.00150
Se2 -0.00001 -0.00255 -0.00333
Se3 0.00013 -0.00196 0.00251
Se4 -0.00026 0.00052 -0.00126
Se5 -0.00045 -0.00127 0.00222
Se6 0.00010 0.00138 -0.00242
Se7 -0.00028 -0.00109 0.00194
Se8 0.00329 -0.06876 -0.04034
Se9 0.00018 0.00096 -0.00209
Se10 -0.00288 0.11113 0.05480
Se11 0.00058 -0.00398 0.00514
Se12 0.00066 0.00059 -0.00117

Se10 moved by 0.00227 0.00006 0.01483
F1 -0.00002 0.00034 -0.00022
Si1 -0.00019 -0.00036 0.00168
Si2 -0.00001 -0.00084 0.00419
Si3 0.00009 0.00049 -0.00004
Si4 0.00062 0.00214 -0.00076
Fe1 0.00036 0.00374 -0.00033
Fe2 0.00034 0.00400 -0.00208
Fe3 0.01171 0.01553 -0.01802
Se1 -0.00045 -0.00120 -0.00134
Se2 -0.00029 -0.00660 0.00243
Se3 0.00060 -0.00115 0.00116
Se4 0.00003 -0.00039 -0.00050
Se5 -0.00160 0.00162 0.00217
Se6 0.00019 -0.00092 -0.00086
Se7 -0.00025 -0.00109 0.00183
Se8 -0.00758 0.05456 0.08789
Se9 0.00016 0.00069 -0.00172
Se10 -0.00423 -0.07060 -0.07812
Se11 -0.00009 -0.00070 0.00312
Se12 0.00060 0.00074 -0.00048

Se10 moved by -0.00227 -0.00006 -0.01483
F1 0.00030 -0.00042 -0.00468
Si1 -0.00051 -0.00246 0.00582
Si2 -0.00046 -0.00223 0.01006
Si3 0.00010 0.00076 -0.00002
Si4 0.00022 0.00307 -0.00406
Fe1 -0.00050 -0.00433 0.00856
Fe2 0.00035 0.00401 -0.01529
Fe3 -0.01013 0.00712 -0.01047
Se1 -0.00041 0.00006 -0.00207
Se2 0.00025 0.00717 -0.00675
Se3 -0.00011 -0.00224 0.00209
Se4 -0.00024 0.00122 -0.00279
Se5 -0.00006 0.00223 0.00094
Se6 0.00014 0.00208 -0.00539
Se7 -0.00028 -0.00098 0.00175
Se8 0.00396 -0.05668 -0.04748
Se9 0.00023 0.00139 -0.00272
Se10 0.00542 0.04353 0.07241
Se11 0.00096 -0.00392 0.00245
Se12 0.00076 0.00061 -0.00234

Se11 moved by 0.01496 -0.00007 0.00116
F1 0.00015 -0.00006 -0.00256
Si1 -0.00034 -0.00146 0.00388
Si2 -0.00025 -0.00156 0.00729
Si3 -0.00039 0.00071 -0.00014
Si4 0.01170 0.00030 -0.00134
Fe1 -0.00004 -0.00032 0.00421
Fe2 0.04621 0.00511 -0.00451
Fe3 0.00052 0.01159 -0.01481
Se1 -0.00015 -0.00054 -0.00164
Se2 -0.00004 0.00027 -0.00219
Se3 0.00973 -0.00119 0.00252
Se4 -0.00010 0.00045 -0.00169
Se5 -0.00406 0.00321 0.00103
Se6 0.00017 0.00058 -0.00317
Se7 0.00202 -0.00111 0.00205
Se8 -0.00007 -0.00327 0.02029
Se9 0.00025 0.00106 -0.00225
Se10 0.00085 -0.01226 -0.00217
Se11 -0.06688 -0.00211 -0.00335
Se12 0.00073 0.00063 -0.00145

Se11 moved by -0.01496 0.00007 -0.00116
F1 0.00013 -0.00003 -0.00235
Si1 -0.00036 -0.00137 0.00364
Si2 -0.00022 -0.00150 0.00699
Si3 0.00057 0.00056 0.00007
Si4 -0.01082 0.00418 -0.00375
Fe1 -0.00007 -0.00019 0.00400
Fe2 -0.04535 0.00117 -0.01484
Fe3 0.00114 0.01123 -0.01364
Se1 -0.00071 -0.00059 -0.00176
Se2 -0.00003 0.00028 -0.00217
Se3 -0.00923 -0.00202 0.00089
Se4 -0.00010 0.00039 -0.00161
Se5 0.00236 0.00054 0.00210
Se6 0.00017 0.00056 -0.00304
Se7 -0.00255 -0.00098 0.00160
Se8 -0.00311 -0.00211 0.01759
Se9 0.00014 0.00103 -0.00220
Se10 -0.00014 -0.01174 -0.00099
Se11 0.06756 -0.00012 0.01086
Se12 0.00063 0.00070 -0.00138

Se11 moved by -0.00004 0.01500 0.00001
F1 0.00012 0.00002 -0.00215
Si1 -0.00035 -0.00191 0.00370
Si2 -0.00020 -0.00140 0.00667
Si3 0.00037 0.00185 -0.00353
Si4 0.00121 0.15344 -0.01274
Fe1 -0.00007 -0.00018 0.00387
Fe2 0.00065 0.01793 0.01308
Fe3 0.00071 0.01141 -0.01370
Se1 -0.00053 -0.00027 -0.00052
Se2 -0.00001 0.00029 -0.00207
Se3 0.00137 0.03215 -0.00324
Se4 -0.00011 0.00031 -0.00152
Se5 -0.00192 0.02211 0.00136
Se6 0.00016 0.00052 -0.00291
Se7 -0.00037 -0.00044 0.00288
Se8 -0.00097 -0.00219 0.01680
Se9 0.00018 0.00106 -0.00196
Se10 -0.00012 -0.01043 0.00011
Se11 -0.00077 -0.22405 -0.00333
Se12 0.00064 -0.00023 -0.00083

Se11 moved by 0.00004 -0.01500 -0.00001
F1 0.00016 -0.00011 -0.00276
Si1 -0.00036 -0.00094 0.00381
Si2 -0.00027 -0.00166 0.00762
Si3 -0.00018 -0.00062 0.00344
Si4 -0.00040 -0.13727 0.00703
Fe1 -0.00004 -0.00034 0.00434
Fe2 0.00003 -0.01058 -0.03133
Fe3 0.00095 0.01141 -0.01480
Se1 -0.00033 -0.00085 -0.00292
Se2 -0.00007 0.00026 -0.00229
Se3 -0.00092 -0.03504 0.00664
Se4 -0.00010 0.00053 -0.00179
Se5 0.00032 -0.01807 0.00132
Se6 0.00018 0.00062 -0.00330
Se7 -0.00015 -0.00159 0.00072
Se8 -0.00226 -0.00319 0.02139
Se9 0.00022 0.00103 -0.00249
Se10 0.00084 -0.01361 -0.00328
Se11 0.00166 0.20846 0.01065
Se12 0.00072 0.00158 -0.00201

Se11 moved by 0.00227 0.00006 0.01483
F1 0.00012 0.00001 -0.00217
Si1 -0.00037 -0.00137 0.00403
Si2 -0.00020 -0.00144 0.00671
Si3 0.00010 0.00233 -0.00163
Si4 0.00198 -0.01380 0.01578
Fe1 -0.00006 -0.00024 0.00402
Fe2 0.00861 0.02333 0.02795
Fe3 0.00094 0.01214 -0.01627
Se1 -0.00051 -0.00063 0.00011
Se2 -0.00007 0.00030 -0.00200
Se3 0.00268 0.00801 0.00004
Se4 -0.00011 0.00033 -0.00154
Se5 -0.00110 -0.00298 0.00122
Se6 0.00015 0.00042 -0.00296
Se7 0.00009 -0.00195 0.00507
Se8 -0.00243 -0.00155 0.02955
Se9 0.00020 0.00095 -0.00213
Se10 0.00065 -0.01420 -0.00136
Se11 -0.01133 -0.00934 -0.06324
Se12 0.00068 -0.00033 -0.00117

Se11 moved by -0.00227 -0.00006 -0.01483
F1 0.00016 -0.00011 -0.00273
Si1 -0.00033 -0.00145 0.00348
Si2 -0.00027 -0.00162 0.00758
Si3 0.00006 -0.00115 0.00171
Si4 -0.00120 0.01849 -0.02018
Fe1 -0.00005 -0.00027 0.00420
Fe2 -0.00872 -0.01659 -0.04606
Fe3 0.00073 0.01077 -0.01234
Se1 -0.00034 -0.00051 -0.00355
Se2 0.00000 0.00024 -0.00237
Se3 -0.00219 -0.01149 0.00319
Se4 -0.00009 0.00050 -0.00176
Se5 -0.00052 0.00697 0.00199
Se6 0.00018 0.00071 -0.00325
Se7 -0.00058 -0.00011 -0.00140
Se8 -0.00080 -0.00391 0.00848
Se9 0.00019 0.00113 -0.00233
Se10 0.00007 -0.00989 -0.00182
Se11 0.01301 0.00657 0.06884
Se12 0.00069 0.00169 -0.00168

Se12 moved by 0.01496 -0.00007 0.00116
F1 0.00008 -0.00005 -0.00247
Si1 0.00900 -0.00170 0.00420
Si2 -0.00028 -0.00153 0.00716
Si3 0.00866 0.00011 0.00055
Si4 0.00051 0.00263 -0.00242
Fe1 -0.00004 -0.00026 0.00411
Fe2 0.00031 0.00398 -0.00871
Fe3 0.00083 0.01140 -0.01421
Se1 -0.00781 -0.00065 -0.00229
Se2 -0.00004 0.00028 -0.00218
Se3 0.00002 -0.00171 0.00161
Se4 0.00014 0.00041 -0.00163
Se5 -0.00086 0.00195 0.00153
Se6 0.00020 0.00057 -0.00310
Se7 0.00244 -0.00097 0.00201
Se8 -0.00160 -0.00270 0.01897
Se9 0.00217 0.00103 -0.00206
Se10 0.00036 -0.01200 -0.00158
Se11 0.00048 -0.00231 0.00278
Se12 -0.01458 0.00151 -0.00225

Se12 moved by -0.01496 0.00007 -0.00116
F1 0.00020 -0.00003 -0.00239
Si1 -0.00965 -0.00158 0.00253
Si2 -0.00019 -0.00151 0.00706
Si3 -0.00848 0.00025 -0.00064
Si4 0.00031 0.00265 -0.00239
Fe1 -0.00007 -0.00026 0.00407
Fe2 0.00037 0.00398 -0.00870
Fe3 0.00083 0.01141 -0.01423
Se1 0.00696 -0.00058 -0.00121
Se2 -0.00004 0.00027 -0.00216
Se3 0.00046 -0.00171 0.00162
Se4 -0.00035 0.00041 -0.00165
Se5 -0.00077 0.00196 0.00151
Se6 0.00013 0.00056 -0.00307
Se7 -0.00296 -0.00105 0.00154
Se8 -0.00160 -0.00270 0.01896
Se9 -0.00178 0.00104 -0.00231
Se10 0.00036 -0.01200 -0.00156
Se11 0.00038 -0.00233 0.00276
Se12 0.01589 0.00123 0.00026

Se12 moved by -0.00004 0.01500 0.00001
F1 0.00004 0.00012 -0.00104
Si1 -0.00375 0.04155 0.04850
Si2 -0.00010 -0.00204 0.00540
Si3 0.00153 0.14833 -0.01222
Si4 0.00025 0.00312 -0.00062
Fe1 -0.00006 -0.00027 0.00403
Fe2 0.00031 0.00383 -0.00784
Fe3 0.00084 0.01152 -0.01426
Se1 -0.00157 0.02209 0.01424
Se2 -0.00004 0.00025 -0.00211
Se3 0.00038 -0.00147 -0.00010
Se4 -0.00013 0.00053 -0.00134
Se5 -0.00071 0.00249 0.00042
Se6 0.00016 0.00065 -0.00289
Se7 0.00011 0.01139 -0.00151
Se8 -0.00159 -0.00285 0.01874
Se9 0.00083 -0.00446 -0.01012
Se10 0.00036 -0.01190 -0.00153
Se11 0.00047 -0.00319 0.00178
Se12 0.00268 -0.21968 -0.03754

Se12 moved by 0.00004 -0.01500 -0.00001
F1 0.00025 -0.00024 -0.00399
Si1 0.00297 -0.04437 -0.03996
Si2 -0.00038 -0.00110 0.00908
Si3 -0.00117 -0.13656 0.01062
Si4 0.00058 0.00212 -0.00432
Fe1 -0.00005 -0.00025 0.00429
Fe2 0.00037 0.00414 -0.00962
Fe3 0.00081 0.01123 -0.01411
Se1 0.00069 -0.02287 -0.01726
Se2 -0.00004 0.00033 -0.00232
Se3 0.00009 -0.00195 0.00339
Se4 -0.00007 0.00037 -0.00203
Se5 -0.00092 0.00138 0.00270
Se6 0.00018 0.00053 -0.00341
Se7 -0.00062 -0.01352 0.00489
Se8 -0.00162 -0.00251 0.01920
Se9 -0.00041 0.00649 0.00542
Se10 0.00037 -0.01208 -0.00166
Se11 0.00039 -0.00139 0.00382
Se12 -0.00144 0.21027 0.03525

Se12 moved by 0.00227 0.00006 0.01483
F1 -0.00003 0.00046 -0.00032
Si1 -0.00840 0.03759 0.13650
Si2 0.00009 0.00074 0.00303
Si3 -0.00010 -0.00668 0.02699
Si4 0.00057 0.00228 -0.00354
Fe1 -0.00005 -0.00023 0.00132
Fe2 0.00044 0.00410 -0.00933
Fe3 0.00097 0.01246 -0.01568
Se1 -0.00212 0.01591 -0.00078
Se2 -0.00002 -0.00021 -0.00041
Se3 0.00016 -0.00192 0.00219
Se4 -0.00017 -0.00126 0.00000
Se5 -0.00099 0.00163 0.00235
Se6 0.00004 -0.00030 -0.00092
Se7 0.00036 -0.01536 0.00081
Se8 -0.00153 -0.00328 0.01897
Se9 -0.00041 0.00539 0.01161
Se10 0.00022 -0.01224 -0.00064
Se11 0.00039 -0.00172 0.00305
Se12 0.01061 -0.03735 -0.17522

Se12 moved by -0.00227 -0.00006 -0.01483
F1 0.00032 -0.00056 -0.00463
Si1 0.00678 -0.03692 -0.12076
Si2 -0.00056 -0.00380 0.01130
Si3 0.00028 0.00760 -0.02678
Si4 0.00026 0.00295 -0.00138
Fe1 -0.00005 -0.00028 0.00690
Fe2 0.00024 0.00387 -0.00813
Fe3 0.00069 0.01034 -0.01276
Se1 0.00121 -0.01701 -0.00266
Se2 -0.00006 0.00077 -0.00396
Se3 0.00031 -0.00149 0.00108
Se4 -0.00003 0.00211 -0.00332
Se5 -0.00064 0.00224 0.00076
Se6 0.00030 0.00144 -0.00530
Se7 -0.00090 0.01334 0.00277
Se8 -0.00168 -0.00211 0.01898
Se9 0.00076 -0.00333 -0.01570
Se10 0.00051 -0.01176 -0.00252
Se11 0.00047 -0.00287 0.00254
Se12 -0.00821 0.03547 0.16356
```

### The modes' shifts

Each relaxed mode's eigenvector was applied to the two cells' dynamical matrices, which gives its frequency in each to first order and keeps the modes paired. The bulk modulus from the two cells is 0.4126/0.02400 = 17.2 GPa. For the highest mode the slope is (883.87 − 885.69)/0.4126 = -4.42 cm⁻¹ per GPa, and its Grüneisen parameter, the modulus times the slope over the frequency, is 17.2 × -4.42/884.8 = -0.09. An error bar is half the difference between the slopes from squeezing and from stretching, so it holds both the noise and the curvature.

| cm⁻¹ | Symmetry | Squeezed | Stretched | Slope (cm⁻¹ per GPa) | Grüneisen parameter | Kinetic energy and motion |
| --- | --- | --- | --- | --- | --- | --- |
| 15.24 | A | 16.57 | 14.05 | 6.12 ± 0.15 | 6.90 | Se 81% |
| 20.60 | A | 21.40 | 19.91 | 3.62 ± 0.14 | 3.02 | Se 78% |
| 22.64 | A | 23.28 | 22.09 | 2.89 ± 0.12 | 2.19 | Se 72% |
| 25.53 | A | 26.61 | 24.58 | 4.92 ± 0.16 | 3.31 | Se 76% |
| 30.10 | A | 31.98 | 28.38 | 8.73 ± 0.13 | 4.98 | Se 82% |
| 36.33 | A | 38.07 | 34.78 | 7.99 ± 0.20 | 3.78 | Se 66%, Fe 18% |
| 39.72 | A | 40.24 | 39.26 | 2.39 ± 0.05 | 1.03 | Se 73%, Fe 21% |
| 41.75 | A | 43.07 | 40.62 | 5.94 ± 0.29 | 2.44 | Se 84% |
| 42.98 | A | 43.56 | 42.49 | 2.60 ± 0.15 | 1.04 | Se 100% |
| 46.13 | A | 47.02 | 45.36 | 4.03 ± 0.17 | 1.50 | Se 73%, Fe 20% |
| 55.61 | A | 57.04 | 54.38 | 6.43 ± 0.29 | 1.99 | Se 65%, Fe 21% |
| 59.91 | A | 61.46 | 58.47 | 7.25 ± 0.06 | 2.08 | Se 75%, Fe 18% |
| 67.54 | A | 67.93 | 67.22 | 1.71 ± 0.12 | 0.44 | Se 66% |
| 68.64 | A | 68.64 | 68.68 | -0.08 ± 0.09 | -0.02 | Se 75%, Si 25% |
| 68.99 | A | 70.01 | 68.02 | 4.81 ± 0.05 | 1.20 | Se 77%, Fe 21% |
| 88.78 | A | 89.89 | 87.75 | 5.20 ± 0.03 | 1.01 | Se 59%, Fe 38% |
| 92.78 | A | 92.59 | 92.99 | -0.97 ± 0.09 | -0.18 | Se 92% |
| 96.43 | A | 96.51 | 96.36 | 0.37 ± 0.02 | 0.07 | Se 86% |
| 97.26 | A | 97.34 | 97.18 | 0.40 ± 0.01 | 0.07 | Se 79% |
| 101.69 | A | 102.14 | 101.29 | 2.05 ± 0.09 | 0.35 | Se 97% |
| 103.19 | A | 104.02 | 102.43 | 3.87 ± 0.06 | 0.64 | Se 71%, Fe 25% |
| 105.85 | A | 106.36 | 105.37 | 2.41 ± 0.01 | 0.39 | Se 79%, Fe 16% |
| 108.63 | A | 109.13 | 108.16 | 2.35 ± 0.02 | 0.37 | Se 91% |
| 112.37 | A | 113.46 | 111.42 | 4.94 ± 0.17 | 0.76 | Se 93% |
| 116.99 | A | 116.18 | 117.81 | -3.95 ± 0.18 | -0.58 | Se 86% |
| 131.32 | A | 131.78 | 130.94 | 2.03 ± 0.15 | 0.27 | Se 88% |
| 134.30 | A | 134.43 | 134.27 | 0.40 ± 0.22 | 0.05 | Se 87% |
| 136.12 | A | 136.16 | 136.14 | 0.04 ± 0.15 | 0.00 | Se 67%, Fe 23% |
| 143.41 | A | 144.72 | 142.15 | 6.21 ± 0.10 | 0.74 | Fe 69%, Se 31% |
| 162.40 | A | 163.02 | 161.80 | 2.96 ± 0.07 | 0.31 | Se 90% |
| 167.96 | A | 168.57 | 167.39 | 2.86 ± 0.01 | 0.29 | Se 58%, Fe 20%, F 18% |
| 169.08 | A | 169.34 | 168.88 | 1.12 ± 0.10 | 0.11 | F 48%, Se 37% |
| 171.07 | A | 171.63 | 170.54 | 2.65 ± 0.01 | 0.27 | Se 70% |
| 189.19 | A | 190.43 | 187.99 | 5.91 ± 0.09 | 0.54 | Fe 64%, Se 36% |
| 196.77 | A | 196.97 | 196.47 | 1.22 ± 0.27 | 0.11 | Fe 72%, Se 26% |
| 200.21 | A | 201.06 | 199.37 | 4.10 ± 0.13 | 0.35 | Fe 52%, Se 48% |
| 204.72 | A | 205.69 | 203.93 | 4.27 ± 0.30 | 0.36 | F 67%, Se 28% |
| 212.81 | A | 213.31 | 212.29 | 2.47 ± 0.10 | 0.20 | Se 100% |
| 216.30 | A | 216.74 | 215.84 | 2.19 ± 0.09 | 0.17 | Fe 73%, Se 27% |
| 228.74 | A | 228.93 | 228.47 | 1.10 ± 0.21 | 0.08 | Fe 65%, Se 32% |
| 233.07 | A | 233.80 | 232.33 | 3.58 ± 0.15 | 0.26 | Se 84%, Fe 16% |
| 238.25 | A | 238.04 | 238.44 | -0.97 ± 0.01 | -0.07 | Se 74%, Fe 26% |
| 242.28 | A | 242.69 | 241.86 | 2.01 ± 0.10 | 0.14 | Se 99% |
| 283.22 | A | 281.77 | 284.70 | -7.10 ± 0.34 | -0.43 | Se 59%, Fe 41% |
| 293.90 | A | 294.45 | 293.41 | 2.51 ± 0.07 | 0.15 | Se 46%, Si 29%, F 25% |
| 324.23 | A | 325.05 | 323.40 | 3.99 ± 0.16 | 0.21 | Si 78%, Se 22%; stretches Si–Se |
| 332.41 | A | 334.14 | 330.65 | 8.45 ± 0.33 | 0.44 | Si 75%, Se 25%; stretches Si–Se |
| 337.63 | A | 338.97 | 336.29 | 6.50 ± 0.19 | 0.33 | Si 79%, Se 20%; stretches Si–Se |
| 341.23 | A | 342.99 | 339.44 | 8.60 ± 0.33 | 0.43 | Si 77%, Se 23%; stretches Si–Se |
| 346.10 | A | 346.72 | 345.43 | 3.14 ± 0.22 | 0.16 | Si 80%, Se 20%; stretches Si–Se |
| 436.31 | A | 437.62 | 434.97 | 6.42 ± 0.27 | 0.25 | Si 81%, Se 18%; stretches Si–Se |
| 444.38 | A | 443.83 | 444.83 | -2.42 ± 0.19 | -0.09 | Si 78%, Se 22%; stretches Si–Se |
| 453.16 | A | 453.89 | 452.39 | 3.64 ± 0.19 | 0.14 | Si 83%, Se 17%; stretches Si–Se |
| 483.92 | A | 484.25 | 483.52 | 1.76 ± 0.25 | 0.06 | Si 84%, Se 16%; stretches Si–Se |
| 497.32 | A | 497.78 | 496.81 | 2.35 ± 0.20 | 0.08 | Si 84%; stretches Si–Se |
| 508.02 | A | 508.39 | 507.56 | 2.01 ± 0.29 | 0.07 | Si 86%; stretches Si–Se |
| 884.85 | A | 883.87 | 885.69 | -4.42 ± 0.21 | -0.09 | F 56%, Si 44%; stretches Si–F |

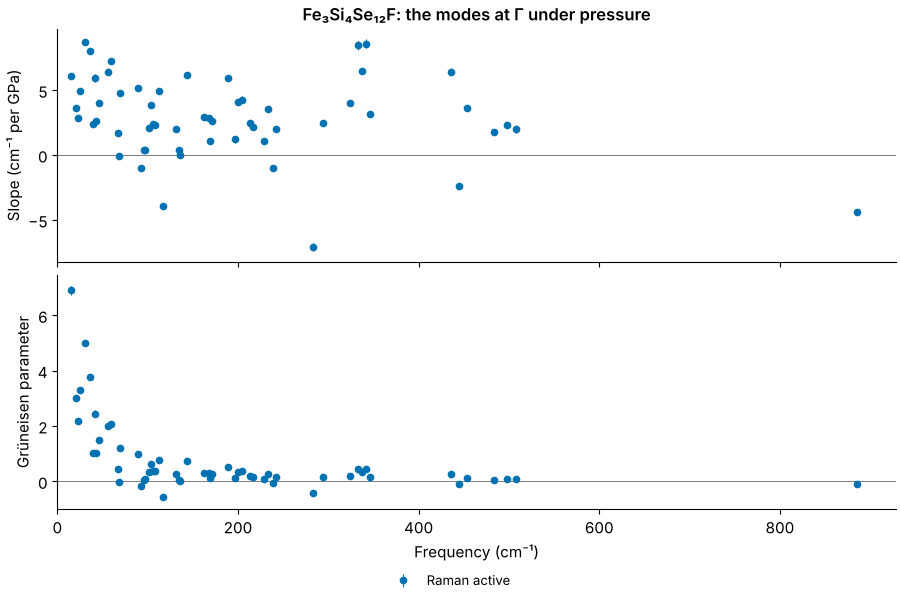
The slope with pressure (top) and the Grüneisen parameter (bottom) of each mode at Γ of polymorph S3 of Fe3Si4Se12F. An error bar is half the difference between the slopes from squeezing and from stretching.

The error bars are numerical, and rounded up. They leave out the functional's own error, which is usually the larger, and all effects of temperature.


```
Our DFT code, r²SCAN+rVV10+U with spin, the stress and forces of a strained cell: 20 atoms (P1 at rest), 11×7×2 k-points, 500 eV, 115 s (median of 12 runs) on one NVIDIA H100 GPU
Our DFT code, r²SCAN+rVV10+U with spin, the forces in the squeezed cell: 20 atoms (P1 at rest), 10×6×2 k-points, 500 eV, 12 s (median of 121 runs) on one NVIDIA H100 GPU
Our DFT code, r²SCAN+rVV10+U with spin, the forces in the stretched cell: 20 atoms (P1 at rest), 10×6×2 k-points, 500 eV, 12 s (median of 121 runs) on one NVIDIA H100 GPU
```

## Thermal expansion and heat capacity of polymorph S3

The phonons here are calculated in the learned interatomic potential that was used for the structure search.

A harmonic crystal doesn't expand. A real one does because its frequencies change with strain, so that straining it can lower the phonons' free energy at the cost of some elastic energy. Two routes are taken. The first expands to first order about the static structure, which gives every direction. The second finds the least of the free energy over several volumes, which also gives the bulk modulus against temperature, but it keeps the static shape of the cell at each volume. Neither includes the change of frequency that the phonons' own amplitudes bring.

Polymorph S3's values are those of ordering S3 (P1, 20 atoms) alone. It stands for 100% of the weight at 300 K, which is its own and that of any other orderings that weren't calculated and are assigned to it. It is periodic, so disorder among the sites isn't included.

### Polymorph S3

The ordering (P1, 20 atoms) was taken from DFT and relaxed again in the learned potential, since phonons need a structure at rest in the forces that are used. Its volume went from 23.827 to 23.525 Å³ per atom, a change of −1.3%, and the furthest that an atom moved within the cell was 0.122 Å. The conventional cell is then a = 3.501, b = 6.029 and c = 22.357 Å, with α = 89.4°, β = 85.5° and γ = 90.0°.

The force constants come from moving each of the 20 atoms of the primitive cell by ±0.02 Å along three axes, in a supercell of 1620 atoms whose shortest repeat is 36.3 Å. On a mesh of 20×12×4 wave vectors, which avoids Γ, the frequencies reach 27.11 THz and average 6.13 THz. The lowest is 0.13 THz, so none is imaginary.

The mesh's modes are spread as follows, per atom of the crystal. Each mode is divided among the elements by their shares of its kinetic energy.

| Frequency (THz) | All | F | Si | Fe | Se |
| --- | --- | --- | --- | --- | --- |
| 0.00 to 0.90 | 0.0560 | 0.0020 | 0.0053 | 0.0059 | 0.0429 |
| 0.90 to 1.81 | 0.3199 | 0.0126 | 0.0199 | 0.0354 | 0.2520 |
| 1.81 to 2.71 | 0.3967 | 0.0090 | 0.0210 | 0.0636 | 0.3030 |
| 2.71 to 3.61 | 0.3177 | 0.0098 | 0.0213 | 0.0382 | 0.2484 |
| 3.61 to 4.52 | 0.3489 | 0.0090 | 0.0191 | 0.0155 | 0.3052 |
| 4.52 to 5.42 | 0.2200 | 0.0136 | 0.0194 | 0.0094 | 0.1777 |
| 5.42 to 6.33 | 0.2192 | 0.0365 | 0.0020 | 0.0924 | 0.0883 |
| 6.33 to 7.23 | 0.3250 | 0.0158 | 0.0011 | 0.1277 | 0.1803 |
| 7.23 to 8.13 | 0.1167 | 0.0002 | 0.0006 | 0.0423 | 0.0736 |
| 8.13 to 9.04 | 0.0800 | 0.0115 | 0.0142 | 0.0186 | 0.0357 |
| 9.94 to 10.84 | 0.0051 | 0.0000 | 0.0038 | 0.0000 | 0.0013 |
| 10.84 to 11.75 | 0.1204 | 0.0001 | 0.0958 | 0.0000 | 0.0245 |
| 11.75 to 12.65 | 0.1223 | 0.0002 | 0.0999 | 0.0004 | 0.0219 |
| 12.65 to 13.56 | 0.1114 | 0.0002 | 0.0955 | 0.0003 | 0.0153 |
| 13.56 to 14.46 | 0.1175 | 0.0006 | 0.0978 | 0.0001 | 0.0189 |
| 14.46 to 15.36 | 0.0550 | 0.0003 | 0.0460 | 0.0000 | 0.0087 |
| 15.36 to 16.27 | 0.0167 | 0.0000 | 0.0146 | 0.0000 | 0.0020 |
| 16.27 to 17.17 | 0.0017 | 0.0000 | 0.0015 | 0.0000 | 0.0002 |
| 26.21 to 27.11 | 0.0500 | 0.0287 | 0.0212 | 0.0000 | 0.0000 |

#### Heat capacity and entropy

With x = hν/kT, a mode adds k·x²eˣ/(eˣ − 1)² to the heat capacity, k[x/(eˣ − 1) − ln(1 − e⁻ˣ)] to the entropy, and hν/2 + kT ln(1 − e⁻ˣ) to the free energy. These are averaged over the mesh, and given per atom. The mean square frequency is 60.22 THz², which corresponds to a Debye temperature of (h/k)·√(5⟨ν²⟩/3) = 481 K.

| T (K) | Free energy (meV) | Energy (meV) | Entropy (k) | Cv (k) | Cv (J/(g K)) |
| --- | --- | --- | --- | --- | --- |
| 0 | 38.04 | 38.04 | 0.0000 | 0.0000 | 0.0000 |
| 30 | 37.83 | 38.49 | 0.2535 | 0.4965 | 0.0662 |
| 40 | 37.54 | 39.02 | 0.4301 | 0.7400 | 0.0987 |
| 50 | 37.09 | 39.76 | 0.6197 | 0.9644 | 0.1286 |
| 75 | 35.23 | 42.36 | 1.1024 | 1.4235 | 0.1899 |
| 100 | 32.36 | 45.80 | 1.5601 | 1.7571 | 0.2344 |
| 125 | 28.54 | 49.87 | 1.9800 | 2.0033 | 0.2672 |
| 150 | 23.85 | 54.39 | 2.3624 | 2.1888 | 0.2920 |
| 200 | 12.20 | 64.41 | 3.0297 | 2.4408 | 0.3256 |
| 250 | −2.10 | 75.29 | 3.5923 | 2.5960 | 0.3463 |
| 300 | −18.65 | 86.70 | 4.0751 | 2.6967 | 0.3597 |
| 350 | −37.13 | 98.48 | 4.4963 | 2.7650 | 0.3689 |
| 400 | −57.32 | 110.50 | 4.8688 | 2.8132 | 0.3753 |
| 450 | −79.03 | 122.70 | 5.2023 | 2.8483 | 0.3800 |
| 500 | −102.11 | 135.03 | 5.5038 | 2.8745 | 0.3835 |
| 600 | −151.87 | 159.97 | 6.0313 | 2.9103 | 0.3882 |
| 700 | −205.83 | 185.16 | 6.4818 | 2.9329 | 0.3913 |
| 800 | −263.42 | 210.50 | 6.8745 | 2.9480 | 0.3933 |
| 900 | −324.19 | 235.95 | 7.2224 | 2.9586 | 0.3947 |
| 1000 | −387.79 | 261.48 | 7.5345 | 2.9663 | 0.3957 |

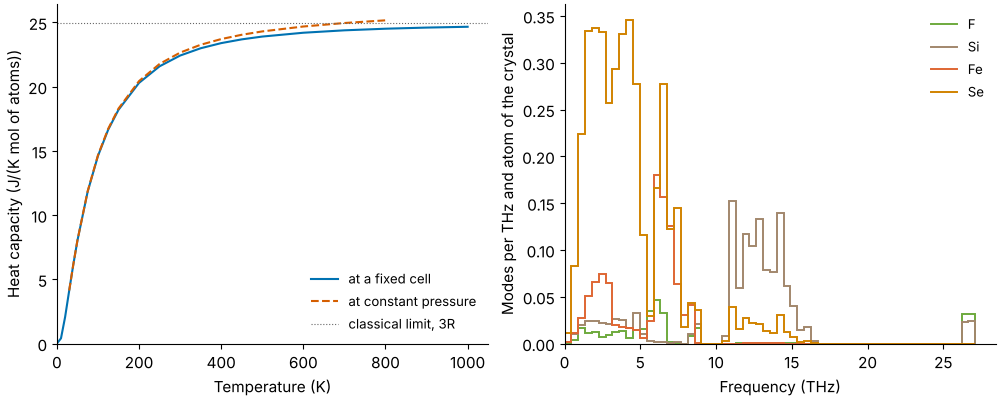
The lattice's heat capacity in S3 (left), and the density of the phonons from which it comes, divided among the elements by their shares of each mode's kinetic energy (right). The curve at constant pressure ends before the strain from warming passes 1.7% in the mean or 3% in one direction.

#### Stiffness

The cell was strained by ±0.6% in each of the six Voigt directions, with shears as engineering strains, and its atoms were relaxed each time. x, y and z are the Cartesian axes in which the conventional cell's unit vectors are a = (1.000, −0.001, 0.001), b = (0.001, 1.000, 0.000), c = (0.077, 0.009, 0.997). Stresses are in GPa, and positive in tension.

| Strain | xx | yy | zz | yz | xz | xy | Energy (meV/atom) | Largest shift (Å) |
| --- | --- | --- | --- | --- | --- | --- | --- | --- |
| +xx | 0.657 | 0.043 | 0.047 | 0.009 | 0.001 | 0.000 | 0.291 | 0.015 |
| −xx | −0.679 | −0.045 | −0.048 | −0.009 | −0.001 | 0.000 | 0.300 | 0.015 |
| +yy | 0.043 | 0.221 | 0.050 | 0.014 | 0.000 | 0.000 | 0.099 | 0.012 |
| −yy | −0.046 | −0.236 | −0.054 | −0.015 | 0.000 | 0.000 | 0.105 | 0.011 |
| +zz | 0.045 | 0.050 | 0.137 | −0.016 | 0.000 | 0.000 | 0.062 | 0.045 |
| −zz | −0.050 | −0.054 | −0.155 | 0.018 | 0.000 | 0.000 | 0.067 | 0.042 |
| +yz | 0.008 | 0.013 | −0.018 | 0.040 | 0.000 | 0.000 | 0.018 | 0.026 |
| −yz | −0.010 | −0.016 | 0.016 | −0.040 | 0.000 | 0.000 | 0.018 | 0.026 |
| +xz | 0.001 | −0.001 | 0.000 | −0.002 | 0.018 | 0.017 | 0.008 | 0.037 |
| −xz | −0.001 | −0.001 | 0.000 | −0.002 | −0.018 | −0.017 | 0.008 | 0.037 |
| +xy | 0.000 | −0.001 | 0.000 | −0.001 | 0.017 | 0.059 | 0.026 | 0.024 |
| −xy | 0.001 | −0.001 | −0.001 | −0.001 | −0.017 | −0.059 | 0.026 | 0.024 |

Each column of the stiffness is the difference between two such stresses over 0.012. So C₁₁ = (0.657 − (−0.679))/0.012 = 111.3 GPa. Making the matrix symmetric and giving it the relaxed structure's symmetry changes no entry by more than 0.1 GPa.

| C (GPa) | xx | yy | zz | yz | xz | xy |
| --- | --- | --- | --- | --- | --- | --- |
| xx | 111.3 | 7.4 | 7.9 | 1.5 | 0.1 | −0.1 |
| yy | 7.4 | 38.1 | 8.7 | 2.4 | 0.0 | 0.0 |
| zz | 7.9 | 8.7 | 24.3 | −2.8 | 0.0 | 0.0 |
| yz | 1.5 | 2.4 | −2.8 | 6.7 | 0.0 | 0.0 |
| xz | 0.1 | 0.0 | 0.0 | 0.0 | 3.1 | 2.8 |
| xy | −0.1 | 0.0 | 0.0 | 0.0 | 2.8 | 9.8 |

Its least eigenvalue is 2.1 GPa, so it resists every strain. Its inverse is the compliance S, and one over the sum of S's upper left nine entries is the static bulk modulus under even pressure, 17.7 GPa.

#### Grüneisen parameters

The force constants were calculated again in each of the twelve strained cells. A mode with eigenvector e and angular frequency ω then has γᵢ = −⟨e|∂D/∂εᵢ|e⟩/(2ω²) = −∂ln ω/∂εᵢ, where D is the dynamical matrix, and its volume parameter is the mean of γ along x, y and z. The optical modes at Γ are these. Each tensor is given the relaxed structure's symmetry, since a supercell can have less. Modes within 0.005 THz share their mean. No separate long-range electric term is added to the phonons, so the splitting of longitudinal from transverse optical modes is missing at Γ and rough near it.

| Mode | THz | Mostly | γ xx | γ yy | γ zz | γ volume |
| --- | --- | --- | --- | --- | --- | --- |
| 4 | 0.29 | Se 81% | 1.42 | 6.85 | −3.23 | 1.68 |
| 5 | 0.47 | Se 80% | 3.89 | 4.51 | 2.95 | 3.79 |
| 6 | 0.61 | Se 72% | 2.38 | 5.07 | 4.79 | 4.08 |
| 7 | 0.76 | Se 72% | 0.79 | 1.44 | 0.20 | 0.81 |
| 8 | 0.83 | Se 100% | −1.76 | −6.34 | 2.90 | −1.73 |
| 9 | 0.86 | Se 77% | 1.57 | 1.98 | 7.40 | 3.65 |
| 10 | 1.11 | Se 79% | 2.22 | 3.48 | 3.90 | 3.20 |
| 11 | 1.22 | Se 78% | 1.30 | 3.91 | 1.63 | 2.28 |
| 12 | 1.31 | Se 88% | 2.25 | 5.06 | 0.84 | 2.71 |
| 13 | 1.49 | Se 68% | 0.73 | 0.62 | 1.21 | 0.86 |
| 14 | 1.58 | Se 76% | 1.40 | 2.59 | 2.26 | 2.08 |
| 15 | 1.85 | Se 82% | 2.84 | 1.26 | 2.79 | 2.29 |
| 16 | 2.03 | Se 75% | −0.25 | 0.19 | −0.27 | −0.11 |
| 17 | 2.13 | Se 71% | 1.24 | 1.20 | 1.60 | 1.35 |
| 18 | 2.35 | Se 66% | 1.70 | 0.63 | 0.73 | 1.02 |
| 19 | 2.77 | Se 71% | −0.25 | −0.20 | −0.06 | −0.17 |
| 20 | 2.84 | Se 91% | 0.15 | −0.47 | 0.00 | −0.11 |
| 21 | 2.88 | Se 70% | 0.17 | 0.98 | 0.79 | 0.65 |
| 22 | 3.15 | Se 77% | 0.30 | 0.14 | 0.03 | 0.16 |
| 23 | 3.37 | Se 93% | 0.39 | 0.83 | 0.37 | 0.53 |
| 24 | 3.38 | Se 91% | 1.82 | 0.69 | −0.20 | 0.77 |
| 25 | 3.42 | Se 97% | 0.44 | 0.37 | 0.26 | 0.36 |
| 26 | 3.61 | Se 87% | 0.10 | 0.97 | 0.25 | 0.44 |
| 27 | 4.01 | Se 82% | −0.58 | 0.66 | 0.85 | 0.31 |
| 28 | 4.03 | Se 87% | 0.12 | 0.04 | 0.22 | 0.13 |
| 29 | 4.10 | Se 100% | 1.18 | 0.33 | 0.48 | 0.66 |
| 30 | 4.20 | Se 87% | 0.34 | 0.42 | 0.37 | 0.37 |
| 31 | 4.81 | Se 75% | 0.73 | 0.42 | 0.49 | 0.55 |
| 32 | 4.87 | Se 91% | 0.41 | 0.80 | 0.23 | 0.48 |
| 33 | 5.13 | Se 88% | 0.56 | 0.58 | 0.41 | 0.51 |
| 34 | 5.24 | F 73% | −0.29 | 0.07 | 0.01 | −0.07 |
| 35 | 5.91 | Fe 66% | 2.40 | 0.64 | −0.18 | 0.95 |
| 36 | 6.01 | Fe 64% | 0.27 | 0.92 | 0.32 | 0.50 |
| 37 | 6.10 | Fe 58% | 1.00 | 0.00 | −0.07 | 0.31 |
| 38 | 6.14 | F 54% | 0.78 | −0.02 | −0.09 | 0.22 |
| 39 | 6.35 | Se 68% | 0.70 | 0.50 | 0.11 | 0.44 |
| 40 | 6.60 | Se 100% | 0.66 | 0.10 | 0.16 | 0.31 |
| 41 | 6.64 | Fe 62% | 1.19 | 0.92 | 0.59 | 0.90 |
| 42 | 6.84 | Fe 62% | 1.49 | 0.27 | 0.06 | 0.61 |
| 43 | 6.96 | Fe 72% | 1.48 | 0.55 | 0.54 | 0.86 |
| 44 | 7.14 | Se 63% | 0.82 | 0.47 | 0.12 | 0.47 |
| 45 | 7.38 | Fe 67% | 1.77 | 0.21 | 0.28 | 0.76 |
| 46 | 7.50 | Se 99% | 0.35 | 0.19 | 0.09 | 0.21 |
| 47 | 8.53 | Fe 62% | 1.28 | 0.18 | 0.24 | 0.56 |
| 48 | 8.82 | Se 48% | 0.39 | 0.05 | 0.44 | 0.29 |
| 49 | 10.72 | Si 75% | 1.61 | 0.08 | 0.14 | 0.61 |
| 50 | 10.98 | Si 80% | 0.01 | 0.24 | 0.14 | 0.13 |
| 51 | 11.00 | Si 77% | 1.47 | 0.07 | 0.00 | 0.51 |
| 52 | 11.02 | Si 76% | 1.55 | 0.10 | 0.13 | 0.59 |
| 53 | 11.32 | Si 78% | 1.62 | 0.13 | −0.07 | 0.56 |
| 54 | 12.48 | Si 81% | −0.46 | 0.55 | 0.11 | 0.07 |
| 55 | 14.30 | Si 82% | 0.80 | 0.27 | 0.01 | 0.36 |
| 56 | 14.42 | Si 79% | 0.07 | 0.04 | 0.10 | 0.07 |
| 57 | 15.01 | Si 83% | 0.59 | 0.03 | 0.04 | 0.22 |
| 58 | 15.36 | Si 84% | 0.69 | 0.05 | −0.08 | 0.22 |
| 59 | 16.02 | Si 87% | 0.55 | −0.01 | 0.05 | 0.20 |
| 60 | 27.11 | F 57% | −0.06 | −0.01 | −0.01 | −0.03 |

Over the whole mesh, with the branches numbered by frequency at each wave vector:

| Branch | Range (THz) | Mean γ | Its standard deviation | Heat capacity at 300 K (k) | Mostly |
| --- | --- | --- | --- | --- | --- |
| 1 | 0.13 to 1.40 | 1.60 | 0.78 | 0.997 | Se 75% |
| 2 | 0.22 to 1.85 | 1.13 | 0.64 | 0.996 | Se 77% |
| 3 | 0.35 to 1.98 | 1.20 | 0.78 | 0.996 | Se 77% |
| 4 | 0.42 to 2.09 | 1.04 | 0.80 | 0.995 | Se 74% |
| 5 | 0.48 to 2.14 | 1.23 | 0.91 | 0.995 | Se 78% |
| 6 | 0.64 to 2.24 | 1.20 | 0.94 | 0.994 | Se 79% |
| 7 | 0.71 to 2.29 | 1.23 | 0.86 | 0.993 | Se 82% |
| 8 | 0.86 to 2.39 | 1.08 | 0.88 | 0.993 | Se 83% |
| 9 | 0.90 to 2.43 | 0.98 | 0.64 | 0.992 | Se 81% |
| 10 | 1.06 to 2.47 | 0.94 | 0.57 | 0.992 | Se 76% |
| 11 | 1.23 to 2.65 | 1.04 | 0.78 | 0.991 | Se 76% |
| 12 | 1.32 to 2.70 | 0.82 | 0.66 | 0.990 | Se 76% |
| 13 | 1.52 to 2.85 | 0.73 | 0.54 | 0.989 | Se 73% |
| 14 | 1.59 to 2.90 | 0.87 | 0.48 | 0.988 | Se 79% |
| 15 | 1.82 to 2.98 | 0.79 | 0.52 | 0.987 | Se 74% |
| 16 | 1.99 to 3.09 | 0.58 | 0.37 | 0.985 | Se 71% |
| 17 | 2.12 to 3.15 | 0.79 | 0.26 | 0.983 | Se 70% |
| 18 | 2.25 to 3.55 | 0.45 | 0.47 | 0.980 | Se 80% |
| 19 | 2.31 to 3.56 | 0.38 | 0.29 | 0.979 | Se 79% |
| 20 | 2.75 to 3.66 | 0.49 | 0.28 | 0.977 | Se 77% |
| 21 | 2.86 to 3.70 | 0.45 | 0.29 | 0.975 | Se 80% |
| 22 | 2.89 to 3.80 | 0.53 | 0.39 | 0.974 | Se 84% |
| 23 | 3.19 to 4.14 | 0.51 | 0.36 | 0.971 | Se 89% |
| 24 | 3.37 to 4.16 | 0.67 | 0.19 | 0.969 | Se 89% |
| 25 | 3.45 to 4.27 | 0.43 | 0.19 | 0.967 | Se 86% |
| 26 | 3.62 to 4.37 | 0.52 | 0.29 | 0.964 | Se 87% |
| 27 | 3.89 to 4.51 | 0.46 | 0.28 | 0.962 | Se 89% |
| 28 | 3.98 to 4.74 | 0.49 | 0.25 | 0.961 | Se 88% |
| 29 | 4.10 to 4.80 | 0.50 | 0.20 | 0.958 | Se 83% |
| 30 | 4.19 to 4.94 | 0.43 | 0.20 | 0.957 | Se 86% |
| 31 | 4.55 to 5.10 | 0.38 | 0.17 | 0.952 | Se 86% |
| 32 | 4.65 to 5.27 | 0.43 | 0.16 | 0.950 | Se 84% |
| 33 | 4.70 to 5.46 | 0.37 | 0.12 | 0.947 | Se 85% |
| 34 | 5.24 to 5.86 | 0.27 | 0.20 | 0.935 | F 45% |
| 35 | 5.90 to 6.06 | 0.55 | 0.17 | 0.927 | Fe 44% |
| 36 | 5.95 to 6.30 | 0.54 | 0.14 | 0.924 | Fe 47% |
| 37 | 6.06 to 6.39 | 0.46 | 0.14 | 0.923 | Fe 46% |
| 38 | 6.14 to 6.42 | 0.57 | 0.14 | 0.920 | Se 45% |
| 39 | 6.32 to 6.54 | 0.52 | 0.11 | 0.916 | Se 57% |
| 40 | 6.39 to 6.66 | 0.36 | 0.04 | 0.913 | Se 82% |
| 41 | 6.57 to 6.71 | 0.57 | 0.22 | 0.912 | Se 53% |
| 42 | 6.64 to 6.84 | 0.69 | 0.11 | 0.909 | Fe 54% |
| 43 | 6.86 to 7.05 | 0.62 | 0.11 | 0.904 | Fe 52% |
| 44 | 6.98 to 7.20 | 0.52 | 0.11 | 0.899 | Se 55% |
| 45 | 7.21 to 7.38 | 0.48 | 0.21 | 0.894 | Se 70% |
| 46 | 7.33 to 7.69 | 0.39 | 0.15 | 0.888 | Se 65% |
| 47 | 7.92 to 8.52 | 0.51 | 0.03 | 0.868 | Fe 62% |
| 48 | 8.53 to 8.82 | 0.36 | 0.04 | 0.855 | Se 49% |
| 49 | 10.73 to 11.21 | 0.19 | 0.21 | 0.776 | Si 81% |
| 50 | 10.98 to 12.08 | 0.51 | 0.17 | 0.758 | Si 80% |
| 51 | 10.99 to 12.10 | 0.53 | 0.08 | 0.754 | Si 80% |
| 52 | 11.02 to 12.74 | 0.30 | 0.20 | 0.736 | Si 81% |
| 53 | 11.34 to 12.98 | 0.45 | 0.11 | 0.730 | Si 83% |
| 54 | 12.09 to 13.01 | 0.31 | 0.18 | 0.719 | Si 85% |
| 55 | 12.93 to 14.44 | 0.41 | 0.05 | 0.690 | Si 83% |
| 56 | 13.13 to 14.64 | 0.31 | 0.16 | 0.680 | Si 84% |
| 57 | 13.84 to 15.01 | 0.27 | 0.09 | 0.661 | Si 85% |
| 58 | 14.00 to 15.33 | 0.12 | 0.08 | 0.654 | Si 81% |
| 59 | 14.26 to 16.37 | 0.28 | 0.04 | 0.629 | Si 87% |
| 60 | 26.42 to 27.11 | −0.03 | 0.00 | 0.262 | F 57% |

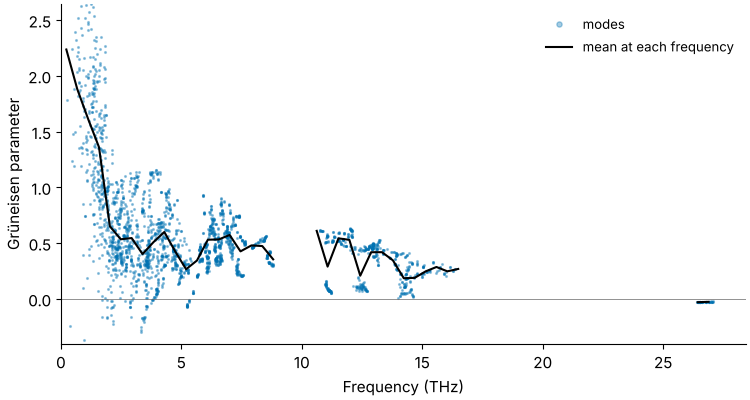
The volume Grüneisen parameters of 2,500 modes of S3 picked at random from the mesh, of which 19 lie outside the plot. A positive one softens as the crystal swells. Modes with a negative one hold 2.7% of the heat capacity at 300 K.

#### Expansion to first order

Warming at a fixed cell builds up a thermal pressure, positive in compression, whose slope with temperature is Σ c·γᵢ/V over the modes, where c is a mode's heat capacity. Letting the cell yield turns that into α = S·Σ c·γ/V. At 300 K, Cv = 2.6967 k per atom and V = 23.525 Å³ per atom, so Cv/V = 1.5827 MPa/K.

| Direction | γ, weighted by heat capacity | Thermal pressure's slope (MPa/K) | α (10⁻⁶/K) |
| --- | --- | --- | --- |
| xx | 0.703 | 1.113 | 6.49 |
| yy | 0.698 | 1.105 | 20.15 |
| zz | 0.475 | 0.752 | 25.03 |
| yz | 0.117 | 0.186 | 29.73 |
| xz | 0.000 | 0.001 | −0.03 |
| xy | 0.000 | 0.000 | −0.02 |

The first three add up to a volume coefficient of 51.7×10⁻⁶/K, and the shears are engineering strains. The tensor's principal values are 6.5, 7.5, 37.7×10⁻⁶/K. Zero-point motion alone swells the static cell by 0.42% in volume. The heat capacity at constant pressure adds T·V·α·C·α, which is 0.0275 k per atom at 300 K.

| T (K) | γ = αBV/Cv | α along a (10⁻⁶/K) | along b | along c | α volume | Volume over the static one (%) | Cp (J/(K mol of atoms)) |
| --- | --- | --- | --- | --- | --- | --- | --- |
| 30 | 1.321 | −0.72 | 9.12 | 13.36 | 21.71 | 0.451 | 4.133 |
| 40 | 1.119 | −0.42 | 11.49 | 16.43 | 27.42 | 0.476 | 6.162 |
| 50 | 0.991 | 0.06 | 13.13 | 18.54 | 31.65 | 0.506 | 8.033 |
| 75 | 0.819 | 1.48 | 15.69 | 21.55 | 38.60 | 0.594 | 11.869 |
| 100 | 0.735 | 2.72 | 17.16 | 23.03 | 42.77 | 0.696 | 14.662 |
| 125 | 0.686 | 3.70 | 18.10 | 23.83 | 45.48 | 0.807 | 16.731 |
| 150 | 0.653 | 4.45 | 18.73 | 24.32 | 47.34 | 0.923 | 18.295 |
| 200 | 0.614 | 5.47 | 19.49 | 24.82 | 49.62 | 1.166 | 20.435 |
| 250 | 0.592 | 6.09 | 19.91 | 25.06 | 50.89 | 1.418 | 21.770 |
| 300 | 0.579 | 6.49 | 20.16 | 25.19 | 51.66 | 1.674 | 22.650 |
| 350 | 0.570 | 6.75 | 20.32 | 25.27 | 52.16 | 1.934 | 23.262 |
| 400 | 0.564 | 6.92 | 20.42 | 25.32 | 52.49 | 2.195 | 23.705 |
| 450 | 0.559 | 7.05 | 20.50 | 25.35 | 52.73 | 2.458 | 24.040 |
| 500 | 0.556 | 7.15 | 20.56 | 25.38 | 52.90 | 2.723 | 24.300 |
| 600 | 0.551 | 7.27 | 20.63 | 25.41 | 53.13 | 3.253 | 24.683 |
| 700 | 0.549 | 7.35 | 20.67 | 25.42 | 53.27 | 3.785 | 24.955 |
| 800 | 0.547 | 7.40 | 20.70 | 25.43 | 53.36 | 4.318 | 25.164 |

Under 30 K the mesh is too coarse for the few modes that count. By 900 K the strain from warming has passed 1.7% in the mean or 3% in one direction, and a theory of first order gives no value.

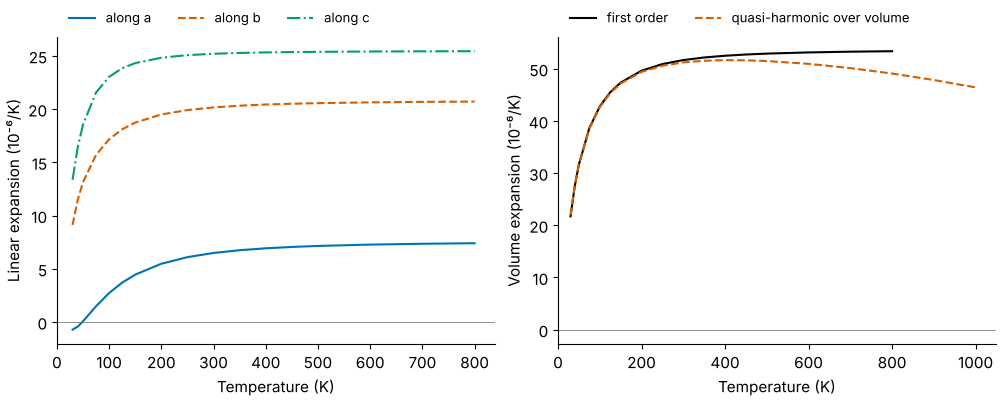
The coefficients of thermal expansion of S3, along the conventional cell's axes to first order (left) and of its volume (right). The first-order curves end before the strain from warming passes 1.7% in the mean or 3% in one direction. The quasi-harmonic curve ends where its least free energy leaves the volumes in the fit, or at 1,000 K.

#### The quasi-harmonic approximation over volume

At each of these volumes the cell's shape and the atoms were relaxed in the static potential, and the phonons were calculated again. Energies are in meV per atom, the static one being measured from the static minimum.

| Change (%) | Volume (Å³/atom) | Static energy | Static pressure (GPa) | Lowest mode (THz) | Mean (THz) | Phonons' free energy at 0 K | 300 K | 600 K | 900 K | In the fit |
| --- | --- | --- | --- | --- | --- | --- | --- | --- | --- | --- |
| −3.5 | 22.702 | 1.82 | 0.755 | 0.14 | 6.202 | 38.47 | −17.05 | −148.78 | −319.57 | yes |
| −2.0 | 23.055 | 0.56 | 0.398 | 0.13 | 6.169 | 38.27 | −17.77 | −150.17 | −321.65 | yes |
| −1.0 | 23.290 | 0.14 | 0.188 | 0.13 | 6.150 | 38.15 | −18.21 | −151.03 | −322.93 | yes |
| 0.0 | 23.525 | 0.00 | 0.000 | 0.12 | 6.132 | 38.04 | −18.65 | −151.87 | −324.18 | yes |
| 1.0 | 23.760 | 0.12 | −0.167 | 0.12 | 6.114 | 37.93 | −19.09 | −152.73 | −325.47 | yes |
| 2.0 | 23.996 | 0.48 | −0.313 | 0.11 | 6.098 | 37.83 | −19.51 | −153.56 | −326.70 | yes |
| 3.5 | 24.348 | 1.38 | −0.498 | 0.11 | 6.078 | 37.71 | −20.08 | −154.67 | −328.37 | yes |
| 5.0 | 24.701 | 2.64 | −0.643 | 0.09 | 6.062 | 37.61 | −20.55 | −155.59 | −329.73 | yes |
| 7.0 | 25.172 | 4.73 | −0.761 | 0.07 | 6.048 | 37.52 | −21.07 | −156.59 | −331.23 | yes |
| 9.5 | 25.760 | 6.60 | −0.593 | 0.07i | 6.066 | 37.63 | −20.67 | −155.83 | −330.07 | no |

Modes that are imaginary or under 0.1 THz are left out of the sums, and take their entropy with them. So the fit uses the longest run of volumes round the static one in which a real lowest mode keeps a third of its frequency, the share that is left out changes by under 0.05%, the cell relaxed, and the results lie on smooth curves.

The static energy is fitted by a third-order Birch–Murnaghan curve, which gives the calculated pressures within 0.02 GPa, and the phonons' free energy by a parabola, which misses it at 300 K by at most 0.040 meV per atom. Their sum F is least at the equilibrium volume. There B = V·∂²F/∂V², α = (∂s/∂V)/B with s the entropy, and Cp = Cv + T·V·B·α².

| T (K) | Volume (Å³/atom) | B (GPa) | α volume (10⁻⁶/K) | The same to first order | Cp (J/(K mol of atoms)) |
| --- | --- | --- | --- | --- | --- |
| 0 | 23.6200 | 17.5 | 0.0 | 0.0 | 0.000 |
| 50 | 23.6398 | 17.3 | 31.7 | 31.6 | 8.057 |
| 75 | 23.6607 | 17.2 | 38.5 | 38.6 | 11.889 |
| 100 | 23.6848 | 17.1 | 42.6 | 42.8 | 14.678 |
| 125 | 23.7108 | 17.0 | 45.3 | 45.5 | 16.741 |
| 150 | 23.7386 | 16.8 | 47.2 | 47.3 | 18.301 |
| 200 | 23.7960 | 16.6 | 49.4 | 49.6 | 20.429 |
| 250 | 23.8553 | 16.3 | 50.6 | 50.9 | 21.751 |
| 300 | 23.9164 | 16.1 | 51.2 | 51.7 | 22.618 |
| 350 | 23.9775 | 15.9 | 51.5 | 52.2 | 23.215 |
| 400 | 24.0399 | 15.7 | 51.6 | 52.5 | 23.643 |
| 450 | 24.1017 | 15.5 | 51.6 | 52.7 | 23.961 |
| 500 | 24.1640 | 15.3 | 51.5 | 52.9 | 24.203 |
| 600 | 24.2882 | 15.0 | 50.9 | 53.1 | 24.545 |
| 700 | 24.4111 | 14.7 | 50.1 | 53.3 | 24.770 |
| 800 | 24.5327 | 14.4 | 49.1 | 53.4 | 24.926 |
| 900 | 24.6519 | 14.2 | 47.8 | none | 25.037 |
| 1000 | 24.7686 | 14.1 | 46.4 | none | 25.118 |

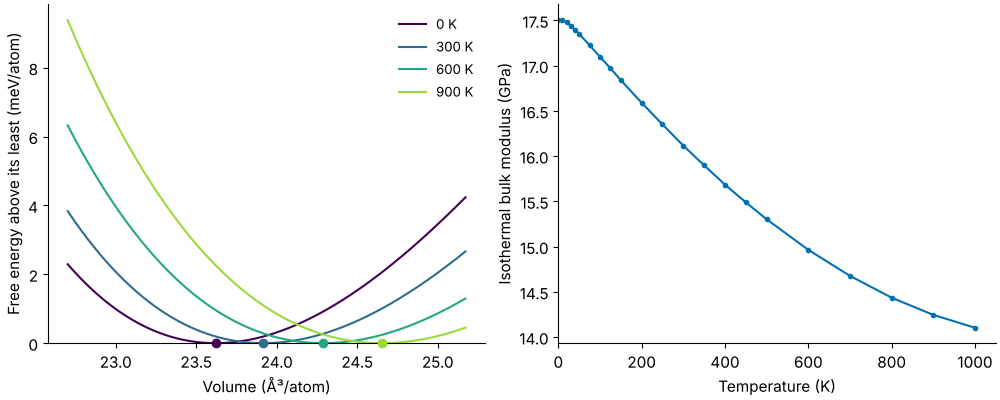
The fitted quasi-harmonic free energy of S3 against volume, each curve measured from its own lowest value, with a dot on each minimum that lies inside the range (left). The bulk modulus is the curvature at the minimum (right).

#### Error bars

The first-order calculation was repeated with a supercell of 740 atoms, a mesh of 16×8×2 and strains of ±1.0%. Its lowest mode is 0.18 THz. At 300 K the two runs give the following.

| Run | α along a (10⁻⁶/K) | along b | along c | α volume | γ = αBV/Cv | Static B (GPa) | Cp (J/(K mol of atoms)) | Entropy (J/(K mol of atoms)) |
| --- | --- | --- | --- | --- | --- | --- | --- | --- |
| Main | 6.49 | 20.16 | 25.19 | 51.66 | 0.58 | 17.73 | 22.65 | 33.88 |
| Repeated | 6.83 | 19.94 | 26.06 | 52.65 | 0.59 | 17.75 | 22.66 | 33.89 |

The fit over volume was repeated without an outer volume.

| Fit | B (GPa) | α volume (10⁻⁶/K) |
| --- | --- | --- |
| All volumes | 16.12 | 51.21 |
| Without the smallest | 16.38 | 51.01 |
| Without the largest | 15.85 | 53.08 |

The potential was tested against r²SCAN+rVV10 (with parallel spins, and U = 2.60 eV on Fe, from the calculation of U) in a cell of 20 atoms of S3, at rest and with every atom moved at random by about 0.06 Å along each axis, one way and then the opposite way. The part of the forces that changes sign is harmonic, and the part that keeps its sign is anharmonic.

| Part | DFT's rms force (eV/Å) | The potential's over DFT's, by least squares | Rms miss |
| --- | --- | --- | --- |
| Harmonic | 0.8225 | 1.01 | 8% |
| Anharmonic | 0.2253 | 0.91 | 26% |

DFT's energies can be held against its forces F, which give the energy's slope −Σ F·u along the displacements u.

| Point | Free energy (eV) | Slope (eV) |
| --- | --- | --- |
| At rest | −259.5639 | −0.0804 |
| Moved one way | −258.8172 | 1.5570 |
| Moved the opposite way | −258.7654 | −2.0360 |

The two moved cells' energies differ by −0.052 eV. By Simpson's rule, which weighs the slopes by 4/3, 1/3 and 1/3, they should differ by −0.267 eV. So a run probably ended in another electronic state, or hadn't settled.

Scaling each set of constants to match DFT gives a further row. The expansion goes as the cubic constants over the square of the harmonic ones, γ as their plain ratio, B as the harmonic ones, and the entropy as −1.5R times their logarithm.

| Value | Source | Arithmetic | Change |
| --- | --- | --- | --- |
| Volume expansion, first order (10⁻⁶/K) | supercell, mesh and strain | 52.65 − 51.66 | 0.99 |
| Volume expansion, first order (10⁻⁶/K) | the two theories | 51.21 − 51.66 | −0.45 |
| Volume expansion, first order (10⁻⁶/K) | the overall force ratio to DFT | 51.66 × (1.01²/0.91 − 1) | 6.25 |
| Volume expansion, quasi-harmonic over volume (10⁻⁶/K) | the two theories | 51.66 − 51.21 | 0.45 |
| Volume expansion, quasi-harmonic over volume (10⁻⁶/K) | the fit's range | 53.08 − 51.21 | 1.87 |
| Volume expansion, quasi-harmonic over volume (10⁻⁶/K) | the overall force ratio to DFT | 51.21 × (1.01²/0.91 − 1) | 6.20 |
| Grüneisen parameter, αBV/Cv | supercell, mesh and strain | 0.59 − 0.58 | 0.01 |
| Grüneisen parameter, αBV/Cv | the two theories | −0.45 × 0.0112, which is BV/Cv in 10⁶ K | −0.01 |
| Grüneisen parameter, αBV/Cv | the overall force ratio to DFT | 0.58 × (1.01/0.91 − 1) | 0.06 |
| Cp (J/(K mol of atoms)) | supercell, mesh and strain | 22.66 − 22.65 | 0.01 |
| Cp (J/(K mol of atoms)) | the expansion's bar | 2 × 6.34/51.66 × 0.23, which is Cp − Cv | 0.06 |
| Vibrational entropy (J/(K mol of atoms)) | supercell, mesh and strain | 33.89 − 33.88 | 0.01 |
| Vibrational entropy (J/(K mol of atoms)) | the overall force ratio to DFT | 1.5R × ln 1.01 | 0.12 |
| Static bulk modulus (GPa) | supercell, mesh and strain | 17.75 − 17.73 | 0.02 |
| Static bulk modulus (GPa) | the overall force ratio to DFT | 17.73 × (1/1.01 − 1) | −0.18 |
| Bulk modulus, quasi-harmonic over volume (GPa) | the fit's range | 15.85 − 16.12 | −0.27 |
| Bulk modulus, quasi-harmonic over volume (GPa) | the overall force ratio to DFT | 16.12 × (1/1.01 − 1) | −0.16 |

A value's bar is the root of the sum of the squares of its changes, and at least one in the last place that is printed.

### The polymorph's values

| At 300 K | Value | Error bar | The bar covers |
| --- | --- | --- | --- |
| Volume expansion, first order (10⁻⁶/K) | 51.7 | ±6.3 | supercell, mesh and strain; the two theories; the overall force ratio to DFT |
| Volume expansion, quasi-harmonic over volume (10⁻⁶/K) | 51.2 | ±6.5 | the two theories; the fit's range; the overall force ratio to DFT |
| Grüneisen parameter, αBV/Cv | 0.58 | ±0.06 | supercell, mesh and strain; the two theories; the overall force ratio to DFT |
| Cp (J/(K mol of atoms)) | 22.65 | ±0.06 | supercell, mesh and strain; the expansion's bar |
| Vibrational entropy (J/(K mol of atoms)) | 33.88 | ±0.12 | supercell, mesh and strain; the overall force ratio to DFT |
| Static bulk modulus (GPa) | 17.7 | ±0.2 | supercell, mesh and strain; the overall force ratio to DFT |
| Bulk modulus, quasi-harmonic over volume (GPa) | 16.1 | ±0.3 | the fit's range; the overall force ratio to DFT |
| Cp (J/(g K)) | 0.363 | ±0.001 | supercell, mesh and strain; the expansion's bar |
| Debye temperature of the hot limit, from the mean square frequency (K) | 481 | not calculated | nothing |

The linear expansion of S3 at 300 K, to first order and in 10⁻⁶/K, is:

| Run | Along a | Along b | Along c | Least principal value | Middle | Greatest |
| --- | --- | --- | --- | --- | --- | --- |
| Main | 6.5 | 20.2 | 25.2 | 6.5 | 7.5 | 37.7 |
| Repeated with other settings | 6.8 | 19.9 | 26.1 | 6.8 | 7.6 | 38.2 |

As a test, six supercells were drawn from the harmonic phonons' own distribution of displacements, with zero-point motion. This is the rms force that the harmonic constants miss in them, as a share of the whole, at the first of 100, 300 and 600 K where it passes 40%. The test's supercell is smaller than the phonons', and has harmonic constants of its own. A large share need not shift an element's mean frequency much.

| T (K) | All atoms of S3 | F | Si | Fe | Se |
| --- | --- | --- | --- | --- | --- |
| 300 | 27% | 42% | 25% | 31% | 23% |

No bar covers anharmonicity beyond the quasi-harmonic level or the functional's error. The test against DFT enters only as overall ratios of the forces in a fixed cell, and strains nothing, so the potential's error can be far over these bars, most of all in the bulk modulus. The potential has no spins, so magnetic order, its heat capacity and its coupling to the lattice are left out. For F in S3 42% of the rms force isn't harmonic at 300 K, so that element's motion is rough from there. No separate long-range electric term is added to the phonons, so the splitting of longitudinal from transverse optical modes is missing at Γ and rough near it. In the test of the potential in S3, DFT's energies don't match its forces, so a run probably ended in another electronic state, or hadn't settled. The force ratios there, and the bars that use them, are rough. Values above room temperature assume that the phase survives. The electrons' heat capacity is left out.

## Thermal conductivity of the lattice of polymorph S3

The phonons here are calculated in the learned interatomic potential that was used for the structure search.

Phonons carry heat in two ways. Each mode travels as a particle until it is scattered, which gives κ = Σ c·v·v·τ/V from its heat capacity c, group velocity v and lifetime τ. Where branches lie closer together than their widths, heat also passes between them like a wave. That second part, the coherence, comes from the terms of the Green–Kubo formula that join two different branches at one wave vector, each weighted by a Lorentzian of their difference in frequency with the sum of their widths. It is negligible in simple crystals, but its share grows with temperature, and it can dominate in large or soft cells. Both need the modes' widths, and so the cubic part of the energy.

Polymorph S3's values are those of ordering S3 (P1, 20 atoms) alone. It stands for 100% of the weight at 300 K, which is its own and that of any other orderings that weren't calculated and are assigned to it. It is periodic, so disorder among the sites isn't included.

### Polymorph S3

The structure (20 atoms in the primitive cell) is at rest in the potential, and its harmonic constants come from a supercell of 1620 atoms.

#### How anharmonic it is

Six supercells were drawn at each temperature from the harmonic phonons' own distribution of displacements, with zero-point motion and without modes under 0.3 THz. The measure is the rms of the force that the harmonic constants miss, over the rms of the whole force. The test's supercell is smaller than the phonons', and has harmonic constants of its own. Perturbation theory is taken here to be rough where that passes 0.4.

| T (K) | All atoms | F | Si | Fe | Se |
| --- | --- | --- | --- | --- | --- |
| 100 | 0.174 | 0.226 | 0.163 | 0.200 | 0.162 |
| 300 | 0.275 | 0.422 | 0.251 | 0.312 | 0.232 |
| 600 | 0.396 | 0.660 | 0.378 | 0.404 | 0.314 |

#### Third-order force constants

Each atom of the primitive cell was moved by ±0.03 Å along each axis, together with each atom within 6.56 Å of it, in a supercell of 160 atoms. That took 35,136 supercells. From the force F on a third atom, Φ = −[F(+,+) − F(+,−) − F(−,+) + F(−,−)]/(4h²), where h is the step. The constants were kept for the 26,186 ordered sets of three atoms, the first in the primitive cell, that all lie within that range of one another. They should not depend on the order of the three, and averaging over the orders changed them by 0.42%. They should also sum to zero over any one atom, since moving the whole crystal costs nothing. The cut-off breaks that rule slightly, and restoring it changed them by 0.62%.

#### Widths

A mode decays into two others, or merges with one, at a rate given by the golden rule, and its width is that rate over 2π. The sum runs over a mesh of 340 wave vectors, of which 108 are distinct, with tetrahedra for the conservation of energy. Natural isotopes add a width that doesn't depend on temperature. Widths here are full widths in THz, and a lifetime is τ = 1/(2π × width). These are the optical modes at Γ. The rule fails for a mode that is wider than its frequency, and overstates the isotopes' width in a flat branch. No separate long-range electric term is added to the phonons, so the splitting of longitudinal from transverse optical modes is missing at Γ and rough near it.

| Mode | THz | Width at 100 K | 300 K | 600 K | From isotopes | Lifetime at 300 K (ps) |
| --- | --- | --- | --- | --- | --- | --- |
| 4 | 0.29 | 0.0030 | 0.0091 | 0.0182 | 0.0000 | 17.5 |
| 5 | 0.47 | 0.0039 | 0.0119 | 0.0238 | 0.0000 | 13.4 |
| 6 | 0.61 | 0.0050 | 0.0158 | 0.0317 | 0.0000 | 10.1 |
| 7 | 0.76 | 0.0036 | 0.0127 | 0.0258 | 0.0000 | 12.5 |
| 8 | 0.83 | 0.0038 | 0.0147 | 0.0315 | 0.0000 | 10.8 |
| 9 | 0.86 | 0.0056 | 0.0180 | 0.0362 | 0.0000 | 8.82 |
| 10 | 1.11 | 0.0062 | 0.0202 | 0.0408 | 0.0001 | 7.84 |
| 11 | 1.22 | 0.0058 | 0.0183 | 0.0367 | 0.0002 | 8.60 |
| 12 | 1.31 | 0.0077 | 0.0241 | 0.0485 | 0.0003 | 6.51 |
| 13 | 1.49 | 0.0076 | 0.0267 | 0.0544 | 0.0001 | 5.94 |
| 14 | 1.58 | 0.0076 | 0.0248 | 0.0500 | 0.0007 | 6.25 |
| 15 | 1.85 | 0.0151 | 0.0486 | 0.0979 | 0.0010 | 3.21 |
| 16 | 2.03 | 0.0038 | 0.0118 | 0.0238 | 0.0001 | 13.3 |
| 17 | 2.13 | 0.0156 | 0.0518 | 0.1049 | 0.0015 | 2.98 |
| 18 | 2.35 | 0.0108 | 0.0375 | 0.0762 | 0.0007 | 4.17 |
| 19 | 2.77 | 0.0043 | 0.0152 | 0.0311 | 0.0009 | 9.87 |
| 20 | 2.84 | 0.0026 | 0.0082 | 0.0166 | 0.0005 | 18.2 |
| 21 | 2.88 | 0.0338 | 0.1108 | 0.2239 | 0.0021 | 1.41 |
| 22 | 3.15 | 0.0112 | 0.0368 | 0.0743 | 0.0003 | 4.29 |
| 23 | 3.37 | 0.0069 | 0.0214 | 0.0429 | 0.0018 | 6.87 |
| 24 | 3.38 | 0.0392 | 0.1449 | 0.2964 | 0.0080 | 1.04 |
| 25 | 3.42 | 0.0168 | 0.0609 | 0.1243 | 0.0009 | 2.58 |
| 26 | 3.61 | 0.0293 | 0.0920 | 0.1852 | 0.0052 | 1.64 |
| 27 | 4.01 | 0.0396 | 0.1185 | 0.2371 | 0.0036 | 1.30 |
| 28 | 4.03 | 0.0091 | 0.0293 | 0.0594 | 0.0059 | 4.52 |
| 29 | 4.10 | 0.0199 | 0.0709 | 0.1447 | 0.0213 | 1.73 |
| 30 | 4.20 | 0.0091 | 0.0275 | 0.0553 | 0.0224 | 3.19 |
| 31 | 4.81 | 0.0285 | 0.0847 | 0.1695 | 0.0050 | 1.77 |
| 32 | 4.87 | 0.0180 | 0.0539 | 0.1080 | 0.0030 | 2.80 |
| 33 | 5.13 | 0.0437 | 0.1258 | 0.2507 | 0.0001 | 1.26 |
| 34 | 5.24 | 0.0139 | 0.0416 | 0.0834 | 0.0007 | 3.76 |
| 35 | 5.91 | 0.0726 | 0.2174 | 0.4354 | 0.0475 | 0.601 |
| 36 | 6.01 | 0.0478 | 0.1355 | 0.2698 | 0.0234 | 1.00 |
| 37 | 6.10 | 0.0339 | 0.0978 | 0.1956 | 0.0015 | 1.60 |
| 38 | 6.14 | 0.0239 | 0.0820 | 0.1708 | 0.0092 | 1.74 |
| 39 | 6.35 | 0.0511 | 0.1775 | 0.3675 | 0.0087 | 0.855 |
| 40 | 6.60 | 0.0035 | 0.0120 | 0.0251 | 0.0304 | 3.75 |
| 41 | 6.64 | 0.0545 | 0.1457 | 0.2883 | 0.0162 | 0.983 |
| 42 | 6.84 | 0.0912 | 0.2396 | 0.4728 | 0.0006 | 0.663 |
| 43 | 6.96 | 0.0257 | 0.0728 | 0.1449 | 0.0007 | 2.17 |
| 44 | 7.14 | 0.0568 | 0.1545 | 0.3072 | 0.0204 | 0.910 |
| 45 | 7.38 | 0.0717 | 0.1863 | 0.3669 | 0.0125 | 0.801 |
| 46 | 7.50 | 0.0219 | 0.0802 | 0.1672 | 0.0435 | 1.29 |
| 47 | 8.53 | 0.0779 | 0.1933 | 0.3782 | 0.0002 | 0.822 |
| 48 | 8.82 | 0.0095 | 0.0445 | 0.0970 | 0.0255 | 2.27 |
| 49 | 10.72 | 0.0187 | 0.0709 | 0.1469 | 0.0012 | 2.21 |
| 50 | 10.98 | 0.0738 | 0.1860 | 0.3660 | 0.0855 | 0.586 |
| 51 | 11.00 | 0.0652 | 0.1639 | 0.3222 | 0.0190 | 0.870 |
| 52 | 11.02 | 0.0396 | 0.1181 | 0.2385 | 0.0224 | 1.13 |
| 53 | 11.32 | 0.0370 | 0.1176 | 0.2392 | 0.0004 | 1.35 |
| 54 | 12.48 | 0.0160 | 0.0409 | 0.0805 | 0.1225 | 0.974 |
| 55 | 14.30 | 0.0260 | 0.0568 | 0.1087 | 0.0310 | 1.81 |
| 56 | 14.42 | 0.0111 | 0.0260 | 0.0501 | 0.0327 | 2.71 |
| 57 | 15.01 | 0.0168 | 0.0376 | 0.0738 | 0.0246 | 2.56 |
| 58 | 15.36 | 0.0353 | 0.0721 | 0.1367 | 0.0055 | 2.05 |
| 59 | 16.02 | 0.0134 | 0.0292 | 0.0555 | 0.0178 | 3.39 |
| 60 | 27.11 | 0.0328 | 0.0412 | 0.0662 | 0.0064 | 3.35 |

Over the whole mesh at 300 K, with the branches numbered by frequency and the means weighted by heat capacity:

| Branch | Mean THz | Heat capacity (kJ/(m³ K)) | Mean speed (km/s) | Mean width (THz) | Particle conductivity (mW/(m K)) |
| --- | --- | --- | --- | --- | --- |
| 1 | 1.04 | 29.2 | 0.768 | 0.0340 | 122.6 |
| 2 | 1.23 | 29.2 | 0.979 | 0.0250 | 114.2 |
| 3 | 1.34 | 29.1 | 1.058 | 0.0220 | 108.9 |
| 4 | 1.46 | 29.2 | 1.045 | 0.0249 | 110.3 |
| 5 | 1.53 | 29.2 | 1.159 | 0.0247 | 153.4 |
| 6 | 1.62 | 29.2 | 1.049 | 0.0258 | 118.6 |
| 7 | 1.70 | 29.2 | 1.091 | 0.0273 | 227.3 |
| 8 | 1.78 | 29.1 | 0.927 | 0.0297 | 80.7 |
| 9 | 1.85 | 29.1 | 0.928 | 0.0314 | 81.4 |
| 10 | 1.94 | 29.1 | 0.824 | 0.0364 | 60.2 |
| 11 | 2.07 | 29.1 | 0.898 | 0.0356 | 59.9 |
| 12 | 2.17 | 29.0 | 0.869 | 0.0454 | 70.2 |
| 13 | 2.29 | 29.0 | 0.991 | 0.0433 | 105.1 |
| 14 | 2.38 | 29.0 | 1.211 | 0.0398 | 133.4 |
| 15 | 2.49 | 29.0 | 0.840 | 0.0576 | 112.2 |
| 16 | 2.68 | 28.9 | 0.761 | 0.0492 | 31.4 |
| 17 | 2.83 | 28.8 | 0.801 | 0.0654 | 91.2 |
| 18 | 3.02 | 28.8 | 0.985 | 0.0465 | 57.5 |
| 19 | 3.16 | 28.7 | 0.838 | 0.0548 | 46.2 |
| 20 | 3.31 | 28.7 | 0.963 | 0.0695 | 151.7 |
| 21 | 3.41 | 28.6 | 0.660 | 0.0748 | 72.2 |
| 22 | 3.51 | 28.6 | 0.706 | 0.0689 | 57.9 |
| 23 | 3.70 | 28.5 | 0.925 | 0.0584 | 103.6 |
| 24 | 3.83 | 28.4 | 0.645 | 0.1217 | 30.5 |
| 25 | 3.94 | 28.4 | 0.651 | 0.0984 | 50.2 |
| 26 | 4.12 | 28.3 | 0.692 | 0.1034 | 84.5 |
| 27 | 4.24 | 28.2 | 0.728 | 0.0778 | 53.2 |
| 28 | 4.34 | 28.2 | 0.530 | 0.0926 | 9.1 |
| 29 | 4.46 | 28.1 | 0.671 | 0.0711 | 62.8 |
| 30 | 4.54 | 28.1 | 0.470 | 0.0676 | 11.6 |
| 31 | 4.80 | 27.9 | 0.621 | 0.0759 | 21.7 |
| 32 | 4.93 | 27.9 | 0.816 | 0.0756 | 31.0 |
| 33 | 5.05 | 27.8 | 0.702 | 0.0955 | 12.3 |
| 34 | 5.64 | 27.4 | 0.452 | 0.1120 | 6.7 |
| 35 | 5.98 | 27.2 | 0.237 | 0.1503 | 0.7 |
| 36 | 6.10 | 27.1 | 0.222 | 0.1266 | 1.1 |
| 37 | 6.16 | 27.1 | 0.258 | 0.1305 | 1.3 |
| 38 | 6.28 | 27.0 | 0.228 | 0.1276 | 0.8 |
| 39 | 6.43 | 26.9 | 0.263 | 0.1363 | 2.3 |
| 40 | 6.54 | 26.8 | 0.315 | 0.0668 | 3.8 |
| 41 | 6.62 | 26.7 | 0.192 | 0.1078 | 0.7 |
| 42 | 6.73 | 26.7 | 0.248 | 0.1567 | 0.8 |
| 43 | 6.93 | 26.5 | 0.208 | 0.1313 | 0.9 |
| 44 | 7.08 | 26.4 | 0.322 | 0.1579 | 1.2 |
| 45 | 7.31 | 26.2 | 0.284 | 0.2008 | 1.2 |
| 46 | 7.50 | 26.1 | 0.406 | 0.1548 | 2.1 |
| 47 | 8.21 | 25.5 | 0.404 | 0.2479 | 1.1 |
| 48 | 8.65 | 25.1 | 0.312 | 0.0809 | 2.6 |
| 49 | 11.04 | 22.8 | 0.300 | 0.1958 | 1.7 |
| 50 | 11.55 | 22.2 | 0.813 | 0.1486 | 14.9 |
| 51 | 11.67 | 22.1 | 0.776 | 0.1628 | 12.2 |
| 52 | 12.14 | 21.6 | 1.184 | 0.1393 | 21.3 |
| 53 | 12.33 | 21.4 | 1.187 | 0.1317 | 22.2 |
| 54 | 12.64 | 21.1 | 0.596 | 0.1788 | 5.9 |
| 55 | 13.41 | 20.3 | 1.161 | 0.1409 | 26.0 |
| 56 | 13.70 | 19.9 | 1.069 | 0.1592 | 34.8 |
| 57 | 14.21 | 19.4 | 0.850 | 0.2941 | 14.4 |
| 58 | 14.41 | 19.2 | 0.888 | 0.1782 | 11.1 |
| 59 | 15.06 | 18.5 | 1.368 | 0.0744 | 50.4 |
| 60 | 26.69 | 7.7 | 0.446 | 0.3234 | 0.4 |

The heat capacity comes to 1.58 MJ/(m³ K), and the last column to 2.88 W/(m K). The mean mode moves at 0.71 km/s and has a width of 0.094 THz, against a mean spacing between branches of 27.11/60 = 0.45 THz. Weighted by the particle conductivity, the median speed is 2.18 km/s, the median lifetime 7.6 ps and the median mean free path 18 nm.

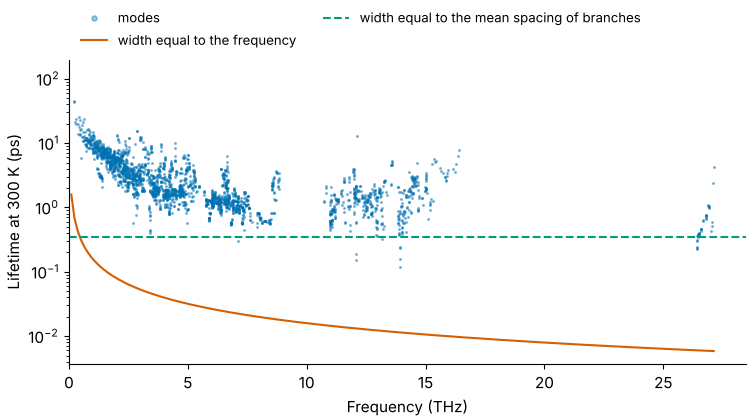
The lifetimes at 300 K of 2,500 modes of S3, picked at random from the mesh's distinct wave vectors. Modes below the dashed line overlap their neighbours, as do some above it where branches crowd. Below the solid line a mode would hardly oscillate, and none of those drawn lies there.

#### The conductivity

Conductivities are in W/(m K). x, y and z are the Cartesian axes in which the conventional cell's unit vectors are a = (1.000, −0.001, 0.001), b = (0.001, 1.000, 0.000), c = (0.077, 0.009, 0.997).

| T (K) | xx | yy | zz | yz | xz | xy | Mean as particles | Mean between branches | Mean in total | Width ÷ frequency, capped at 100%, mean by heat capacity |
| --- | --- | --- | --- | --- | --- | --- | --- | --- | --- | --- |
| 50 | 33.201 | 3.615 | 0.788 | −0.036 | 0.045 | −0.022 | 12.499 | 0.036 | 12.534 | 0.2% |
| 100 | 20.218 | 1.766 | 0.380 | −0.017 | 0.028 | −0.014 | 7.366 | 0.088 | 7.454 | 0.6% |
| 150 | 14.638 | 1.189 | 0.267 | −0.011 | 0.020 | −0.010 | 5.246 | 0.119 | 5.365 | 0.9% |
| 200 | 11.600 | 0.912 | 0.218 | −0.008 | 0.016 | −0.008 | 4.105 | 0.138 | 4.243 | 1.1% |
| 300 | 8.304 | 0.642 | 0.177 | −0.005 | 0.011 | −0.006 | 2.880 | 0.162 | 3.041 | 1.7% |
| 400 | 6.516 | 0.511 | 0.162 | −0.004 | 0.009 | −0.004 | 2.221 | 0.176 | 2.396 | 2.2% |
| 500 | 5.386 | 0.435 | 0.157 | −0.003 | 0.007 | −0.004 | 1.807 | 0.186 | 1.993 | 2.8% |
| 600 | 4.606 | 0.385 | 0.156 | −0.003 | 0.006 | −0.003 | 1.522 | 0.194 | 1.716 | 3.3% |
| 750 | 3.804 | 0.339 | 0.159 | −0.002 | 0.005 | −0.003 | 1.231 | 0.203 | 1.434 | 4.1% |
| 900 | 3.256 | 0.310 | 0.164 | −0.002 | 0.004 | −0.002 | 1.033 | 0.210 | 1.243 | 4.9% |

At 300 K the principal values are 0.177, 0.642 and 8.30, and the terms between branches give 5% of the mean. From 300 to 600 K the mean goes as T to the power −0.83, where particles with a classical heat capacity would give −1. The value at 50 K hangs on few modes, and is the least sure.

With the heat capacity C, the mean conductivity gives the diffusivity κ/C, which sets how fast a change of temperature spreads, and the effusivity √(κC), which sets how much heat a surface takes up.

| T (K) | κ (W/(m K)) | C (MJ/(m³ K)) | Diffusivity (mm²/s) | Effusivity (W √s/(m² K)) |
| --- | --- | --- | --- | --- |
| 100 | 7.45 | 1.03 | 7.23 | 2770 |
| 300 | 3.04 | 1.58 | 1.92 | 2190 |
| 600 | 1.72 | 1.71 | 1.00 | 1710 |

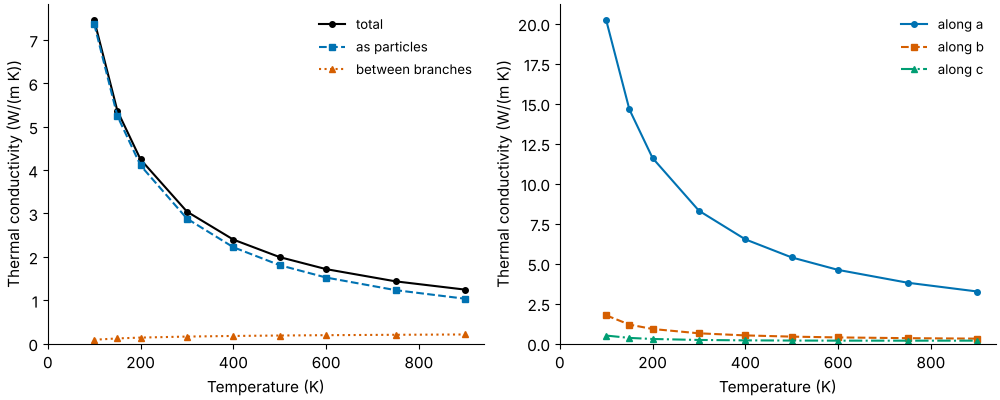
The lattice's thermal conductivity of S3, from the first run (on a mesh, with Lorentzian lines), as the mean over directions with its two parts (left), and in total along the conventional cell's axes (right).

#### Which phonons carry it

| Frequency (THz) | Particle conductivity at 300 K (mW/(m K)) |
| --- | --- |
| 0.00 to 1.36 | 836.9 |
| 1.36 to 2.71 | 963.0 |
| 2.71 to 4.07 | 679.2 |
| 4.07 to 5.42 | 159.0 |
| 5.42 to 6.78 | 17.0 |
| 6.78 to 8.14 | 5.9 |
| 8.14 to 9.49 | 3.3 |
| 9.49 to 10.85 | 1.4 |
| 10.85 to 12.21 | 62.1 |
| 12.21 to 13.56 | 33.3 |
| 13.56 to 14.92 | 69.6 |
| 14.92 to 16.27 | 48.3 |
| 16.27 to 17.63 | 0.2 |
| 17.63 to 18.99 | 0.0 |
| 18.99 to 20.34 | 0.0 |
| 20.34 to 21.70 | 0.0 |
| 21.70 to 23.05 | 0.0 |
| 23.05 to 24.41 | 0.0 |
| 24.41 to 25.77 | 0.0 |
| 25.77 to 27.12 | 0.4 |

| Mean free path up to (nm) | Share of the particle conductivity |
| --- | --- |
| 0.48 | 0.3% |
| 0.96 | 1.2% |
| 1.9 | 3.6% |
| 3.9 | 10.6% |
| 7.7 | 25.1% |
| 15 | 45.8% |
| 31 | 77.3% |
| 62 | 95.7% |
| 124 | 99.6% |

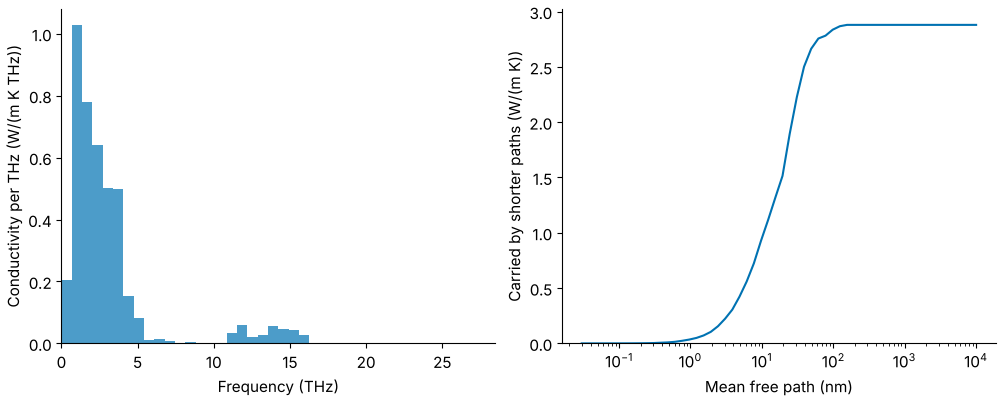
Which phonons of S3 carry the particle part of the conductivity at 300 K, by frequency (left) and accumulated over mean free path (right). Half of it comes from under 2.2 THz, and half from paths shorter than 18 nm.

Walls a distance L apart add a rate of about v/L to each mode. This is the mean conductivity with them, taking the terms between branches as unchanged, beside that of an isotopically pure crystal.

| T (K) | Large crystal | L = 10 nm | L = 30 nm | L = 100 nm | L = 1,000 nm | No isotopes |
| --- | --- | --- | --- | --- | --- | --- |
| 100 | 7.45 | 1.56 | 2.96 | 4.81 | 6.98 | 8.48 |
| 300 | 3.04 | 1.36 | 2.00 | 2.57 | 2.98 | 3.24 |
| 600 | 1.72 | 1.05 | 1.36 | 1.57 | 1.70 | 1.78 |

#### Convergence

At 300 K, as means over directions in W/(m K):

| Run | Wave vectors | Range of the constants (Å) | As particles | Between branches | Total |
| --- | --- | --- | --- | --- | --- |
| Main | 340 | 6.56 | 2.880 | 0.162 | 3.041 |
| Coarser mesh | 132 | 6.56 | 2.568 | 0.148 | 2.717 |
| Coarser mesh and shorter range | 132 | 5.37 | 3.063 | 0.144 | 3.207 |

The conductivity of S3 by mesh, at 300 K in W/(m K):

| Run | Wave vectors | Of those, on the line through Γ along the cell's longest repeat | Along that repeat | Along a | Along b | Along c | Mean | Largest share of the particle part in one mode and its images |
| --- | --- | --- | --- | --- | --- | --- | --- | --- |
| Main | 340 | 2 | 0.177 | 8.30 | 0.642 | 0.227 | 3.04 | 2% |
| Second run | 546 | 6 | 0.244 | 7.92 | 0.613 | 0.290 | 2.92 | 1% |

The bar below also uses the test against r²SCAN+rVV10 that was made for the thermal expansion, in which the potential's harmonic forces were 1.01 times DFT's, and its anharmonic ones 0.91 times.

The runs' differences give an error bar on the mean at 300 K. Where the finer mesh gives more, what a mesh misses is taken to go as its spacing. The particle part goes as the harmonic constants to the power 3.5, over the square of the cubic ones, and the coherence roughly as the root of the harmonic ones. Scaling each set to match DFT's forces gives the last two rows.

| Source | Arithmetic | Change (W/(m K)) |
| --- | --- | --- |
| Mesh, carried on to an endless one | (3.041 − 2.717)/(∛(340/132) − 1) | 0.874 |
| Range of the constants | 3.207 − 2.717 | 0.490 |
| The potential against DFT, in the particle part | 2.880 × (0.91²/1.01^3.5 − 1) | −0.577 |
| The potential against DFT, in the coherence | 0.162 × (1/√1.01 − 1) | −0.001 |

The root of the sum of their squares is 1.156 W/(m K).

A finite mesh misses the longest sound waves, and relaxation times treat collisions that keep the crystal momentum as if they resisted the flow. Both tend to make the value too low, and leaving out four-phonon scattering and defects makes it too high.

### The polymorph's values

At 300 K the mean is 3.0 ± 1.2 W/(m K). That bar is the mean's alone, and covers the mesh and the range of the third-order constants, and the potential's difference from DFT. It doesn't cover the harmonic supercell's size, four-phonon scattering, the shift of frequencies with temperature or defects, which may matter more.

At 300 K S3 conducts 8.30, 0.642 and 0.227 W/(m K) along its conventional axes a, b and c. Half of its particle part comes from mean free paths under 18 nm, and grains of 30 nm would bring the mean down to 2.00 W/(m K).

The main mesh of S3 misses the sound waves that run straight along the cell's longest repeat. It gives 0.177 W/(m K) that way at 300 K, against 0.244 on 546 wave vectors, which include them, and the mean goes from 3.04 to 2.92. A mesh that is fine along that line and coarse across it can overstate those waves instead. The bar doesn't cover this, and the anisotropy and the course with temperature in that direction are no surer than these differences. The formula for the coherence counts beating within one layer, chain or molecular unit as flow, even where no force joins that unit to the next. So it can overstate the conductivity across weak bonds, and with it the mean, which the bar doesn't cover. In S3 a coarser mesh changes the value at 300 K by −11%, so it isn't converged to better than that. In S3 a shorter range for the third-order constants changes the value by 18%, so it isn't converged in that range. This is the lattice's part alone. If it is a metal, as in the DFT that relaxed it, the electrons carry heat too and scatter the phonons, and both are left out. The potential has no spins, so magnetic order, its heat capacity and its coupling to the lattice are left out. For F in S3 42% of the rms force isn't harmonic at 300 K, so that element's motion is rough from there. No separate long-range electric term is added to the phonons, so the splitting of longitudinal from transverse optical modes is missing at Γ and rough near it. In the test of the potential in S3, DFT's energies don't match its forces, so a run probably ended in another electronic state, or hadn't settled. The force ratios there, and the bars that use them, are rough. The values are for a perfect crystal, and assume that the phase survives at each temperature.

Further known sources of error: the mesh of k-points or wave vectors; the electrons' incomplete convergence.

## Inelastic neutron scattering of polymorph S3

The phonons here are calculated in the learned interatomic potential that was used for the structure search.

A neutron that creates a phonon loses that phonon's energy, so the scattering at each momentum transfer Q maps the spectrum. For one mode of angular frequency ω and eigenvector e, the strength is |Σ b·exp(−Q·U·Q/2)·(Q·e)/√m|²·(n + 1)·ħ/(2ω). Σ runs over the primitive cell's N atoms, b is the natural element's coherent scattering length in pymatgen's table, U the atom's mean square displacement, m its mass and n the mode's occupation. The dynamical matrix is taken at Q with the atoms' positions in its phases, so e already holds the phase factor through which the atoms interfere. S(Q, E) is the sum of the strengths in an energy bin, averaged over the directions of Q, and divided by N and by the bin's width. Modes under 0.1 THz are left out.

Polymorph S3's values are those of ordering S3 (P1, 20 atoms) alone. It stands for 100% of the weight at 300 K, which is its own and that of any other orderings that weren't calculated and are assigned to it. It is periodic, so disorder among the sites isn't included.

### Polymorph S3

The phonons are the learned potential's, from a supercell of 1620 atoms. In each of 40 shells of Q, 0.25 1/Å thick, 100 vectors were drawn at random. The table gives S(Q, E) in thousandths of fm² per meV and atom, averaged over ranges of Q in 1/Å. Empty rows are skipped. Below the optical modes the scattering comes from few of the vectors, and is the least sure. Warming fills the low modes, but its thermal factor also weakens every one-phonon line, so the warm spectrum can lie under the cold one at high energies.

| Energy (meV) | 20 K, Q 0 to 2 | 20 K, Q 2 to 4 | 20 K, Q 4 to 6 | 20 K, Q 6 to 8 | 20 K, Q 8 to 10 | 300 K, Q 2 to 10 |
| --- | --- | --- | --- | --- | --- | --- |
| 0.0 to 2.6 | 3.0 | 43.1 | 67.7 | 285.4 | 309.5 | 809.0 |
| 2.6 to 5.2 | 7.3 | 92.2 | 188.1 | 360.9 | 534.2 | 796.6 |
| 5.2 to 7.8 | 10.0 | 105.9 | 227.9 | 434.3 | 682.0 | 675.0 |
| 7.8 to 10.4 | 5.4 | 78.4 | 197.2 | 334.6 | 487.6 | 420.2 |
| 10.4 to 13.0 | 3.4 | 51.6 | 122.7 | 215.9 | 338.6 | 237.2 |
| 13.0 to 15.5 | 3.8 | 37.2 | 91.0 | 163.5 | 256.1 | 141.8 |
| 15.5 to 18.1 | 3.3 | 29.1 | 70.4 | 129.4 | 195.5 | 102.3 |
| 18.1 to 20.7 | 2.5 | 22.9 | 58.6 | 105.9 | 165.3 | 78.0 |
| 20.7 to 23.3 | 0.9 | 7.7 | 18.9 | 33.3 | 48.3 | 20.5 |
| 23.3 to 25.9 | 4.2 | 22.0 | 61.0 | 112.2 | 163.6 | 61.1 |
| 25.9 to 28.5 | 5.3 | 23.0 | 66.3 | 124.3 | 188.8 | 69.1 |
| 28.5 to 31.1 | 3.3 | 13.6 | 39.0 | 73.4 | 111.1 | 41.4 |
| 31.1 to 33.7 | 1.2 | 3.7 | 11.1 | 18.5 | 28.4 | 10.5 |
| 33.7 to 36.3 | 1.1 | 4.1 | 14.1 | 22.6 | 36.9 | 10.9 |
| 36.3 to 38.9 | 0.1 | 0.6 | 1.3 | 2.4 | 3.8 | 1.0 |
| 44.0 to 46.6 | 0.7 | 2.6 | 8.4 | 15.0 | 20.0 | 6.8 |
| 46.6 to 49.2 | 0.3 | 1.4 | 4.9 | 8.2 | 11.8 | 4.2 |
| 49.2 to 51.8 | 0.5 | 2.3 | 7.9 | 13.5 | 19.8 | 6.9 |
| 51.8 to 54.4 | 0.7 | 2.7 | 9.1 | 14.2 | 21.2 | 7.2 |
| 54.4 to 57.0 | 0.2 | 0.7 | 2.3 | 4.4 | 6.3 | 2.0 |
| 57.0 to 59.6 | 0.5 | 2.5 | 7.7 | 13.0 | 17.9 | 5.4 |
| 59.6 to 62.2 | 0.3 | 1.2 | 3.9 | 6.6 | 10.1 | 2.7 |
| 62.2 to 64.8 | 0.1 | 0.4 | 1.0 | 2.0 | 2.8 | 0.8 |
| 64.8 to 67.4 | 0.1 | 0.3 | 0.5 | 1.2 | 1.8 | 0.5 |
| 67.4 to 70.0 | 0.0 | 0.0 | 0.1 | 0.1 | 0.2 | 0.1 |
| 108.8 to 111.4 | 0.2 | 1.3 | 2.2 | 5.8 | 5.8 | 1.4 |
| 111.4 to 114.0 | 0.1 | 0.4 | 0.6 | 1.3 | 1.3 | 0.4 |

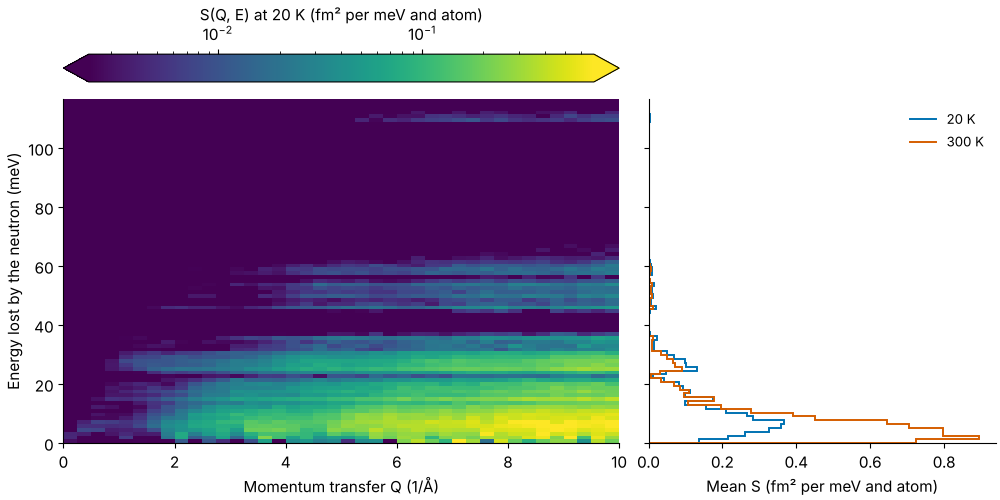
The coherent one-phonon scattering by a powder of S3 at 20 K (left, on a logarithmic scale), and its mean over Q from 2 to 10 1/Å at two temperatures (right). The speckle comes from sampling 100 vectors in each shell of Q.

These are the peaks of the mean spectrum at 20 K. A peak is a bin, 1.30 meV wide, that stands over three combined standard errors above the dip between it and any higher one. The search starts after the first bin that lies wholly above 0.1 THz, and at most the ten highest are listed.

| Energy (meV) | THz | S (fm² per meV and atom) | Standard error of S over ten batches of directions |
| --- | --- | --- | --- |
| 7.1 | 1.72 | 0.3670 | ±0.0067 |
| 14.9 | 3.60 | 0.1745 | ±0.0027 |
| 17.5 | 4.23 | 0.1133 | ±0.0021 |
| 25.3 | 6.11 | 0.1313 | ±0.0016 |
| 35.6 | 8.61 | 0.0237 | ±0.0003 |
| 46.0 | 11.12 | 0.0201 | ±0.0005 |
| 49.9 | 12.06 | 0.0133 | ±0.0003 |
| 53.8 | 13.00 | 0.0141 | ±0.0003 |
| 58.9 | 14.25 | 0.0105 | ±0.0002 |
| 109.5 | 26.47 | 0.0044 | ±0.0001 |

### Limits

As a test, six supercells were drawn from the harmonic phonons' own distribution of displacements, with zero-point motion. This is the rms force that the harmonic constants miss in them, as a share of the whole, at the first of 100, 300 and 600 K where it passes 40%. The test's supercell is smaller than the phonons', and has harmonic constants of its own. A large share need not shift an element's mean frequency much.

| T (K) | All atoms of S3 | F | Si | Fe | Se |
| --- | --- | --- | --- | --- | --- |
| 300 | 27% | 42% | 25% | 31% | 23% |

The bars cover the sampling alone. Incoherent scattering, absorption, scattering by several phonons and the modes' widths are left out, as is which Q and E an instrument can reach. For F in S3 42% of the rms force isn't harmonic at 300 K, so that element's motion is rough from there. No separate long-range electric term is added to the phonons, so the splitting of longitudinal from transverse optical modes is missing at Γ and rough near it. The potential has no spins, and magnetic scattering is left out.

## Powder patterns and thermal motion of polymorph S3

DFT here is VASP in r²SCAN+rVV10.

The phonons here are calculated in the learned interatomic potential that was used for the structure search.

A powder pattern is how a laboratory would recognise the phase. The lines' places follow from the cell by Bragg's law, λ = 2d sin θ, and their strengths from the structure factor F = Σ f·exp(−2π² g·U·g)·exp(2πi g·r), summed over the atoms. Here g is the reciprocal vector of length 1/d, r an atom's place, U its tensor of mean square displacements, and f its scattering strength. For X-rays f starts at the atomic number and falls with sin θ/λ, and for neutrons it's a fixed length, which doesn't grow with the atomic number. Both come from standard tables for neutral, natural atoms. The wavelength is set to λ = 1.5406 Å (copper Kα₁) throughout.

Polymorph S3's values are those of ordering S3 (P1, 20 atoms) alone. It stands for 100% of the weight at 300 K, which is its own and that of any other orderings that weren't calculated and are assigned to it. It is periodic, so disorder among the sites isn't included.

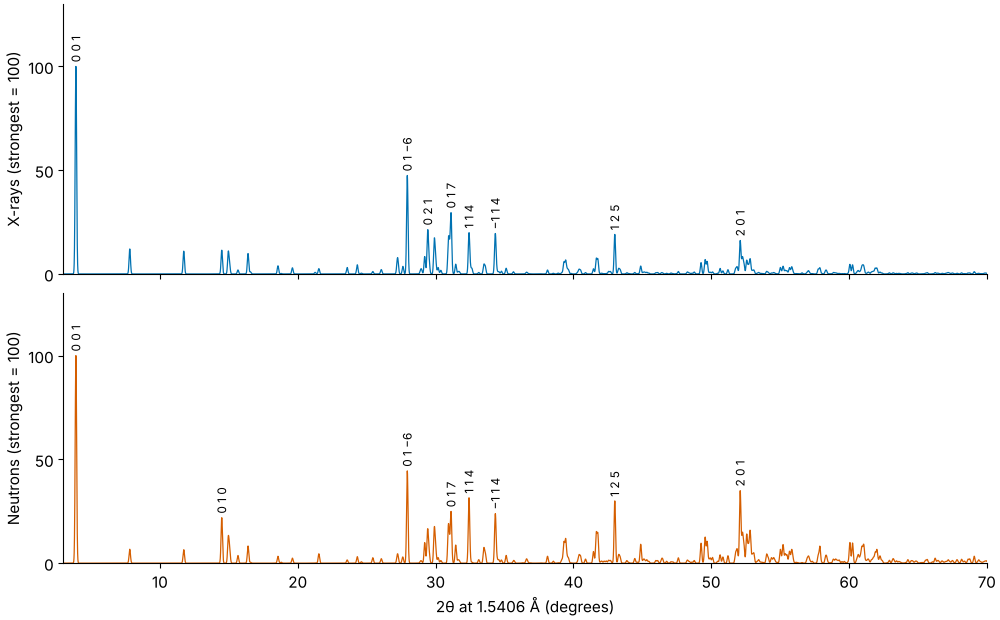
The calculated powder pattern of S3, for X-rays (top) and neutrons (bottom). Lines are given a full width of 0.12°, and some strong peaks are labelled, in the conventional cell of S3, by the reflection that adds the most at their top.

### Polymorph S3

DFT's static cell, in P1, has a = 3.498, b = 6.070 and c = 22.502 Å, with α = 89.8°, β = 85.7° and γ = 89.9°. The thermal strain comes from the learned potential's phonons in twelve strained cells. To first order it is the elastic compliance times Σ E·γ/V, where E is a mode's energy with its zero-point part, γ its Grüneisen tensor and V the volume. At 300 K that gives 0.26%, 0.64% and 0.77% along a, b and c. The cell then has a = 3.508, b = 6.109 and c = 22.676 Å, with α = 89.3°, β = 85.7° and γ = 89.9°, which is 1.7% larger in volume. The fractional coordinates are left as DFT's.

#### Thermal motion

An atom of mass m has U = Σ E·e·e*/(m·ω²), averaged over the mesh's wave vectors and summed over the branches, where E is a mode's energy with its zero-point part and e the atom's part of its eigenvector. These come from the learned potential's harmonic phonons, on a mesh of 20×12×4. A finite mesh misses a little of the longest waves' motion. At 300 K the distinct sites have the following, in Å², with B = 8π²U for the mean.

| Element and Wyckoff letter | x | y | z | Least U | Middle | Greatest | Mean U | B |
| --- | --- | --- | --- | --- | --- | --- | --- | --- |
| F a | 0.4042 | 0.0397 | 0.1841 | 0.0163 | 0.0447 | 0.0648 | 0.0419 | 3.31 |
| Si a | 0.4948 | 0.7790 | 0.0394 | 0.0107 | 0.0160 | 0.0212 | 0.0160 | 1.26 |
| Si a | 0.3723 | 0.1666 | 0.2463 | 0.0113 | 0.0155 | 0.0271 | 0.0180 | 1.42 |
| Si a | 0.5491 | 0.0200 | 0.9258 | 0.0106 | 0.0161 | 0.0206 | 0.0158 | 1.25 |
| Si a | 0.1491 | 0.5629 | 0.7076 | 0.0083 | 0.0107 | 0.0174 | 0.0121 | 0.96 |
| Fe a | 0.8054 | 0.0992 | 0.3829 | 0.0127 | 0.0176 | 0.0212 | 0.0172 | 1.36 |
| Fe a | 0.6833 | 0.0258 | 0.6358 | 0.0131 | 0.0146 | 0.0214 | 0.0164 | 1.29 |
| Fe a | 0.2534 | 0.0876 | 0.4862 | 0.0133 | 0.0164 | 0.0167 | 0.0155 | 1.22 |
| Se a | 0.5030 | 0.1483 | 0.0211 | 0.0174 | 0.0213 | 0.0214 | 0.0200 | 1.58 |
| Se a | 0.2920 | 0.3567 | 0.4087 | 0.0148 | 0.0155 | 0.0178 | 0.0160 | 1.27 |
| Se a | 0.6205 | 0.6764 | 0.7665 | 0.0087 | 0.0131 | 0.0276 | 0.0165 | 1.30 |
| Se a | 0.8698 | 0.4075 | 0.2498 | 0.0115 | 0.0218 | 0.0386 | 0.0240 | 1.89 |
| Se a | 0.1934 | 0.7287 | 0.6159 | 0.0118 | 0.0130 | 0.0169 | 0.0139 | 1.10 |
| Se a | 0.3367 | 0.9087 | 0.3192 | 0.0136 | 0.0176 | 0.0252 | 0.0188 | 1.49 |
| Se a | 0.0766 | 0.1370 | 0.8679 | 0.0116 | 0.0151 | 0.0306 | 0.0191 | 1.51 |
| Se a | 0.7239 | 0.2549 | 0.5475 | 0.0132 | 0.0157 | 0.0208 | 0.0166 | 1.31 |
| Se a | 0.9676 | 0.6602 | 0.0966 | 0.0118 | 0.0152 | 0.0313 | 0.0194 | 1.54 |
| Se a | 0.7659 | 0.8301 | 0.4625 | 0.0130 | 0.0156 | 0.0217 | 0.0168 | 1.32 |
| Se a | 0.1509 | 0.1891 | 0.7033 | 0.0104 | 0.0108 | 0.0202 | 0.0138 | 1.09 |
| Se a | 0.5413 | 0.6507 | 0.9439 | 0.0174 | 0.0213 | 0.0220 | 0.0202 | 1.60 |

| T (K) | Mean U of F | Mean U of Si | Mean U of Fe | Mean U of Se |
| --- | --- | --- | --- | --- |
| 0 | 0.0064 | 0.0026 | 0.0025 | 0.0023 |
| 100 | 0.0155 | 0.0060 | 0.0060 | 0.0064 |
| 200 | 0.0285 | 0.0106 | 0.0111 | 0.0121 |
| 300 | 0.0419 | 0.0155 | 0.0163 | 0.0179 |
| 400 | 0.0555 | 0.0204 | 0.0217 | 0.0238 |
| 600 | 0.0829 | 0.0303 | 0.0323 | 0.0356 |
| 900 | 0.1240 | 0.0452 | 0.0484 | 0.0533 |

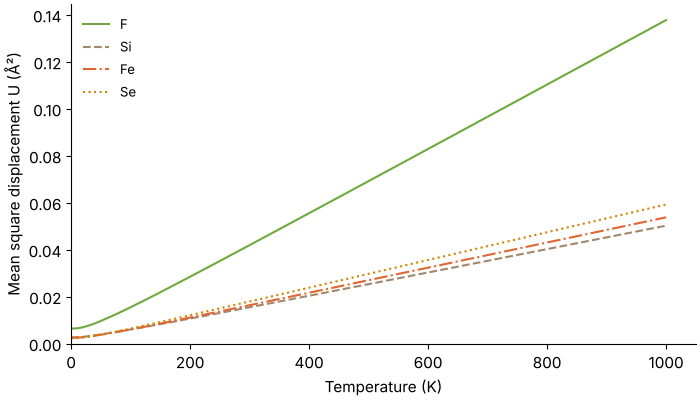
The harmonic mean square displacement along one direction in S3, averaged over directions and over each element's atoms. What remains at 0 K is zero-point motion.

#### The strongest X-ray line, worked through

For 0 0 1, d = 22.6110 Å, so 2θ = 3.90° and sin θ/λ = 0.0221 per Å. Each element's sum is over its atoms in the calculated cell of 20, and holds their phases and thermal factors.

| Element | f (electrons) | Sum, real part | Imaginary part |
| --- | --- | --- | --- |
| F | 8.96 | 0.402 | 0.915 |
| Si | 13.88 | 1.622 | −0.169 |
| Fe | 25.85 | −2.393 | 0.004 |
| Se | 33.85 | −0.694 | −0.610 |

Adding f times each sum gives |F| = 61.0 electrons. The line's strength is |F|² times the number of equivalent reflections, 2, times the Lorentz and polarisation factor (1 + cos²2θ)/(sin²θ·cos θ) = 1720.3. Neutrons have the same form without the factor 1 + cos²2θ.

#### Lines

From 2θ = 3.1° to 70°, 176 distinct reflections reach 1% of the strongest for X-rays or for neutrons. These are the 150 strongest. Reflections that overlap are listed apart.

| h k l | d (Å) | 2θ (°) | Equivalents | X-ray F (electrons) | X-ray strength (strongest = 100) | Neutron F (fm) | Neutron strength (strongest = 100) |
| --- | --- | --- | --- | --- | --- | --- | --- |
| 0 0 1 | 22.6110 | 3.90 | 2 | 61.0 | 100.0 | 19.1 | 100.0 |
| 0 0 2 | 11.3055 | 7.81 | 2 | 42.5 | 12.0 | 9.9 | 6.7 |
| 0 0 3 | 7.5370 | 11.73 | 2 | 61.1 | 11.0 | 14.6 | 6.5 |
| 0 1 0 | 6.1089 | 14.49 | 2 | 77.3 | 11.4 | 33.0 | 21.9 |
| 0 1 1 | 5.9161 | 14.96 | 2 | 76.1 | 10.4 | 25.2 | 12.0 |
| 0 1 −1 | 5.8790 | 15.06 | 2 | 44.2 | 3.5 | 18.7 | 6.5 |
| 0 0 4 | 5.6527 | 15.66 | 2 | 34.2 | 1.9 | 14.6 | 3.7 |
| 0 1 2 | 5.4028 | 16.39 | 2 | 81.2 | 9.8 | 22.9 | 8.3 |
| 0 1 3 | 4.7751 | 18.57 | 2 | 58.3 | 3.9 | 16.4 | 3.3 |
| 0 0 5 | 4.5222 | 19.61 | 2 | 53.6 | 3.0 | 14.8 | 2.4 |
| 0 1 −4 | 4.1234 | 21.53 | 2 | 54.9 | 2.6 | 22.1 | 4.5 |
| 0 0 6 | 3.7685 | 23.59 | 2 | 66.6 | 3.1 | 14.1 | 1.5 |
| 0 1 5 | 3.6566 | 24.32 | 2 | 81.9 | 4.4 | 20.7 | 3.1 |
| 1 0 1 | 3.4963 | 25.46 | 2 | 31.9 | 0.6 | 14.3 | 1.4 |
| 1 0 −2 | 3.2736 | 27.22 | 2 | 95.2 | 4.7 | 21.5 | 2.7 |
| 1 0 3 | 3.2670 | 27.28 | 2 | 92.8 | 4.5 | 20.8 | 2.5 |
| 0 1 6 | 3.2254 | 27.63 | 2 | 83.7 | 3.5 | 19.3 | 2.1 |
| 0 1 −6 | 3.1896 | 27.95 | 2 | 310.9 | 47.4 | 89.2 | 44.5 |
| 1 0 4 | 3.0787 | 28.98 | 2 | 65.8 | 2.0 | 12.4 | 0.8 |
| 0 2 0 | 3.0544 | 29.21 | 2 | 136.8 | 8.4 | 43.8 | 9.9 |
| 1 1 0 | 3.0364 | 29.39 | 2 | 74.7 | 2.5 | 24.9 | 3.2 |
| 0 2 1 | 3.0320 | 29.44 | 2 | 192.1 | 16.2 | 44.2 | 9.9 |
| 1 −1 1 | 3.0311 | 29.44 | 2 | 76.3 | 2.6 | 25.1 | 3.2 |
| 0 2 −1 | 3.0219 | 29.54 | 2 | 112.0 | 5.5 | 30.4 | 4.6 |
| 1 1 2 | 2.9859 | 29.90 | 2 | 123.5 | 6.5 | 36.5 | 6.5 |
| −1 1 1 | 2.9849 | 29.91 | 2 | 125.0 | 6.6 | 37.0 | 6.7 |
| 1 1 −1 | 2.9817 | 29.94 | 2 | 101.7 | 4.4 | 30.3 | 4.5 |
| 1 −1 2 | 2.9747 | 30.02 | 2 | 113.2 | 5.4 | 33.7 | 5.5 |
| 0 2 2 | 2.9580 | 30.19 | 2 | 85.8 | 3.1 | 23.4 | 2.7 |
| 0 2 −2 | 2.9395 | 30.38 | 2 | 65.4 | 1.8 | 16.3 | 1.3 |
| −1 1 2 | 2.8891 | 30.93 | 2 | 134.3 | 7.1 | 41.9 | 8.1 |
| 1 1 3 | 2.8882 | 30.94 | 2 | 139.2 | 7.7 | 43.7 | 8.8 |
| 1 1 −2 | 2.8818 | 31.01 | 2 | 117.1 | 5.4 | 25.6 | 3.0 |
| 1 0 −4 | 2.8802 | 31.02 | 2 | 105.0 | 4.3 | 30.0 | 4.1 |
| 1 −1 3 | 2.8737 | 31.10 | 2 | 101.9 | 4.1 | 21.6 | 2.1 |
| 1 0 5 | 2.8721 | 31.11 | 2 | 104.2 | 4.2 | 31.0 | 4.4 |
| 0 1 7 | 2.8704 | 31.13 | 2 | 233.3 | 21.2 | 63.3 | 18.2 |
| 0 1 −7 | 2.8409 | 31.47 | 2 | 109.7 | 4.6 | 43.3 | 8.4 |
| 0 0 8 | 2.8264 | 31.63 | 2 | 47.4 | 0.8 | 17.4 | 1.3 |
| −1 1 3 | 2.7599 | 32.41 | 2 | 167.9 | 10.1 | 61.9 | 16.2 |
| 1 1 4 | 2.7575 | 32.44 | 2 | 170.3 | 10.3 | 62.6 | 16.5 |
| 1 1 −3 | 2.7498 | 32.54 | 2 | 81.1 | 2.3 | 10.0 | 0.4 |
| 1 −1 4 | 2.7412 | 32.64 | 2 | 83.7 | 2.5 | 10.0 | 0.4 |
| 0 2 4 | 2.7014 | 33.14 | 2 | 45.2 | 0.7 | 20.3 | 1.7 |
| 0 2 −4 | 2.6733 | 33.49 | 2 | 38.6 | 0.5 | 22.3 | 2.0 |
| 1 0 −5 | 2.6723 | 33.51 | 2 | 106.5 | 3.8 | 35.5 | 5.0 |
| 1 0 6 | 2.6644 | 33.61 | 2 | 101.5 | 3.4 | 33.9 | 4.6 |
| −1 1 4 | 2.6111 | 34.32 | 2 | 187.8 | 11.1 | 59.8 | 13.6 |
| 1 1 5 | 2.6077 | 34.36 | 2 | 181.5 | 10.4 | 57.8 | 12.7 |
| 1 1 −4 | 2.5993 | 34.48 | 2 | 57.8 | 1.0 | 20.7 | 1.6 |
| 1 −1 5 | 2.5908 | 34.59 | 2 | 58.1 | 1.0 | 20.5 | 1.6 |
| 0 1 8 | 2.5774 | 34.78 | 2 | 66.1 | 1.3 | 20.3 | 1.5 |
| 0 1 −8 | 2.5530 | 35.12 | 2 | 95.2 | 2.7 | 31.9 | 3.7 |
| −1 1 5 | 2.4545 | 36.58 | 2 | 43.6 | 0.5 | 19.5 | 1.3 |
| 0 2 −6 | 2.3585 | 38.13 | 2 | 86.8 | 1.9 | 32.6 | 3.3 |
| 1 0 −7 | 2.2897 | 39.32 | 2 | 152.6 | 5.5 | 57.0 | 9.7 |
| 1 0 8 | 2.2830 | 39.44 | 2 | 154.8 | 5.6 | 58.0 | 9.9 |
| 1 2 −1 | 2.2763 | 39.56 | 2 | 82.0 | 1.6 | 25.2 | 1.9 |
| 1 −2 2 | 2.2714 | 39.65 | 2 | 87.0 | 1.7 | 26.8 | 2.1 |
| 1 2 −2 | 2.2299 | 40.42 | 2 | 92.0 | 1.9 | 34.2 | 3.3 |
| 1 −2 3 | 2.2245 | 40.52 | 2 | 89.6 | 1.8 | 33.5 | 3.2 |
| 0 2 −7 | 2.2056 | 40.88 | 2 | 55.0 | 0.6 | 26.6 | 2.0 |
| 1 2 4 | 2.1764 | 41.46 | 2 | 74.5 | 1.2 | 31.7 | 2.7 |
| −1 2 3 | 2.1760 | 41.46 | 2 | 80.5 | 1.3 | 32.6 | 2.9 |
| 1 2 −3 | 2.1661 | 41.66 | 2 | 184.7 | 7.0 | 72.2 | 14.0 |
| 1 −2 4 | 2.1604 | 41.78 | 2 | 182.0 | 6.8 | 71.1 | 13.5 |
| 1 0 −8 | 2.1226 | 42.56 | 2 | 78.1 | 1.2 | 23.0 | 1.4 |
| −1 2 4 | 2.1016 | 43.00 | 2 | 219.6 | 9.2 | 76.0 | 14.6 |
| 1 2 5 | 2.1013 | 43.01 | 2 | 227.0 | 9.9 | 78.1 | 15.5 |
| 1 2 −4 | 2.0894 | 43.27 | 2 | 92.8 | 1.6 | 28.3 | 2.0 |
| 0 2 8 | 2.0875 | 43.31 | 2 | 76.1 | 1.1 | 29.5 | 2.2 |
| 1 −2 5 | 2.0836 | 43.39 | 2 | 101.1 | 1.9 | 32.1 | 2.6 |
| 0 3 0 | 2.0363 | 44.45 | 2 | 63.2 | 0.7 | 30.6 | 2.2 |
| −1 2 5 | 2.0181 | 44.88 | 2 | 110.1 | 2.1 | 45.8 | 4.9 |
| 1 2 6 | 2.0172 | 44.90 | 2 | 101.3 | 1.8 | 43.2 | 4.4 |
| 0 1 11 | 1.9556 | 46.39 | 2 | 56.4 | 0.5 | 26.9 | 1.6 |
| 0 2 9 | 1.9523 | 46.48 | 2 | 48.5 | 0.4 | 28.2 | 1.8 |
| 0 3 −4 | 1.9082 | 47.62 | 2 | 86.9 | 1.1 | 34.6 | 2.5 |
| 0 3 −5 | 1.8481 | 49.27 | 2 | 197.1 | 5.5 | 69.2 | 9.6 |
| 1 0 −10 | 1.8376 | 49.57 | 2 | 210.3 | 6.1 | 73.1 | 10.6 |
| 1 0 11 | 1.8327 | 49.71 | 2 | 206.8 | 5.9 | 71.9 | 10.2 |
| 0 2 10 | 1.8283 | 49.84 | 2 | 55.2 | 0.4 | 26.5 | 1.4 |
| 1 2 −7 | 1.8247 | 49.94 | 2 | 75.8 | 0.8 | 34.3 | 2.3 |
| 1 −2 8 | 1.8195 | 50.09 | 2 | 85.5 | 1.0 | 37.6 | 2.8 |
| 0 3 6 | 1.8009 | 50.65 | 2 | 141.7 | 2.7 | 45.8 | 4.0 |
| 0 1 −12 | 1.7942 | 50.85 | 2 | 105.8 | 1.5 | 39.4 | 3.0 |
| 0 3 −6 | 1.7822 | 51.22 | 2 | 125.9 | 2.0 | 43.6 | 3.6 |
| −1 1 10 | 1.7645 | 51.77 | 2 | 136.9 | 2.4 | 49.7 | 4.6 |
| 1 1 11 | 1.7610 | 51.88 | 2 | 144.7 | 2.6 | 52.0 | 5.0 |
| 1 1 −10 | 1.7550 | 52.07 | 2 | 98.7 | 1.2 | 34.9 | 2.2 |
| 2 0 1 | 1.7538 | 52.11 | 2 | 343.2 | 14.6 | 133.0 | 32.3 |
| 1 −1 11 | 1.7499 | 52.23 | 2 | 97.1 | 1.2 | 35.0 | 2.2 |
| 1 3 −1 | 1.7485 | 52.28 | 2 | 200.1 | 4.9 | 69.2 | 8.7 |
| 1 −3 2 | 1.7455 | 52.38 | 2 | 194.7 | 4.6 | 67.3 | 8.2 |
| 0 0 13 | 1.7393 | 52.58 | 2 | 229.2 | 6.4 | 86.4 | 13.4 |
| 1 2 −8 | 1.7358 | 52.69 | 2 | 171.4 | 3.6 | 63.8 | 7.3 |
| 1 3 3 | 1.7328 | 52.79 | 2 | 94.3 | 1.1 | 36.5 | 2.4 |
| 0 3 7 | 1.7324 | 52.80 | 2 | 147.8 | 2.6 | 57.1 | 5.8 |
| −1 3 2 | 1.7314 | 52.83 | 2 | 102.5 | 1.3 | 39.1 | 2.7 |
| 1 −2 9 | 1.7308 | 52.85 | 2 | 161.9 | 3.1 | 60.6 | 6.5 |
| 1 3 −2 | 1.7267 | 52.99 | 2 | 110.2 | 1.5 | 46.2 | 3.8 |
| 1 −3 3 | 1.7234 | 53.10 | 2 | 122.3 | 1.8 | 50.7 | 4.6 |
| 1 3 −3 | 1.6962 | 54.02 | 2 | 92.3 | 1.0 | 42.7 | 3.1 |
| 1 −3 4 | 1.6927 | 54.14 | 2 | 81.0 | 0.7 | 37.7 | 2.4 |
| 2 1 1 | 1.6865 | 54.36 | 2 | 52.0 | 0.3 | 31.5 | 1.7 |
| 1 3 5 | 1.6678 | 55.01 | 2 | 85.6 | 0.8 | 29.4 | 1.4 |
| 0 1 −13 | 1.6673 | 55.03 | 2 | 93.6 | 1.0 | 36.9 | 2.3 |
| −1 3 4 | 1.6673 | 55.03 | 2 | 80.5 | 0.7 | 27.9 | 1.3 |
| −1 2 9 | 1.6640 | 55.15 | 2 | 72.3 | 0.6 | 30.6 | 1.6 |
| 1 2 10 | 1.6621 | 55.22 | 2 | 71.9 | 0.6 | 30.7 | 1.6 |
| 0 3 8 | 1.6620 | 55.22 | 2 | 163.5 | 2.9 | 63.6 | 6.7 |
| 1 3 −4 | 1.6582 | 55.36 | 2 | 89.6 | 0.9 | 34.8 | 2.0 |
| −1 1 11 | 1.6576 | 55.38 | 2 | 88.8 | 0.9 | 37.6 | 2.3 |
| 1 −3 5 | 1.6546 | 55.49 | 2 | 89.0 | 0.9 | 35.1 | 2.0 |
| 1 1 12 | 1.6543 | 55.50 | 2 | 76.5 | 0.6 | 33.1 | 1.8 |
| 1 2 −9 | 1.6498 | 55.67 | 2 | 139.7 | 2.1 | 44.0 | 3.2 |
| 1 1 −11 | 1.6489 | 55.70 | 2 | 100.1 | 1.1 | 40.8 | 2.7 |
| 1 −2 10 | 1.6452 | 55.84 | 2 | 145.7 | 2.3 | 46.2 | 3.5 |
| 1 −1 12 | 1.6443 | 55.87 | 2 | 95.2 | 1.0 | 39.0 | 2.5 |
| 0 3 −8 | 1.6425 | 55.94 | 2 | 85.4 | 0.8 | 32.0 | 1.7 |
| 0 0 14 | 1.6151 | 56.97 | 2 | 78.6 | 0.6 | 30.6 | 1.5 |
| 0 2 12 | 1.6127 | 57.06 | 2 | 113.2 | 1.3 | 39.5 | 2.5 |
| 0 2 −12 | 1.5948 | 57.76 | 2 | 150.3 | 2.2 | 47.6 | 3.5 |
| 0 3 9 | 1.5917 | 57.89 | 2 | 165.2 | 2.7 | 70.6 | 7.7 |
| −1 2 10 | 1.5815 | 58.30 | 2 | 96.0 | 0.9 | 34.7 | 1.8 |
| 1 2 11 | 1.5796 | 58.37 | 2 | 103.3 | 1.0 | 37.0 | 2.1 |
| 1 2 −10 | 1.5678 | 58.85 | 2 | 71.3 | 0.5 | 32.1 | 1.5 |
| 1 −2 11 | 1.5636 | 59.03 | 2 | 71.1 | 0.5 | 32.4 | 1.6 |
| −1 1 12 | 1.5605 | 59.16 | 2 | 48.2 | 0.2 | 29.2 | 1.3 |
| 1 1 13 | 1.5575 | 59.28 | 2 | 48.1 | 0.2 | 29.5 | 1.3 |
| 2 1 −5 | 1.5390 | 60.07 | 2 | 216.3 | 4.2 | 79.2 | 9.2 |
| 2 −1 7 | 1.5346 | 60.26 | 2 | 222.2 | 4.4 | 81.7 | 9.7 |
| 0 4 1 | 1.5250 | 60.68 | 2 | 129.9 | 1.5 | 51.5 | 3.8 |
| 2 2 1 | 1.5220 | 60.81 | 2 | 103.1 | 0.9 | 39.7 | 2.3 |
| 2 −2 1 | 1.5199 | 60.90 | 2 | 92.5 | 0.7 | 40.2 | 2.3 |
| 0 2 13 | 1.5196 | 60.92 | 2 | 98.3 | 0.8 | 42.1 | 2.5 |
| 2 2 2 | 1.5189 | 60.95 | 2 | 131.5 | 1.5 | 37.2 | 2.0 |
| 2 2 0 | 1.5182 | 60.98 | 2 | 88.5 | 0.7 | 31.9 | 1.5 |
| 2 −2 0 | 1.5173 | 61.02 | 2 | 147.3 | 1.9 | 42.3 | 2.5 |
| 0 4 2 | 1.5160 | 61.08 | 2 | 161.3 | 2.3 | 65.3 | 6.1 |
| 0 4 3 | 1.5005 | 61.78 | 2 | 95.8 | 0.8 | 38.8 | 2.1 |
| −2 1 6 | 1.4978 | 61.90 | 2 | 176.3 | 2.6 | 59.2 | 4.9 |
| 2 1 8 | 1.4953 | 62.01 | 2 | 160.9 | 2.2 | 54.5 | 4.1 |
| 2 1 −6 | 1.4946 | 62.05 | 2 | 87.5 | 0.6 | 42.4 | 2.5 |
| 2 −1 8 | 1.4901 | 62.26 | 2 | 76.2 | 0.5 | 39.8 | 2.2 |
| 0 4 −4 | 1.4697 | 63.22 | 2 | 71.8 | 0.4 | 32.1 | 1.4 |
| 0 2 −14 | 1.4204 | 65.68 | 2 | 89.0 | 0.6 | 35.6 | 1.6 |
| 1 4 −3 | 1.3664 | 68.63 | 2 | 80.1 | 0.4 | 39.0 | 1.8 |
| 1 −4 4 | 1.3641 | 68.76 | 2 | 84.7 | 0.5 | 40.6 | 2.0 |
| 0 2 15 | 1.3585 | 69.09 | 2 | 124.6 | 1.0 | 51.8 | 3.2 |

### Limits

As a test, six supercells were drawn from the harmonic phonons' own distribution of displacements, with zero-point motion. This is the rms force that the harmonic constants miss in them, as a share of the whole, at the first of 100, 300 and 600 K where it passes 40%. The test's supercell is smaller than the phonons', and has harmonic constants of its own. A large share need not shift an element's mean frequency much.

| T (K) | All atoms of S3 | F | Si | Fe | Se |
| --- | --- | --- | --- | --- | --- |
| 300 | 27% | 42% | 25% | 31% | 23% |

Texture, absorption, anomalous scattering and diffuse scattering are left out. Each ordering is periodic, so lines that come only from its order would be weaker, broader or absent in a disordered sample. The neutron pattern is the nuclei's alone, with no magnetic lines. For F in S3 42% of the rms force isn't harmonic at 300 K, so that element's motion is rough from there. No separate long-range electric term is added to the phonons, so the splitting of longitudinal from transverse optical modes is missing at Γ and rough near it. Fluorescence from Fe would raise the background at this wavelength (copper Kα₁).



Further known sources of error: the form of the fit or interpolation.

## Local structure and the atoms' vibrations of polymorph S3

The phonons here are calculated in the learned interatomic potential that was used for the structure search.

Total scattering and X-ray absorption fine structure see distances between atoms, blurred by vibration. Neighbours tend to move together, so the blur is less than their separate motions would give. For two atoms joined by the unit vector d, the mean square relative displacement is σ² = d·U₁·d + d·U₂·d − 2⟨(d·u₁)(d·u₂)⟩, where U is an atom's own mean square displacement and the last term is summed over all the phonons with their phases.

Polymorph S3's values are those of ordering S3 (P1, 20 atoms) alone. It stands for 100% of the weight at 300 K, which is its own and that of any other orderings that weren't calculated and are assigned to it. It is periodic, so disorder among the sites isn't included.

### Polymorph S3

The phonons are the learned potential's, from a supercell of 1620 atoms and a mesh of 20×12×4 wave vectors. Distances are those of its static structure, with no thermal expansion.

#### Near contacts

Each row is a set of contacts that symmetry makes equal, in the first shell of its two elements. Two elements are listed if their shortest distance is within 1.25 times the larger of their nearest-neighbour distances. A shell ends at the widest gap in their distances that begins within 1.35 times the shortest. σ² is in Å². The last column is the share of the two atoms' separate motion at 300 K that their moving together removes.

| Pair | Length (Å) | In the primitive cell | σ² at 20 K | σ² at 100 K | σ² at 200 K | σ² at 300 K | σ² at 450 K | σ² at 600 K | Correlation |
| --- | --- | --- | --- | --- | --- | --- | --- | --- | --- |
| Si–F | 1.583 | 1 | 0.0017 | 0.0017 | 0.0017 | 0.0017 | 0.0019 | 0.0021 | 95% |
| Si–Se | 2.248 | 1 | 0.0020 | 0.0020 | 0.0023 | 0.0028 | 0.0038 | 0.0048 | 94% |
| Si–Se | 2.262 | 1 | 0.0021 | 0.0021 | 0.0025 | 0.0030 | 0.0040 | 0.0051 | 86% |
| Si–Se | 2.264 | 1 | 0.0020 | 0.0020 | 0.0023 | 0.0028 | 0.0037 | 0.0047 | 92% |
| Si–Se | 2.265 | 1 | 0.0020 | 0.0020 | 0.0023 | 0.0028 | 0.0037 | 0.0047 | 93% |
| Si–Se | 2.267 | 1 | 0.0020 | 0.0020 | 0.0023 | 0.0028 | 0.0037 | 0.0047 | 92% |
| Si–Se | 2.273 | 1 | 0.0020 | 0.0021 | 0.0024 | 0.0029 | 0.0039 | 0.0049 | 93% |
| Si–Se | 2.275 | 1 | 0.0021 | 0.0022 | 0.0026 | 0.0032 | 0.0042 | 0.0054 | 90% |
| Si–Se | 2.278 | 2 | 0.0020 | 0.0021 | 0.0024 | 0.0029 | 0.0039 | 0.0050 | 92% |
| Si–Se | 2.282 | 2 | 0.0020 | 0.0021 | 0.0024 | 0.0029 | 0.0039 | 0.0050 | 89% |
| Si–Se | 2.289 | 2 | 0.0021 | 0.0021 | 0.0024 | 0.0030 | 0.0040 | 0.0051 | 89% |
| Si–Se | 2.293 | 2 | 0.0021 | 0.0022 | 0.0025 | 0.0031 | 0.0041 | 0.0052 | 86% |
| Fe–Fe | 2.926 | 2 | 0.0042 | 0.0064 | 0.0109 | 0.0158 | 0.0233 | 0.0308 | 51% |
| Fe–Fe | 3.501 | 1 | 0.0042 | 0.0063 | 0.0108 | 0.0156 | 0.0229 | 0.0304 | 39% |
| Fe–Fe | 3.501 | 1 | 0.0045 | 0.0075 | 0.0130 | 0.0189 | 0.0280 | 0.0372 | 28% |
| Fe–Fe | 3.501 | 1 | 0.0042 | 0.0069 | 0.0120 | 0.0174 | 0.0257 | 0.0340 | 35% |
| Fe–Fe | 3.802 | 2 | 0.0046 | 0.0082 | 0.0145 | 0.0212 | 0.0314 | 0.0417 | 40% |
| Fe–Se | 2.355 | 1 | 0.0022 | 0.0024 | 0.0033 | 0.0045 | 0.0063 | 0.0083 | 86% |
| Fe–Se | 2.396 | 1 | 0.0024 | 0.0027 | 0.0039 | 0.0054 | 0.0078 | 0.0102 | 86% |
| Fe–Se | 2.401 | 1 | 0.0024 | 0.0027 | 0.0038 | 0.0052 | 0.0075 | 0.0098 | 87% |
| Fe–Se | 2.430 | 2 | 0.0024 | 0.0028 | 0.0041 | 0.0057 | 0.0083 | 0.0109 | 81% |
| Fe–Se | 2.445 | 2 | 0.0025 | 0.0030 | 0.0044 | 0.0061 | 0.0088 | 0.0116 | 79% |
| Fe–Se | 2.463 | 2 | 0.0027 | 0.0033 | 0.0050 | 0.0069 | 0.0101 | 0.0133 | 78% |
| Fe–Se | 2.515 | 2 | 0.0026 | 0.0031 | 0.0047 | 0.0065 | 0.0094 | 0.0124 | 78% |
| Fe–Se | 2.564 | 2 | 0.0029 | 0.0035 | 0.0055 | 0.0077 | 0.0112 | 0.0148 | 71% |
| Fe–Se | 2.575 | 2 | 0.0030 | 0.0039 | 0.0062 | 0.0088 | 0.0129 | 0.0171 | 73% |

Where a shell is narrow, a measurement sees its thermal σ² and the static variance of its lengths added together. By kind, and split at any gap of over 0.2 Å, these are:

| Pair | Contacts in the primitive cell | Mean length (Å) | Static variance (Å²) | Thermal σ² at 20 K (Å²) | At 300 K | Range of lengths (Å) | Range of σ² at 300 K |
| --- | --- | --- | --- | --- | --- | --- | --- |
| Si–F | 1 | 1.583 | 0.0000 | 0.0017 | 0.0017 | 1.583 to 1.583 | 0.0017 to 0.0017 |
| Si–Se | 15 | 2.276 | 0.0002 | 0.0020 | 0.0029 | 2.248 to 2.293 | 0.0028 to 0.0032 |
| Fe–Fe from 2.93 Å | 2 | 2.926 | 0.0000 | 0.0042 | 0.0158 | 2.926 to 2.926 | 0.0158 to 0.0158 |
| Fe–Fe from 3.50 Å | 3 | 3.501 | 0.0000 | 0.0043 | 0.0173 | 3.501 to 3.501 | 0.0156 to 0.0189 |
| Fe–Fe from 3.80 Å | 2 | 3.802 | 0.0000 | 0.0046 | 0.0212 | 3.802 to 3.802 | 0.0212 to 0.0212 |
| Fe–Se | 15 | 2.476 | 0.0048 | 0.0026 | 0.0066 | 2.355 to 2.575 | 0.0045 to 0.0088 |

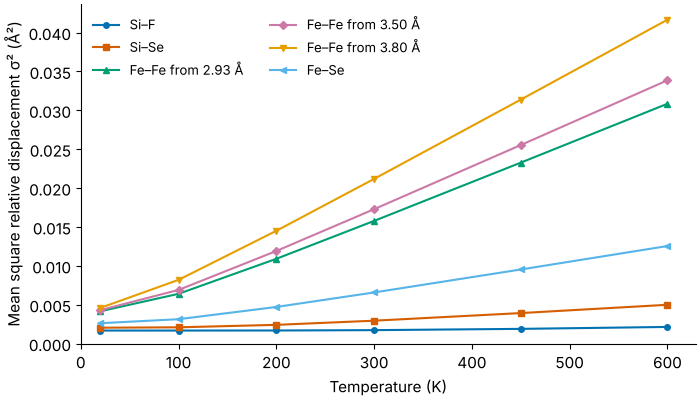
The mean σ² of each kind of near contact in S3. A stiff bond has a small value that rises slowly.

#### Pair distribution

Every pair within 13.5 Å adds a Gaussian of variance σ² at its distance. With ρᵢⱼ(r) the pairs of two elements per Å and per atom, each counted from both of its atoms, ρ the atoms per Å³ and w an element's weight, G(r) = Σ wᵢ·wⱼ·ρᵢⱼ(r)/(⟨w⟩²·r) − 4πr·ρ. Here ρ = 1/23.525. For X-rays w is taken as the atomic number, and for neutrons it is the natural element's scattering length in pymatgen's table. At 300 K, in 1/Å²:

| r (Å) | X-rays | neutrons |
| --- | --- | --- |
| 1.20 | −0.64 | −0.64 |
| 1.30 | −0.69 | −0.69 |
| 1.40 | −0.75 | −0.75 |
| 1.50 | −0.79 | −0.76 |
| 1.60 | −0.76 | −0.61 |
| 1.70 | −0.91 | −0.90 |
| 1.80 | −0.96 | −0.96 |
| 1.90 | −1.01 | −1.01 |
| 2.00 | −1.07 | −1.07 |
| 2.10 | −1.10 | −1.10 |
| 2.20 | 0.09 | 0.08 |
| 2.30 | 2.18 | 2.30 |
| 2.40 | 1.28 | 1.76 |
| 2.50 | 1.05 | 1.55 |
| 2.60 | −0.16 | 0.10 |
| 2.70 | −1.09 | −0.99 |
| 2.80 | −1.33 | −1.21 |
| 2.90 | −1.29 | −1.11 |
| 3.00 | −1.32 | −1.14 |
| 3.10 | −1.30 | −1.11 |
| 3.20 | −1.15 | −0.98 |
| 3.30 | −0.65 | −0.60 |
| 3.40 | 0.86 | 0.72 |
| 3.50 | 2.32 | 2.03 |
| 3.60 | 2.37 | 2.05 |
| 3.70 | 2.93 | 2.37 |
| 3.80 | 3.58 | 2.79 |
| 3.90 | 2.47 | 1.88 |
| 4.00 | 0.83 | 0.58 |
| 4.10 | 0.00 | −0.04 |
| 4.20 | −0.45 | −0.39 |
| 4.30 | −1.01 | −0.91 |
| 4.40 | −1.50 | −1.40 |
| 4.50 | −1.66 | −1.54 |
| 4.60 | −1.41 | −1.25 |
| 4.70 | −0.85 | −0.68 |
| 4.80 | −0.46 | −0.30 |
| 4.90 | −0.31 | −0.21 |
| 5.00 | −0.32 | −0.31 |
| 5.10 | −0.40 | −0.44 |
| 5.20 | −0.50 | −0.52 |
| 5.30 | −0.52 | −0.47 |
| 5.40 | −0.28 | −0.13 |
| 5.50 | −0.16 | 0.09 |
| 5.60 | −0.47 | −0.17 |
| 5.70 | −0.74 | −0.46 |
| 5.80 | −0.56 | −0.35 |
| 5.90 | −0.01 | 0.11 |
| 6.00 | 0.64 | 0.64 |
| 6.10 | 1.20 | 0.99 |
| 6.20 | 1.35 | 0.97 |
| 6.30 | 0.82 | 0.45 |
| 6.40 | −0.07 | −0.28 |
| 6.50 | −0.64 | −0.65 |
| 6.60 | −0.59 | −0.45 |
| 6.70 | 0.05 | 0.24 |
| 6.80 | 1.08 | 1.18 |
| 6.90 | 1.91 | 1.87 |
| 7.00 | 1.93 | 1.81 |
| 7.10 | 1.16 | 1.06 |
| 7.20 | 0.47 | 0.44 |
| 7.30 | 0.35 | 0.39 |
| 7.40 | 0.36 | 0.44 |
| 7.50 | 0.13 | 0.18 |
| 7.60 | −0.23 | −0.21 |
| 7.70 | −0.49 | −0.48 |
| 7.80 | −0.65 | −0.61 |
| 7.90 | −0.77 | −0.69 |
| 8.00 | −0.95 | −0.82 |

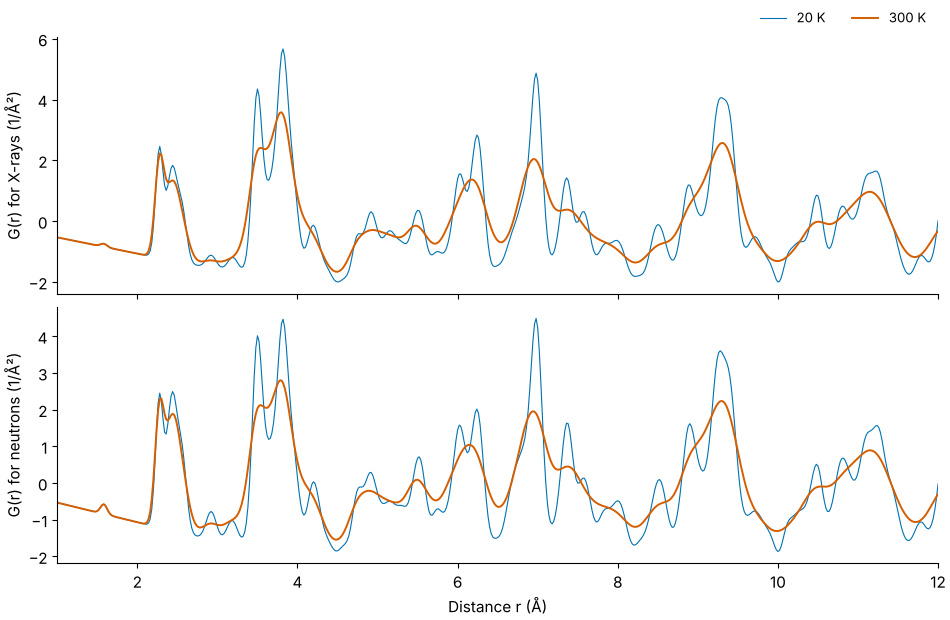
The reduced pair distribution function of S3 at 20 and 300 K, weighted for X-rays and for neutrons. The peaks' widths come from harmonic vibration alone, with no instrument's blur.

#### Kinetic energies and isotopes

An atom's kinetic energy K is half of its share of every mode's energy, and its mean force constant is its mass times its mean square angular frequency. K exceeds the classical 3kT/2 by an amount that, when hot, goes as the force constant over the mass, so among one element's sites the stiffest draws the heavy isotopes most. Modes too soft to count elsewhere are given their classical energy here. For a nominal isotope one unit heavier than the element's mean mass m, whether or not it has one, ln β = (K/kT − 3/2)/(m + 1), to first order in the mass. For the first site below at 300 K that is (49.679/25.852 − 1.5)/(19.00 + 1) = 21.09×10⁻³. Between two phases at equilibrium the difference of their 1000 ln β is the vibrational part of the fractionation, per thousand. In the heaviest elements the nucleus's size matters more.

| Element | Atoms | Nearest neighbour (Å) | K at 20 K (meV) | K at 300 K | K at 600 K | Force constant (N/m) | 1000 ln β at 300 K | At 600 K |
| --- | --- | --- | --- | --- | --- | --- | --- | --- |
| F | 1 | 1.583 | 28.582 | 49.679 | 83.839 | 201 | 21.09 | 6.08 |
| Si | 1 | 2.267 | 35.179 | 49.956 | 83.447 | 267 | 14.87 | 3.92 |
| Si | 1 | 1.583 | 39.401 | 53.812 | 85.896 | 388 | 19.99 | 5.55 |
| Si | 1 | 2.264 | 35.091 | 49.903 | 83.418 | 266 | 14.80 | 3.90 |
| Si | 1 | 2.262 | 33.689 | 48.982 | 82.901 | 242 | 13.57 | 3.55 |
| Fe | 1 | 2.401 | 15.762 | 41.223 | 78.795 | 110 | 1.66 | 0.42 |
| Fe | 1 | 2.396 | 15.354 | 41.136 | 78.751 | 106 | 1.60 | 0.41 |
| Fe | 1 | 2.355 | 17.351 | 41.750 | 79.066 | 134 | 2.02 | 0.51 |
| Se | 1 | 2.265 | 14.309 | 41.330 | 78.873 | 167 | 1.23 | 0.32 |
| Se | 1 | 2.355 | 12.568 | 40.425 | 78.389 | 105 | 0.80 | 0.20 |
| Se | 1 | 2.293 | 13.493 | 41.016 | 78.706 | 145 | 1.08 | 0.28 |
| Se | 1 | 2.278 | 13.757 | 41.207 | 78.805 | 158 | 1.17 | 0.30 |
| Se | 1 | 2.275 | 13.433 | 40.724 | 78.547 | 125 | 0.94 | 0.24 |
| Se | 1 | 2.248 | 13.281 | 40.809 | 78.595 | 131 | 0.98 | 0.25 |
| Se | 1 | 2.289 | 13.750 | 41.059 | 78.729 | 148 | 1.10 | 0.28 |
| Se | 1 | 2.396 | 12.029 | 40.282 | 78.316 | 95 | 0.73 | 0.18 |
| Se | 1 | 2.282 | 13.821 | 41.099 | 78.750 | 151 | 1.12 | 0.29 |
| Se | 1 | 2.401 | 12.756 | 40.474 | 78.414 | 108 | 0.82 | 0.21 |
| Se | 1 | 2.262 | 13.833 | 40.874 | 78.625 | 135 | 1.01 | 0.26 |
| Se | 1 | 2.264 | 14.261 | 41.305 | 78.859 | 165 | 1.22 | 0.32 |

### Limits

As a test, six supercells were drawn from the harmonic phonons' own distribution of displacements, with zero-point motion. This is the rms force that the harmonic constants miss in them, as a share of the whole, at the first of 100, 300 and 600 K where it passes 40%. The test's supercell is smaller than the phonons', and has harmonic constants of its own. A large share need not shift an element's mean frequency much.

| T (K) | All atoms of S3 | F | Si | Fe | Se |
| --- | --- | --- | --- | --- | --- |
| 300 | 27% | 42% | 25% | 31% | 23% |

The motion is harmonic, so the peaks are symmetric. These values have no error bar of their own. The potential has no spins, so magnetic order, its heat capacity and its coupling to the lattice are left out. For F in S3 42% of the rms force isn't harmonic at 300 K, so that element's motion is rough from there. No separate long-range electric term is added to the phonons, so the splitting of longitudinal from transverse optical modes is missing at Γ and rough near it.

## Molecular dynamics of Fe3Si4Se12F, polymorph S3

Classical molecular dynamics in a learned interatomic potential, by velocity Verlet with stochastic rescaling of the velocities and of the cell, which sample the constant-temperature, constant-pressure ensemble. It asks whether the structure survives heat, where it melts, and how its atoms move. The nuclei are classical, which overstates the heat capacity and the expansion of light or stiffly bound atoms near room temperature, and understates their motion. The potential has no explicit electrons or spins. The runs last tens of picoseconds in small boxes, so surviving them shows that nothing happens quickly, and says nothing of slow decomposition.

Polymorph S3 has several orderings. Only S3 was run, and it stands for orderings that have 100% of the weight at 300 K. No run is long enough for the orderings to come to equilibrium, so each keeps the one that it began with unless atoms are seen to move.

### The box

Relaxed again in the learned potential, the cell has 20 atoms, with a = 3.502, b = 6.030 and c = 22.353 Å, α = 89.4°, β = 85.6° and γ = 90.0°. Its volume is 23.526 Å³ per atom, 1.3% less than in r²SCAN+rVV10. This is the smallest cell with its shortest edges, and all directions below refer to it.

| Atom | Element | x | y | z |
| --- | --- | --- | --- | --- |
| 1 | F | 0.4081 | 0.0512 | 0.1813 |
| 2 | Si | 0.4898 | 0.7674 | 0.0395 |
| 3 | Si | 0.3761 | 0.1660 | 0.2448 |
| 4 | Si | 0.5452 | 0.0111 | 0.9257 |
| 5 | Si | 0.1486 | 0.5642 | 0.7079 |
| 6 | Fe | 0.8086 | 0.0991 | 0.3816 |
| 7 | Fe | 0.6832 | 0.0290 | 0.6370 |
| 8 | Fe | 0.2569 | 0.1068 | 0.4868 |
| 9 | Se | 0.4982 | 0.1378 | 0.0210 |
| 10 | Se | 0.2955 | 0.3687 | 0.4077 |
| 11 | Se | 0.6199 | 0.6792 | 0.7663 |
| 12 | Se | 0.8723 | 0.4061 | 0.2518 |
| 13 | Se | 0.1939 | 0.7294 | 0.6157 |
| 14 | Se | 0.3408 | 0.9010 | 0.3165 |
| 15 | Se | 0.0735 | 0.1300 | 0.8676 |
| 16 | Se | 0.7258 | 0.2650 | 0.5498 |
| 17 | Se | 0.9618 | 0.6465 | 0.0968 |
| 18 | Se | 0.7683 | 0.8406 | 0.4644 |
| 19 | Se | 0.1499 | 0.1893 | 0.7050 |
| 20 | Se | 0.5370 | 0.6408 | 0.9438 |

It was repeated 4×3×1 times, which gives 240 atoms and a box 14.0 Å wide at its narrowest. The time step was 2 fs, set by the lightest atom.

### Heating until it flows

Three independent runs began at 100 K and were heated at 20 K/ps at zero pressure, with the cell free to change size and shape. The first run's table has every element. Each row is a mean over 2 ps. An element's order is the projection of its 20 strongest Bragg amplitudes on those of the crystal at rest, Re Σ F(hkl) F₀(hkl)* / Σ |F₀(hkl)|². Vibration lowers it gently, and melting takes it to 0. Its move is the mean squared shift, in Å², of its atoms' mean positions since two rows before. The order counts as lost from where its mean over the atoms stays under 0.25, which sliding layers or turning groups can bring about too. The box flows from where every element's move stays over 1.5 Å².

| T (K) | Enthalpy (meV/atom) | V (Å³/atom) | F order | Si order | Fe order | Se order | Mean order | F move | Si move | Fe move | Se move |
| --- | --- | --- | --- | --- | --- | --- | --- | --- | --- | --- | --- |
| 120 | 0.0 | 23.687 | 0.99 | 0.99 | 0.99 | 0.94 | 0.96 | 0.00 | 0.00 | 0.00 | 0.00 |
| 160 | 8.7 | 23.694 | 0.98 | 0.94 | 0.99 | 0.90 | 0.93 | 0.00 | 0.09 | 0.00 | 0.06 |
| 200 | 20.5 | 23.909 | 0.98 | 0.96 | 0.98 | 0.89 | 0.92 | 0.00 | 0.00 | 0.00 | 0.00 |
| 240 | 31.1 | 24.015 | 0.97 | 0.97 | 0.97 | 0.88 | 0.92 | 0.03 | 0.10 | 0.01 | 0.07 |
| 280 | 38.7 | 23.987 | 0.97 | 0.95 | 0.97 | 0.90 | 0.93 | 0.01 | 0.04 | 0.00 | 0.03 |
| 320 | 54.2 | 23.761 | 0.93 | 0.87 | 0.94 | 0.68 | 0.77 | 0.11 | 0.22 | 0.02 | 0.15 |
| 360 | 58.2 | 23.816 | 0.91 | 0.70 | 0.92 | 0.64 | 0.71 | 0.17 | 1.39 | 0.03 | 0.94 |
| 400 | 72.3 | 23.703 | 0.86 | 0.83 | 0.88 | 0.55 | 0.67 | 0.07 | 0.02 | 0.01 | 0.01 |
| 440 | 81.6 | 23.664 | 0.84 | 0.83 | 0.88 | 0.53 | 0.66 | 0.03 | 0.14 | 0.04 | 0.11 |
| 480 | 95.1 | 23.612 | 0.85 | 0.85 | 0.87 | 0.55 | 0.67 | 0.02 | 0.01 | 0.00 | 0.01 |
| 520 | 104.2 | 23.918 | 0.85 | 0.85 | 0.87 | 0.54 | 0.67 | 0.01 | 0.01 | 0.00 | 0.01 |
| 560 | 110.9 | 24.178 | 0.86 | 0.85 | 0.88 | 0.57 | 0.69 | 0.02 | 0.01 | 0.00 | 0.01 |
| 600 | 130.0 | 24.484 | 0.83 | 0.87 | 0.86 | 0.60 | 0.70 | 0.04 | 0.02 | 0.01 | 0.02 |
| 640 | 137.8 | 24.463 | 0.88 | 0.75 | 0.89 | 0.58 | 0.67 | 0.06 | 0.09 | 0.04 | 0.08 |
| 680 | 151.3 | 24.390 | 0.86 | 0.83 | 0.88 | 0.61 | 0.71 | 0.08 | 0.09 | 0.03 | 0.07 |
| 720 | 155.3 | 24.673 | 0.91 | 0.84 | 0.89 | 0.63 | 0.72 | 0.06 | 0.07 | 0.01 | 0.05 |
| 760 | 168.2 | 24.701 | 0.89 | 0.72 | 0.87 | 0.62 | 0.69 | 0.08 | 0.51 | 0.01 | 0.35 |
| 800 | 179.0 | 24.621 | 0.87 | 0.72 | 0.86 | 0.62 | 0.69 | 0.06 | 2.30 | 0.02 | 1.54 |
| 840 | 193.5 | 24.706 | 0.89 | 0.67 | 0.86 | 0.61 | 0.67 | 0.03 | 1.82 | 0.01 | 1.22 |
| 880 | 207.9 | 24.806 | 0.88 | 0.75 | 0.85 | 0.61 | 0.69 | 0.12 | 1.23 | 0.05 | 0.84 |
| 920 | 215.5 | 24.559 | 0.88 | 0.66 | 0.78 | 0.43 | 0.55 | 0.18 | 0.28 | 0.10 | 0.23 |
| 960 | 216.3 | 24.787 | 0.90 | 0.73 | 0.83 | 0.52 | 0.63 | 0.04 | 0.10 | 0.02 | 0.07 |
| 1000 | 246.8 | 24.740 | 0.85 | 0.64 | 0.76 | 0.46 | 0.56 | 0.07 | 0.21 | 0.03 | 0.15 |
| 1040 | 248.1 | 24.929 | 0.84 | 0.63 | 0.78 | 0.48 | 0.57 | 0.06 | 0.30 | 0.02 | 0.21 |
| 1080 | 269.7 | 24.824 | 0.87 | 0.61 | 0.72 | 0.42 | 0.52 | 0.05 | 0.09 | 0.04 | 0.08 |
| 1120 | 270.2 | 24.981 | 0.86 | 0.62 | 0.70 | 0.41 | 0.52 | 0.15 | 0.06 | 0.07 | 0.07 |
| 1160 | 286.8 | 25.286 | 0.83 | 0.71 | 0.75 | 0.46 | 0.57 | 0.09 | 0.50 | 0.04 | 0.35 |
| 1200 | 305.1 | 25.575 | 0.82 | 0.70 | 0.65 | 0.41 | 0.52 | 0.14 | 3.49 | 0.15 | 2.36 |
| 1240 | 327.7 | 25.903 | 0.76 | 0.67 | 0.61 | 0.39 | 0.50 | 0.30 | 7.50 | 0.38 | 5.10 |
| 1280 | 347.7 | 26.588 | 0.64 | 0.62 | 0.42 | 0.25 | 0.37 | 0.75 | 11.59 | 0.88 | 7.97 |
| 1320 | 365.4 | 26.379 | 0.69 | 0.66 | 0.44 | 0.31 | 0.42 | 0.75 | 9.88 | 1.70 | 6.79 |
| 1360 | 401.4 | 26.865 | 0.64 | 0.54 | 0.27 | 0.20 | 0.30 | 3.01 | 5.35 | 3.73 | 4.24 |
| 1400 | 422.4 | 26.505 | 0.59 | 0.48 | 0.15 | 0.13 | 0.22 | 5.14 | 2.91 | 5.50 | 2.87 |
| 1440 | 413.8 | 26.141 | 0.49 | 0.36 | 0.06 | 0.09 | 0.16 | 2.57 | 3.20 | 5.45 | 3.53 |
| 1480 | 432.8 | 26.556 | 0.52 | 0.46 | 0.08 | 0.18 | 0.24 | 0.95 | 0.89 | 3.89 | 1.52 |
| 1520 | 454.7 | 26.327 | 0.23 | 0.46 | 0.10 | 0.20 | 0.24 | 4.65 | 1.09 | 5.49 | 1.74 |
| 1560 | 486.1 | 27.233 | 0.21 | 0.30 | 0.07 | 0.08 | 0.13 | 2.09 | 1.05 | 7.33 | 1.96 |
| 1600 | 498.6 | 27.788 | 0.18 | 0.20 | 0.04 | 0.04 | 0.08 | 3.55 | 1.65 | 6.77 | 2.91 |
| 1640 | 508.4 | 28.307 | 0.33 | 0.24 | 0.08 | -0.02 | 0.07 | 2.72 | 3.06 | 9.77 | 5.18 |
| 1680 | 537.6 | 28.692 | 0.34 | 0.31 | 0.02 | 0.05 | 0.11 | 5.71 | 4.02 | 12.32 | 7.09 |
| 1720 | 549.4 | 29.305 | 0.19 | 0.20 | 0.03 | 0.05 | 0.08 | 6.94 | 7.96 | 12.60 | 9.06 |
| 1760 | 559.9 | 29.128 | 0.17 | 0.19 | 0.06 | 0.06 | 0.09 | 4.57 | 3.22 | 11.08 | 5.23 |
| 1800 | 596.9 | 28.546 | 0.23 | 0.22 | 0.05 | 0.08 | 0.11 | 5.28 | 2.06 | 13.86 | 5.18 |
| 1840 | 594.0 | 29.283 | 0.16 | 0.22 | 0.01 | 0.07 | 0.10 | 8.81 | 3.67 | 13.24 | 7.45 |
| 1880 | 627.6 | 29.502 | 0.11 | 0.21 | 0.05 | 0.02 | 0.07 | 6.52 | 4.35 | 17.58 | 8.08 |

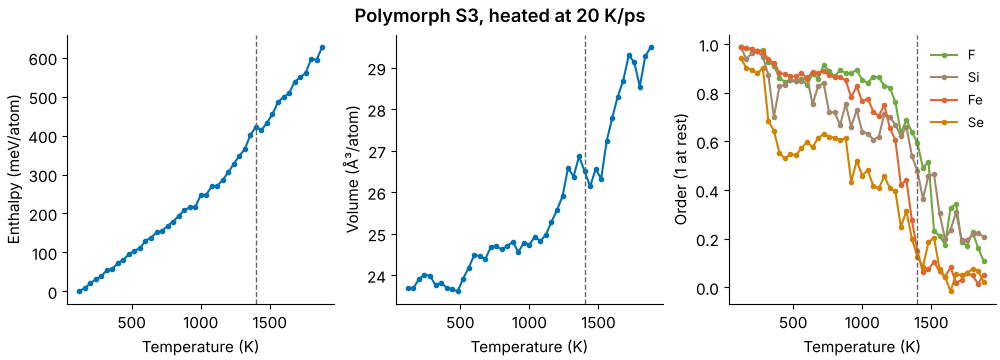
The enthalpy (from the first point), volume and each element's order as polymorph S3 is heated at 20 K/ps in the learned potential. The dashed line, at 1400 K, is where the order's mean over the atoms falls under 0.25 for good.

Heated at 20 K/ps, the crystal lost its order at about 1400 K, and all its atoms flowed from about 1600 K. A perfect crystal with no surface superheats at this rate, so it would melt below where it flowed.

Another run, with the order's mean over the atoms, and the least move among the elements:

| T (K) | Enthalpy (meV/atom) | V (Å³/atom) | Mean order | Move |
| --- | --- | --- | --- | --- |
| 120 | 0.0 | 23.551 | 0.97 | 0.00 |
| 160 | 9.4 | 23.646 | 0.96 | 0.00 |
| 200 | 20.0 | 23.796 | 0.94 | 0.00 |
| 240 | 30.8 | 23.838 | 0.93 | 0.00 |
| 280 | 43.8 | 24.040 | 0.92 | 0.00 |
| 320 | 51.6 | 23.944 | 0.90 | 0.00 |
| 360 | 64.3 | 23.825 | 0.93 | 0.00 |
| 400 | 75.2 | 23.767 | 0.92 | 0.01 |
| 440 | 83.0 | 23.993 | 0.91 | 0.00 |
| 480 | 94.8 | 24.093 | 0.90 | 0.00 |
| 520 | 109.7 | 24.145 | 0.87 | 0.00 |
| 560 | 112.9 | 24.422 | 0.83 | 0.01 |
| 600 | 122.8 | 24.331 | 0.70 | 0.02 |
| 640 | 136.8 | 24.527 | 0.68 | 0.02 |
| 680 | 148.1 | 24.365 | 0.69 | 0.02 |
| 720 | 165.5 | 24.604 | 0.75 | 0.02 |
| 760 | 171.4 | 24.550 | 0.72 | 0.03 |
| 800 | 179.7 | 24.411 | 0.65 | 0.03 |
| 840 | 192.6 | 24.471 | 0.64 | 0.02 |
| 880 | 209.0 | 24.691 | 0.71 | 0.03 |
| 920 | 224.4 | 24.702 | 0.71 | 0.02 |
| 960 | 230.7 | 24.543 | 0.64 | 0.03 |
| 1000 | 234.5 | 24.538 | 0.65 | 0.03 |
| 1040 | 241.2 | 24.910 | 0.66 | 0.02 |
| 1080 | 259.8 | 24.797 | 0.61 | 0.04 |
| 1120 | 272.6 | 25.006 | 0.62 | 0.05 |
| 1160 | 289.8 | 25.054 | 0.59 | 0.05 |
| 1200 | 309.1 | 24.939 | 0.64 | 0.09 |
| 1240 | 308.1 | 25.313 | 0.60 | 0.06 |
| 1280 | 314.8 | 24.741 | 0.69 | 0.08 |
| 1320 | 343.9 | 25.659 | 0.61 | 0.30 |
| 1360 | 366.9 | 25.962 | 0.49 | 0.30 |
| 1400 | 376.7 | 26.038 | 0.49 | 0.74 |
| 1440 | 408.6 | 25.936 | 0.44 | 0.94 |
| 1480 | 439.2 | 26.419 | 0.32 | 1.02 |
| 1520 | 453.2 | 26.735 | 0.28 | 0.93 |
| 1560 | 458.3 | 27.266 | 0.26 | 6.47 |
| 1600 | 487.7 | 27.590 | 0.12 | 8.46 |
| 1640 | 512.2 | 28.407 | 0.09 | 9.64 |
| 1680 | 524.1 | 29.430 | 0.06 | 3.69 |
| 1720 | 544.2 | 29.639 | 0.03 | 4.35 |
| 1760 | 553.2 | 29.843 | 0.02 | 7.45 |
| 1800 | 574.5 | 31.109 | 0.02 | 4.37 |
| 1840 | 588.5 | 30.847 | 0.02 | 4.89 |

Another run, with the order's mean over the atoms, and the least move among the elements:

| T (K) | Enthalpy (meV/atom) | V (Å³/atom) | Mean order | Move |
| --- | --- | --- | --- | --- |
| 120 | 0.0 | 23.663 | 0.97 | 0.00 |
| 160 | 10.0 | 23.628 | 0.96 | 0.00 |
| 200 | 17.5 | 23.651 | 0.94 | 0.00 |
| 240 | 30.8 | 23.973 | 0.94 | 0.00 |
| 280 | 42.2 | 23.986 | 0.94 | 0.00 |
| 320 | 51.2 | 23.718 | 0.94 | 0.00 |
| 360 | 60.9 | 23.969 | 0.90 | 0.01 |
| 400 | 73.2 | 24.058 | 0.84 | 0.01 |
| 440 | 87.0 | 23.831 | 0.72 | 0.02 |
| 480 | 93.9 | 23.827 | 0.72 | 0.02 |
| 520 | 102.5 | 23.874 | 0.70 | 0.01 |
| 560 | 110.6 | 23.913 | 0.70 | 0.00 |
| 600 | 123.5 | 24.306 | 0.68 | 0.01 |
| 640 | 140.3 | 24.459 | 0.70 | 0.01 |
| 680 | 143.6 | 24.436 | 0.67 | 0.01 |
| 720 | 157.7 | 24.216 | 0.67 | 0.01 |
| 760 | 170.2 | 24.286 | 0.66 | 0.02 |
| 800 | 182.1 | 24.176 | 0.64 | 0.02 |
| 840 | 188.3 | 24.338 | 0.64 | 0.01 |
| 880 | 197.9 | 24.096 | 0.65 | 0.01 |
| 920 | 223.5 | 24.366 | 0.66 | 0.03 |
| 960 | 231.1 | 24.505 | 0.63 | 0.03 |
| 1000 | 243.5 | 24.559 | 0.60 | 0.03 |
| 1040 | 253.2 | 24.721 | 0.61 | 0.05 |
| 1080 | 258.5 | 24.904 | 0.68 | 0.05 |
| 1120 | 279.0 | 25.420 | 0.67 | 0.08 |
| 1160 | 285.6 | 25.387 | 0.59 | 0.20 |
| 1200 | 302.0 | 25.089 | 0.66 | 0.09 |
| 1240 | 306.8 | 24.937 | 0.61 | 0.09 |
| 1280 | 333.1 | 25.288 | 0.62 | 0.21 |
| 1320 | 340.8 | 25.463 | 0.58 | 0.32 |
| 1360 | 341.3 | 25.438 | 0.55 | 0.14 |
| 1400 | 358.2 | 25.089 | 0.55 | 0.33 |
| 1440 | 384.1 | 25.349 | 0.53 | 0.25 |
| 1480 | 398.8 | 25.536 | 0.43 | 0.62 |
| 1520 | 446.3 | 26.113 | 0.33 | 0.42 |
| 1560 | 458.1 | 26.685 | 0.29 | 1.28 |
| 1600 | 503.7 | 27.607 | 0.21 | 2.20 |
| 1640 | 519.7 | 28.779 | 0.15 | 1.67 |
| 1680 | 526.5 | 28.344 | 0.20 | 4.40 |
| 1720 | 545.7 | 29.209 | 0.16 | 2.90 |
| 1760 | 549.5 | 29.085 | 0.09 | 3.28 |
| 1800 | 564.2 | 29.198 | 0.08 | 4.05 |
| 1840 | 599.5 | 29.440 | 0.05 | 2.89 |
| 1880 | 645.8 | 29.893 | 0.06 | 3.45 |
| 1920 | 643.4 | 30.420 | 0.05 | 4.81 |
| 1960 | 654.3 | 30.795 | 0.04 | 3.93 |
| 2000 | 666.8 | 31.603 | 0.03 | 5.81 |

Read in the same way, the runs give:

| Run | Order lost (K) | Flows (K) |
| --- | --- | --- |
| 1 | 1400 | 1600 |
| 2 | 1600 | 1560 |
| 3 | 1600 | 1600 |

Over 3 independent heating runs the order was lost at 1533 ± 67 K. That error is the runs' scatter, and leaves out the potential's own. It is the standard error of the mean, or half the step between rows if that is larger.

### The crystal beside its own melt

A second copy of the box was melted, and cooled to 1200 K. That melt and the crystal were each followed there for 8 ps at zero pressure. The enthalpy is from the crystal at rest. Errors are from five blocks, and are doubled, since blocks so short are correlated.

|  | Enthalpy (meV/atom) | V (Å³/atom) |
| --- | --- | --- |
| Crystal | 332.2 ± 5.1 | 25.635 ± 0.130 |
| Melt | 418.2 ± 4.9 | 28.636 ± 0.147 |

So the heat of melting at that temperature is 418.2 − 332.2 = 86 ± 7 meV per atom, and the volume changes by 28.636/25.635 − 1 = 12%. A melt that is thick at that temperature may not have had time to settle, which those errors leave out.

A surface takes away the barrier to melting, so such a melt was stacked on a slab of the crystal 28.1 Å thick, cut across the a axis where that leaves the least dipole. That gave 720 atoms, 45.1 Å long, with two interfaces of 437 Å². Copies settled for 4 ps at each temperature and then ran for 40 ps at zero pressure. Melting takes up heat and freezing gives it out, so the enthalpy shows which side grows. The table has it in meV per atom, from the mean of each run's first three values.

| Time (ps) | 960 K | 1080 K | 1200 K | 1320 K | 1440 K | 1570 K |
| --- | --- | --- | --- | --- | --- | --- |
| 1 | 5.4 | -2.9 | -3.8 | 0.7 | -5.6 | -5.4 |
| 3 | -6.3 | 3.1 | 2.2 | -2.5 | 5.9 | 4.7 |
| 5 | 0.9 | -0.2 | 1.6 | 1.8 | -0.3 | 0.7 |
| 7 | -4.3 | 0.3 | 0.9 | 7.7 | 7.7 | 9.4 |
| 9 | -2.4 | 3.3 | -0.6 | -4.5 | 4.6 | 18.0 |
| 11 | 1.2 | -1.9 | -3.7 | 0.0 | 2.3 | 3.9 |
| 13 | 3.2 | 6.2 | 5.7 | 10.9 | -1.3 | -16.0 |
| 15 | -8.0 | 4.1 | 6.4 | 11.7 | 3.1 | -5.2 |
| 17 | -7.3 | 4.9 | 14.9 | 5.3 | 8.2 | 3.8 |
| 19 | -1.4 | 3.2 | 12.1 | 9.1 | 2.5 | 7.7 |
| 21 | -5.9 | 6.3 | 9.0 | 13.5 | -7.5 | 8.6 |
| 23 | -3.5 | 5.2 | 6.7 | 7.5 | 1.6 | 2.8 |
| 25 | -2.0 | -1.3 | 7.8 | 6.4 | -1.9 | -5.1 |
| 27 | -5.2 | 3.5 | 17.1 | -2.1 | -6.7 | 13.6 |
| 29 | -0.1 | -2.0 | 19.4 | 17.1 | -3.5 | 6.8 |
| 31 | -1.7 | -0.2 | 11.9 | 23.8 | 2.0 | 14.8 |
| 33 | 5.7 | 5.0 | 9.9 | 22.5 | 3.8 | 12.5 |
| 35 | 0.7 | 4.3 | 18.7 | 12.9 | 0.0 | 0.5 |
| 37 | -1.3 | 2.1 | 18.4 | 13.9 | 8.7 | -2.5 |
| 39 | -4.0 | 6.5 | 10.6 | 11.9 | 17.0 | 19.7 |

The mean of the last three values, over the heat of melting of 86 meV per atom, is the run's rise, which is about the share of the box that melted between those times. It misses what melted sooner, so it can be small in a hot run whose slab has gone. Its error is from the scatter between successive values, taken 1.6 times since they are correlated. The table also gives the share of each element's atoms in the slab that ended within 1.5 Å of where they began, and the share of the melt's atoms within 0.7 Å of the crystal's lattice, carried on beyond its faces, at the start and at the end. A run melts if its rise is over 6% and over twice its error. If instead no element kept 30% of its places, its slab counts as gone, by melting while it settled, provided that a colder run melted. Otherwise it has only left its places, as sliding would do too. It grows if half the melt ends on the lattice, or if the enthalpy fell by 6% and the share on the lattice rose by 10 points, since a cold melt also gives out heat by relaxing.

| T (K) | Rise (%) | F kept (%) | Si kept (%) | Fe kept (%) | Se kept (%) | Melt on the lattice (%) | Verdict |
| --- | --- | --- | --- | --- | --- | --- | --- |
| 960 | -2 ± 6 | 58 | 69 | 68 | 71 | 1 to 1 | steady |
| 1080 | 5 ± 4 | 33 | 84 | 21 | 69 | 4 to 0 | steady |
| 1200 | 19 ± 6 | 21 | 70 | 8 | 52 | 2 to 4 | melts |
| 1320 | 15 ± 8 | 4 | 45 | 4 | 25 | 3 to 2 | steady |
| 1440 | 10 ± 7 | 8 | 28 | 1 | 14 | 1 to 2 | slab gone |
| 1570 | 7 ± 12 | 12 | 10 | 0 | 6 | 1 to 2 | slab gone |

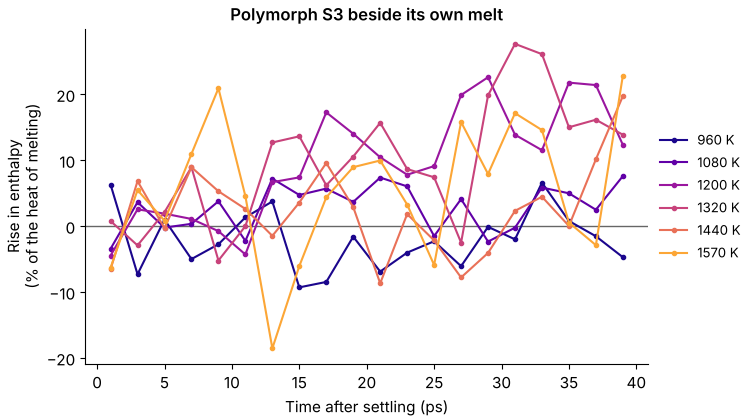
The enthalpy of a box of polymorph S3 and its melt against time, at 6 temperatures, from each run's start and as a share of the heat of melting. A rising line is melting, and a falling one is growth or a relaxing melt. A level line is a slab that neither melts nor grows, or one that has already gone. At 1440 and 1570 K the slab had gone, but any rise from the run's start to its end is too small or too uncertain to show by itself that it melted.

Beside its own melt it melted from 1440 K, and at 1320 K did not clearly melt in 40 ps. It was never seen to grow, so the melting point may be well below 1440 K, and below runs in which the slab stood. A complex crystal grows far more slowly than it melts, and a slab this thin can melt a little below the bulk. This is melting to a liquid of the same composition, and a real sample may first split into other compounds, which takes longer than any of these runs.

### Runs at fixed temperatures

Independent runs began from the crystal at rest. Each settled for 10 ps and was measured for 20 ps at zero pressure, and then ran for 20 ps in its mean cell with a weak thermostat, so that the vibrations are undisturbed. The temperatures were chosen from the runs above. The enthalpy is measured from the crystal at rest, and errors are from five blocks.

| T set (K) | T found (K) | Enthalpy (meV/atom) | V (Å³/atom) | a (Å) | b (Å) | c (Å) | α (°) | β (°) | γ (°) |
| --- | --- | --- | --- | --- | --- | --- | --- | --- | --- |
| 300 | 298 | 77.5 ± 0.5 | 23.743 ± 0.096 | 3.510 ± 0.001 | 6.096 ± 0.011 | 22.322 ± 0.146 | 86.75 ± 0.51 | 84.98 ± 0.24 | 90.10 ± 0.15 |
| 500 | 501 | 131.8 ± 1.6 | 24.054 ± 0.092 | 3.520 ± 0.002 | 6.124 ± 0.019 | 22.396 ± 0.132 | 87.88 ± 0.23 | 85.95 ± 0.29 | 90.28 ± 0.22 |
| 700 | 701 | 186.1 ± 3.4 | 24.305 ± 0.145 | 3.524 ± 0.006 | 6.153 ± 0.035 | 22.681 ± 0.119 | 87.47 ± 0.21 | 81.83 ± 0.52 | 90.13 ± 0.24 |
| 900 | 912 | 247.6 ± 2.3 | 24.664 ± 0.077 | 3.539 ± 0.004 | 6.170 ± 0.010 | 22.721 ± 0.088 | 87.55 ± 0.23 | 84.60 ± 0.43 | 89.37 ± 0.45 |
| 1100 | 1073 | 303.3 ± 3.1 | 25.463 ± 0.095 | 3.536 ± 0.005 | 6.277 ± 0.015 | 23.181 ± 0.098 | 86.03 ± 0.34 | 83.14 ± 0.46 | 90.45 ± 0.21 |

A run that is still changing shows a drift. These are successive tenths of each measured stretch, as the enthalpy in meV per atom and V in Å³ per atom.

| Tenth | 300 K | 500 K | 700 K | 900 K | 1100 K |
| --- | --- | --- | --- | --- | --- |
| 1 | 79.6, 24.047 | 132.4, 24.308 | 185.8, 23.974 | 249.4, 24.987 | 297.6, 25.374 |
| 2 | 77.5, 23.927 | 134.3, 24.168 | 194.9, 24.305 | 247.1, 24.710 | 285.4, 25.326 |
| 3 | 76.2, 23.954 | 139.9, 24.186 | 202.8, 24.838 | 252.2, 24.711 | 293.0, 25.251 |
| 4 | 78.6, 23.846 | 132.6, 24.201 | 189.6, 24.685 | 237.3, 24.532 | 317.9, 25.377 |
| 5 | 78.1, 23.703 | 133.1, 24.250 | 179.8, 24.267 | 246.5, 24.714 | 300.5, 25.333 |
| 6 | 77.9, 23.777 | 133.2, 24.020 | 172.8, 24.023 | 265.1, 24.331 | 305.2, 25.211 |
| 7 | 75.6, 23.743 | 128.5, 23.744 | 186.6, 24.023 | 248.2, 24.538 | 314.1, 25.342 |
| 8 | 75.7, 23.559 | 125.9, 23.718 | 180.0, 23.902 | 236.9, 24.438 | 301.2, 25.933 |
| 9 | 77.7, 23.435 | 128.2, 23.946 | 181.6, 24.460 | 243.4, 24.727 | 303.1, 25.890 |
| 10 | 78.0, 23.442 | 129.5, 23.998 | 187.4, 24.572 | 249.7, 24.955 | 315.3, 25.592 |

Straight lines were put through the runs at 300, 500, 700 and 900 K. They take the two coldest runs, and further ones for as long as the framework stands, no element diffuses and the relaxed frame stays within 3 meV per atom of the coldest's (below). A line's slope is Σ (T − T̄) y / Σ (T − T̄)², where T is the temperature found and Σ (T − T̄)² = 208514 K². With y = ln V, the volume's expansion is 12.727/208514 = 61 ± 8 × 10⁻⁶/K. The same for a, b and c gives 13 ± 2, 20 ± 5 and 32 ± 12 × 10⁻⁶/K. With y the enthalpy in meV, the heat capacity is 57667/208514 = 0.2766 meV/K per atom, or 3.21 ± 0.05 k. The errors are from the blocks' errors, or from the points' scatter about the line where that is larger. These are means over that range with classical nuclei, and a classical harmonic crystal has exactly 3 k.

### Whether it survives

The last frame of each run was relaxed at 0 K, cell and all. A crystal that only vibrated returns to its starting energy, one that gathered defects ends above it, and an end below it is a lower structure or distortion that this box can hold. The framework counts as standing if the order's mean over the atoms is over 0.2 and some element's is over 0.3.

| T (K) | F order | Si order | Fe order | Se order | Mean order | Relaxed energy (meV/atom) | Relaxed V (Å³/atom) | Atoms off their sites |
| --- | --- | --- | --- | --- | --- | --- | --- | --- |
| 300 | 0.95 | 0.67 | 0.94 | 0.72 | 0.75 | -0.8 | 23.224 | 24 Si, 48 Se |
| 500 | 0.94 | 0.70 | 0.93 | 0.69 | 0.74 | -0.8 | 23.224 | 24 Si, 48 Se |
| 700 | 0.85 | 0.72 | 0.88 | 0.58 | 0.67 | -1.4 | 23.372 | 12 F, 24 Si, 36 Se |
| 900 | 0.89 | 0.80 | 0.85 | 0.63 | 0.71 | -0.8 | 23.238 | 24 Si, 48 Se |
| 1100 | 0.83 | 0.65 | 0.60 | 0.43 | 0.52 | 19.0 | 23.848 | 2 F, 30 Si, 7 Fe, 70 Se |

The framework stood for 50 ps at 300, 500, 700, 900 and 1100 K. That from 700 K ended 1.4 meV per atom below the starting structure, with 72 atoms more than 0.7 Å from any starting site of their element, and 300, 500 and 900 K gave a lower state too. That from 1100 K ended 19.0 meV per atom above the starting structure, with 109 atoms more than 0.7 Å from any starting site of their element. Most F atoms were at some time over 1 Å from their first site at 700 K, though no D was resolved. Wide swings, groups that turn or tilt, and a few hops can each do that. Si changed place at 900 and 1100 K without travelling far, whether by hops, by groups that turn or by a part that slid. Most Si atoms were at some time over 1 Å from their first site at 700 K, though no D was resolved. Wide swings, groups that turn or tilt, and a few hops can each do that. Se changed place at 700, 900 and 1100 K without travelling far, whether by hops, by groups that turn or by a part that slid.

### Thermal motion

The atoms' paths were followed over the last 40 ps of each run.

The mean squared displacement of F, in Å²:

| Time (ps) | 300 K | 500 K | 700 K | 900 K | 1100 K |
| --- | --- | --- | --- | --- | --- |
| 0.05 | 0.060 | 0.106 | 0.144 | 0.190 | 0.226 |
| 0.10 | 0.127 | 0.223 | 0.309 | 0.410 | 0.481 |
| 0.15 | 0.152 | 0.263 | 0.373 | 0.494 | 0.563 |
| 0.25 | 0.239 | 0.434 | 0.623 | 0.811 | 0.933 |
| 0.45 | 0.303 | 0.553 | 0.786 | 1.080 | 1.296 |
| 0.75 | 0.227 | 0.408 | 0.636 | 0.936 | 1.291 |
| 1.35 | 0.225 | 0.409 | 0.637 | 0.941 | 1.291 |
| 2.30 | 0.247 | 0.470 | 0.719 | 0.948 | 1.205 |
| 4.00 | 0.257 | 0.457 | 0.666 | 0.899 | 1.249 |
| 6.00 | 0.225 | 0.439 | 0.667 | 0.928 | 1.280 |
| 8.00 | 0.236 | 0.409 | 0.672 | 0.852 | 1.269 |
| 10.00 | 0.261 | 0.452 | 0.634 | 0.989 | 1.300 |
| 12.00 | 0.227 | 0.446 | 0.687 | 0.836 | 1.357 |
| 14.00 | 0.246 | 0.433 | 0.731 | 0.955 | 1.355 |
| 16.00 | 0.238 | 0.468 | 0.765 | 1.099 | 1.112 |

The mean squared displacement of Si, in Å²:

| Time (ps) | 300 K | 500 K | 700 K | 900 K | 1100 K |
| --- | --- | --- | --- | --- | --- |
| 0.05 | 0.024 | 0.040 | 0.056 | 0.073 | 0.092 |
| 0.10 | 0.042 | 0.067 | 0.093 | 0.120 | 0.147 |
| 0.15 | 0.061 | 0.101 | 0.140 | 0.184 | 0.229 |
| 0.25 | 0.089 | 0.147 | 0.197 | 0.262 | 0.329 |
| 0.45 | 0.129 | 0.191 | 0.250 | 0.359 | 0.480 |
| 0.75 | 0.167 | 0.224 | 0.288 | 0.439 | 0.607 |
| 1.35 | 0.205 | 0.276 | 0.352 | 0.650 | 0.870 |
| 2.30 | 0.203 | 0.344 | 0.410 | 1.119 | 1.369 |
| 4.00 | 0.173 | 0.327 | 0.464 | 1.999 | 2.239 |
| 6.00 | 0.205 | 0.506 | 0.473 | 3.108 | 3.080 |
| 8.00 | 0.188 | 0.542 | 0.484 | 3.762 | 3.979 |
| 10.00 | 0.180 | 0.743 | 0.521 | 4.141 | 4.473 |
| 12.00 | 0.199 | 0.702 | 0.584 | 4.772 | 4.536 |
| 14.00 | 0.168 | 0.882 | 0.637 | 5.845 | 4.621 |
| 16.00 | 0.236 | 0.852 | 0.624 | 6.617 | 5.104 |

The mean squared displacement of Fe, in Å²:

| Time (ps) | 300 K | 500 K | 700 K | 900 K | 1100 K |
| --- | --- | --- | --- | --- | --- |
| 0.05 | 0.025 | 0.045 | 0.061 | 0.083 | 0.099 |
| 0.10 | 0.056 | 0.100 | 0.141 | 0.201 | 0.247 |
| 0.15 | 0.074 | 0.133 | 0.188 | 0.281 | 0.357 |
| 0.25 | 0.117 | 0.207 | 0.294 | 0.436 | 0.559 |
| 0.45 | 0.111 | 0.189 | 0.272 | 0.448 | 0.637 |
| 0.75 | 0.105 | 0.169 | 0.245 | 0.440 | 0.707 |
| 1.35 | 0.074 | 0.145 | 0.231 | 0.415 | 0.799 |
| 2.30 | 0.100 | 0.174 | 0.257 | 0.437 | 0.843 |
| 4.00 | 0.093 | 0.180 | 0.268 | 0.428 | 1.045 |
| 6.00 | 0.100 | 0.165 | 0.255 | 0.439 | 1.258 |
| 8.00 | 0.098 | 0.169 | 0.245 | 0.433 | 1.550 |
| 10.00 | 0.104 | 0.168 | 0.242 | 0.431 | 1.692 |
| 12.00 | 0.101 | 0.185 | 0.270 | 0.442 | 1.822 |
| 14.00 | 0.093 | 0.166 | 0.258 | 0.414 | 2.032 |
| 16.00 | 0.112 | 0.178 | 0.275 | 0.430 | 2.128 |

The mean squared displacement of Se, in Å²:

| Time (ps) | 300 K | 500 K | 700 K | 900 K | 1100 K |
| --- | --- | --- | --- | --- | --- |
| 0.05 | 0.020 | 0.033 | 0.046 | 0.061 | 0.074 |
| 0.10 | 0.055 | 0.091 | 0.128 | 0.172 | 0.208 |
| 0.15 | 0.082 | 0.137 | 0.192 | 0.262 | 0.321 |
| 0.25 | 0.114 | 0.192 | 0.267 | 0.371 | 0.472 |
| 0.45 | 0.142 | 0.226 | 0.309 | 0.447 | 0.616 |
| 0.75 | 0.158 | 0.223 | 0.298 | 0.470 | 0.686 |
| 1.35 | 0.180 | 0.260 | 0.351 | 0.619 | 0.880 |
| 2.30 | 0.184 | 0.312 | 0.395 | 0.939 | 1.219 |
| 4.00 | 0.158 | 0.300 | 0.439 | 1.526 | 1.822 |
| 6.00 | 0.187 | 0.417 | 0.432 | 2.273 | 2.393 |
| 8.00 | 0.170 | 0.439 | 0.437 | 2.694 | 2.994 |
| 10.00 | 0.172 | 0.572 | 0.469 | 2.945 | 3.304 |
| 12.00 | 0.180 | 0.554 | 0.510 | 3.372 | 3.374 |
| 14.00 | 0.155 | 0.665 | 0.540 | 4.043 | 3.498 |
| 16.00 | 0.205 | 0.648 | 0.555 | 4.607 | 3.766 |

U is the variance of an atom's position along one direction, for the atoms that kept to one site, with their mean position over each picosecond within 1 Å of it, and B = 8π²U is the thermal factor that diffraction would measure. Their errors are from the scatter among copies of one site, and from how far the run was off its temperature, and are doubled, since the copies don't move independently. The counts and the furthest move compare an atom's mean position in the last picosecond with that in the first, so they leave out vibration and fast turning. D is a sixth of the slope of the mean squared displacement, between a tenth and four tenths of the run. It is resolved if it's over three times its error, from resampling the atoms, and ten atoms went beyond 2 Å, or if it's over twice its error and five went beyond 6 Å. The element then diffuses if two went beyond 6 Å, and otherwise D is an upper limit. Short of that, it changes place if any atom went beyond 2 Å, and strays if over a quarter of its atoms didn't keep to one site. Otherwise it vibrates, off its site if half its atoms ended over 0.5 Å from any.

| T (K) | Element | Atoms | Kept one site | Median from a site (Å) | U (Å²) | B (Å²) | Over 2 Å | Over 6 Å | Furthest (Å) | D (cm²/s) | Verdict |
| --- | --- | --- | --- | --- | --- | --- | --- | --- | --- | --- | --- |
| 300 | F | 12 | 12 | 0.24 | 0.0398 ± 0.0021 | 3.15 ± 0.16 | 0 | 0 | 0.3 | not resolved | vibrates |
| 300 | Si | 48 | 24 | 0.98 | 0.0150 ± 0.0005 | 1.18 ± 0.04 | 0 | 0 | 1.2 | not resolved | strays |
| 300 | Fe | 36 | 36 | 0.22 | 0.0164 ± 0.0003 | 1.29 ± 0.03 | 0 | 0 | 0.2 | not resolved | vibrates |
| 300 | Se | 144 | 96 | 0.22 | 0.0167 ± 0.0003 | 1.32 ± 0.03 | 0 | 0 | 1.2 | not resolved | strays |
| 500 | F | 12 | 12 | 0.26 | 0.0722 ± 0.0035 | 5.70 ± 0.28 | 0 | 0 | 0.5 | not resolved | vibrates |
| 500 | Si | 48 | 24 | 0.87 | 0.0252 ± 0.0005 | 1.99 ± 0.04 | 3 | 0 | 2.0 | not resolved | changes place |
| 500 | Fe | 36 | 36 | 0.20 | 0.0284 ± 0.0004 | 2.24 ± 0.03 | 0 | 0 | 0.3 | not resolved | vibrates |
| 500 | Se | 144 | 96 | 0.22 | 0.0290 ± 0.0005 | 2.29 ± 0.04 | 8 | 0 | 2.1 | not resolved | changes place |
| 700 | F | 12 | 1 | 0.67 | none | none | 0 | 0 | 0.5 | not resolved | strays |
| 700 | Si | 48 | 23 | 0.52 | 0.0359 ± 0.0008 | 2.84 ± 0.06 | 8 | 0 | 2.6 | not resolved | changes place |
| 700 | Fe | 36 | 36 | 0.25 | 0.0416 ± 0.0009 | 3.28 ± 0.07 | 0 | 0 | 0.4 | not resolved | vibrates |
| 700 | Se | 144 | 95 | 0.39 | 0.0420 ± 0.0007 | 3.32 ± 0.06 | 16 | 0 | 2.7 | at most 1.90e-7 ± 2.69e-8 | changes place |
| 900 | F | 12 | 12 | 0.32 | 0.1474 ± 0.0065 | 11.64 ± 0.51 | 0 | 0 | 0.5 | not resolved | vibrates |
| 900 | Si | 48 | 24 | 0.71 | 0.0546 ± 0.0020 | 4.31 ± 0.16 | 24 | 0 | 5.7 | at most 6.05e-6 ± 8.45e-7 | changes place |
| 900 | Fe | 36 | 36 | 0.23 | 0.0697 ± 0.0025 | 5.50 ± 0.19 | 0 | 0 | 0.5 | not resolved | vibrates |
| 900 | Se | 144 | 95 | 0.28 | 0.0663 ± 0.0021 | 5.23 ± 0.17 | 48 | 0 | 5.8 | at most 4.01e-6 ± 4.37e-7 | changes place |
| 1100 | F | 12 | 7 | 0.43 | 0.1924 ± 0.0107 | 15.19 ± 0.84 | 0 | 0 | 0.7 | not resolved | strays |
| 1100 | Si | 48 | 21 | 0.82 | 0.0865 ± 0.0054 | 6.83 ± 0.43 | 24 | 0 | 5.1 | at most 3.64e-6 ± 9.87e-7 | changes place |
| 1100 | Fe | 36 | 24 | 0.43 | 0.1005 ± 0.0075 | 7.94 ± 0.59 | 6 | 1 | 6.8 | not resolved | changes place |
| 1100 | Se | 144 | 73 | 0.76 | 0.0984 ± 0.0059 | 7.77 ± 0.46 | 50 | 0 | 5.2 | at most 2.51e-6 ± 4.72e-7 | changes place |

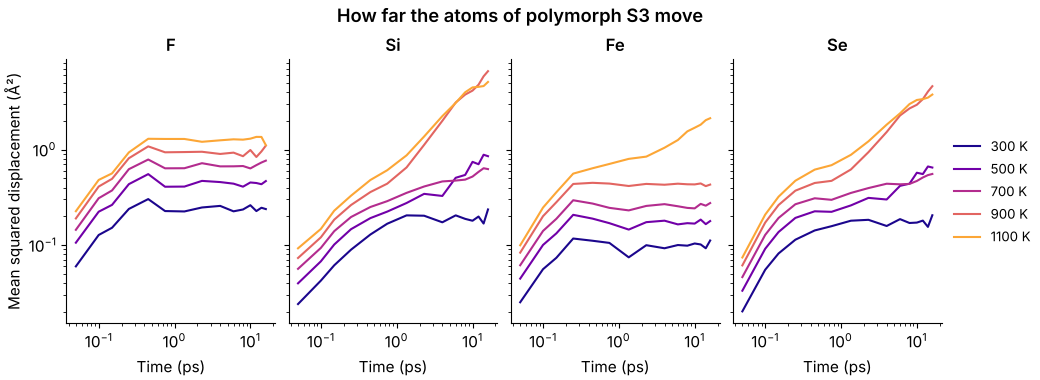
Each element's mean squared displacement against time in polymorph S3, with no defects put in. A level line is bounded motion, such as vibration or a group's turning, and one that keeps rising is hopping, diffusion or the sliding of layers or chains.

### Radial distributions

g(r) is the density of one element's atoms at a distance r from another's, over their mean density. It was gathered in the mean cell in steps of 0.05 Å, and is printed in steps of 0.1 Å from the first that isn't empty.

At 300 K:

| r (Å) | F–F | F–Si | F–Fe | F–Se | Si–Si | Si–Fe | Si–Se | Fe–Fe | Fe–Se | Se–Se |
| --- | --- | --- | --- | --- | --- | --- | --- | --- | --- | --- |
| 1.55 | 0 | 26.27 | 0 | 0 | 0 | 0 | 0 | 0 | 0 | 0 |
| 1.65 | 0 | 11.28 | 0 | 0 | 0 | 0 | 0 | 0 | 0 | 0 |
| 1.75 | 0 | 0.05 | 0 | 0 | 0 | 0 | 0 | 0 | 0 | 0 |
| 1.85 | 0 | 0 | 0 | 0 | 0 | 0 | 0 | 0 | 0 | 0 |
| 1.95 | 0 | 0 | 0 | 0 | 0 | 0 | 0 | 0 | 0 | 0 |
| 2.05 | 0 | 0 | 0 | 0 | 0 | 0 | 0 | 0 | 0 | 0 |
| 2.15 | 0 | 0 | 0 | 0 | 0 | 0 | 1.31 | 0 | 0 | 0 |
| 2.25 | 0 | 0 | 0 | 0 | 0 | 0 | 13.45 | 0 | 0.51 | 0 |
| 2.35 | 0 | 0 | 0 | 0 | 0 | 0 | 7.51 | 0 | 4.81 | 0 |
| 2.45 | 0 | 0 | 0 | 0 | 0 | 0 | 0.41 | 0 | 9.38 | 0 |
| 2.55 | 0 | 0 | 0 | 0 | 0 | 0 | 0 | 0 | 7.17 | 0 |
| 2.65 | 0 | 0 | 0 | 0 | 0.02 | 0 | 0 | 0.26 | 2.76 | 0 |
| 2.75 | 0.33 | 0 | 0 | 0 | 0.29 | 0 | 0 | 1.62 | 0.70 | 0 |
| 2.85 | 0.16 | 0 | 0 | 0 | 1.83 | 0 | 0 | 3.97 | 0.18 | 0.01 |
| 2.95 | 2.45 | 0 | 0 | 0.25 | 2.57 | 0 | 0 | 5.94 | 0.14 | 0.04 |
| 3.05 | 2.03 | 0 | 0 | 1.92 | 0.81 | 0.01 | 0 | 4.71 | 0.19 | 0.09 |
| 3.15 | 4.30 | 0 | 0 | 3.74 | 0.02 | 0.06 | 0 | 2.11 | 0.24 | 0.15 |
| 3.25 | 5.36 | 0.01 | 0 | 3.24 | 0.09 | 0.22 | 0 | 1.52 | 0.28 | 0.37 |
| 3.35 | 8.54 | 0.10 | 0 | 1.35 | 1.38 | 1.20 | 0 | 3.20 | 0.37 | 1.10 |
| 3.45 | 9.71 | 0.35 | 0 | 0.94 | 5.52 | 2.48 | 0 | 5.17 | 0.44 | 2.52 |
| 3.55 | 8.62 | 0.67 | 0 | 1.00 | 6.04 | 3.11 | 0.03 | 6.44 | 0.46 | 3.48 |
| 3.65 | 8.70 | 1.71 | 0 | 1.02 | 2.12 | 2.07 | 0.16 | 4.57 | 0.31 | 3.80 |
| 3.75 | 4.76 | 2.47 | 0 | 1.15 | 0.16 | 0.87 | 0.47 | 2.95 | 0.27 | 4.33 |
| 3.85 | 3.65 | 3.35 | 0 | 1.10 | 0.02 | 0.69 | 0.82 | 3.21 | 0.34 | 3.94 |
| 3.95 | 1.70 | 3.22 | 0 | 0.91 | 0 | 1.12 | 1.11 | 2.67 | 0.58 | 2.58 |
| 4.05 | 0.92 | 2.76 | 0 | 0.76 | 0 | 1.22 | 1.71 | 1.58 | 0.84 | 1.37 |
| 4.15 | 0.59 | 2.08 | 0 | 0.76 | 0 | 0.67 | 2.22 | 0.60 | 1.08 | 0.71 |
| 4.25 | 0.07 | 2.29 | 0 | 0.75 | 0.02 | 0.21 | 1.94 | 0.14 | 1.12 | 0.38 |
| 4.35 | 0.07 | 1.74 | 0.02 | 0.87 | 0.23 | 0.04 | 1.08 | 0.01 | 0.89 | 0.25 |
| 4.45 | 0.06 | 1.08 | 0.22 | 0.92 | 1.05 | 0 | 0.57 | 0 | 0.57 | 0.17 |
| 4.55 | 0 | 0.82 | 0.64 | 1.09 | 1.57 | 0 | 0.53 | 0 | 0.62 | 0.17 |
| 4.65 | 0 | 0.42 | 1.56 | 1.38 | 1.19 | 0 | 0.93 | 0 | 0.96 | 0.26 |
| 4.75 | 0 | 0.26 | 3.22 | 1.33 | 0.39 | 0 | 1.12 | 0 | 1.43 | 0.42 |
| 4.85 | 0 | 0.34 | 2.80 | 1.19 | 0.09 | 0 | 0.85 | 0 | 1.60 | 0.51 |
| 4.95 | 0 | 0.70 | 1.75 | 1.00 | 0.06 | 0 | 0.72 | 0 | 1.61 | 0.63 |
| 5.05 | 0 | 1.01 | 0.60 | 0.80 | 0.13 | 0 | 0.75 | 0 | 1.34 | 0.64 |
| 5.15 | 0 | 1.17 | 0.10 | 0.70 | 0.33 | 0.03 | 0.96 | 0 | 1.06 | 0.63 |
| 5.25 | 0 | 1.34 | 0.03 | 0.55 | 0.39 | 0.14 | 1.07 | 0 | 1.08 | 0.58 |
| 5.35 | 0.13 | 1.53 | 0 | 0.53 | 0.52 | 0.31 | 1.38 | 0.02 | 1.44 | 0.49 |
| 5.45 | 0.17 | 1.23 | 0 | 0.55 | 0.82 | 0.56 | 1.94 | 0.10 | 1.83 | 0.39 |
| 5.55 | 0.70 | 1.13 | 0 | 0.44 | 1.22 | 0.56 | 1.75 | 0.51 | 1.95 | 0.29 |
| 5.65 | 0.91 | 0.87 | 0 | 0.35 | 1.77 | 0.50 | 1.44 | 1.42 | 1.64 | 0.24 |
| 5.75 | 1.64 | 0.97 | 0 | 0.44 | 2.07 | 0.40 | 1.24 | 2.17 | 1.23 | 0.34 |
| 5.85 | 2.09 | 1.10 | 0 | 0.60 | 1.92 | 0.47 | 1.03 | 2.32 | 1.15 | 0.57 |
| 5.95 | 2.42 | 1.35 | 0 | 0.82 | 1.90 | 0.72 | 0.81 | 2.37 | 1.29 | 0.97 |

At 500 K:

| r (Å) | F–F | F–Si | F–Fe | F–Se | Si–Si | Si–Fe | Si–Se | Fe–Fe | Fe–Se | Se–Se |
| --- | --- | --- | --- | --- | --- | --- | --- | --- | --- | --- |
| 1.45 | 0 | 0.07 | 0 | 0 | 0 | 0 | 0 | 0 | 0 | 0 |
| 1.55 | 0 | 24.71 | 0 | 0 | 0 | 0 | 0 | 0 | 0 | 0 |
| 1.65 | 0 | 13.15 | 0 | 0 | 0 | 0 | 0 | 0 | 0 | 0 |
| 1.75 | 0 | 0.05 | 0 | 0 | 0 | 0 | 0 | 0 | 0 | 0 |
| 1.85 | 0 | 0 | 0 | 0 | 0 | 0 | 0 | 0 | 0 | 0 |
| 1.95 | 0 | 0 | 0 | 0 | 0 | 0 | 0 | 0 | 0 | 0 |
| 2.05 | 0 | 0 | 0 | 0 | 0 | 0 | 0.02 | 0 | 0 | 0 |
| 2.15 | 0 | 0 | 0 | 0 | 0 | 0 | 2.20 | 0 | 0.04 | 0 |
| 2.25 | 0 | 0 | 0 | 0 | 0 | 0 | 11.52 | 0 | 1.11 | 0 |
| 2.35 | 0 | 0 | 0 | 0 | 0 | 0 | 8.02 | 0 | 5.04 | 0 |
| 2.45 | 0 | 0 | 0 | 0 | 0 | 0 | 1.09 | 0 | 8.13 | 0.01 |
| 2.55 | 0.20 | 0 | 0 | 0 | 0 | 0 | 0.04 | 0.24 | 6.19 | 0 |
| 2.65 | 0.36 | 0 | 0 | 0 | 0 | 0 | 0 | 0.70 | 3.39 | 0.01 |
| 2.75 | 1.00 | 0 | 0 | 0.01 | 0.42 | 0 | 0 | 2.15 | 1.30 | 0.01 |
| 2.85 | 1.40 | 0 | 0 | 0.16 | 1.72 | 0 | 0 | 3.72 | 0.49 | 0.03 |
| 2.95 | 2.51 | 0 | 0 | 0.82 | 2.36 | 0.02 | 0 | 4.27 | 0.24 | 0.06 |
| 3.05 | 4.79 | 0 | 0 | 2.15 | 0.99 | 0.03 | 0 | 4.03 | 0.17 | 0.10 |
| 3.15 | 6.81 | 0.06 | 0 | 3.21 | 0.09 | 0.15 | 0 | 2.96 | 0.22 | 0.22 |
| 3.25 | 5.30 | 0.18 | 0 | 2.65 | 0.28 | 0.63 | 0 | 2.96 | 0.27 | 0.57 |
| 3.35 | 6.70 | 0.23 | 0 | 1.67 | 1.65 | 1.37 | 0.01 | 3.83 | 0.29 | 1.28 |
| 3.45 | 6.64 | 0.62 | 0 | 0.87 | 4.47 | 2.04 | 0.03 | 4.02 | 0.31 | 2.39 |
| 3.55 | 6.20 | 1.13 | 0 | 0.86 | 5.44 | 2.36 | 0.08 | 4.89 | 0.36 | 3.07 |
| 3.65 | 5.85 | 1.84 | 0 | 0.93 | 2.75 | 2.04 | 0.21 | 4.42 | 0.39 | 3.59 |
| 3.75 | 4.27 | 2.48 | 0 | 0.99 | 0.68 | 1.39 | 0.45 | 3.36 | 0.39 | 3.94 |
| 3.85 | 3.35 | 2.65 | 0 | 0.89 | 0.11 | 0.89 | 0.75 | 2.63 | 0.45 | 3.61 |
| 3.95 | 2.77 | 2.75 | 0 | 0.98 | 0.01 | 0.99 | 1.16 | 2.47 | 0.60 | 2.67 |
| 4.05 | 1.86 | 2.42 | 0 | 0.93 | 0.01 | 0.92 | 1.64 | 1.96 | 0.80 | 1.62 |
| 4.15 | 1.03 | 2.27 | 0 | 0.89 | 0.02 | 0.67 | 1.90 | 1.26 | 0.92 | 0.94 |
| 4.25 | 0.71 | 1.94 | 0.01 | 0.90 | 0.10 | 0.41 | 1.67 | 0.50 | 1.04 | 0.58 |
| 4.35 | 0.68 | 1.44 | 0.17 | 0.90 | 0.46 | 0.14 | 1.27 | 0.29 | 0.88 | 0.36 |
| 4.45 | 0.32 | 1.40 | 0.47 | 0.98 | 0.78 | 0.05 | 0.81 | 0.09 | 0.79 | 0.25 |
| 4.55 | 0.06 | 0.86 | 0.89 | 1.07 | 1.23 | 0.02 | 0.70 | 0.03 | 0.82 | 0.24 |
| 4.65 | 0.18 | 0.72 | 1.79 | 1.12 | 1.08 | 0 | 0.88 | 0.01 | 1.00 | 0.32 |
| 4.75 | 0 | 0.49 | 2.28 | 1.12 | 0.60 | 0 | 1.01 | 0.01 | 1.21 | 0.43 |
| 4.85 | 0.11 | 0.42 | 2.43 | 1.10 | 0.30 | 0.01 | 0.86 | 0 | 1.36 | 0.49 |
| 4.95 | 0.10 | 0.54 | 1.71 | 0.99 | 0.18 | 0 | 0.70 | 0 | 1.43 | 0.57 |
| 5.05 | 0 | 0.81 | 0.86 | 0.86 | 0.23 | 0.02 | 0.76 | 0.01 | 1.38 | 0.60 |
| 5.15 | 0.14 | 1.02 | 0.39 | 0.73 | 0.29 | 0.10 | 0.94 | 0.01 | 1.23 | 0.61 |
| 5.25 | 0.14 | 1.02 | 0.06 | 0.69 | 0.43 | 0.19 | 1.11 | 0.02 | 1.30 | 0.56 |
| 5.35 | 0.18 | 1.11 | 0.01 | 0.61 | 0.58 | 0.31 | 1.45 | 0.04 | 1.41 | 0.47 |
| 5.45 | 0.47 | 1.18 | 0.01 | 0.58 | 0.81 | 0.44 | 1.77 | 0.30 | 1.64 | 0.41 |
| 5.55 | 0.58 | 1.13 | 0 | 0.52 | 0.96 | 0.47 | 1.71 | 0.65 | 1.70 | 0.34 |
| 5.65 | 1.12 | 1.21 | 0 | 0.55 | 1.32 | 0.44 | 1.50 | 1.24 | 1.62 | 0.35 |
| 5.75 | 1.58 | 1.33 | 0 | 0.60 | 1.66 | 0.47 | 1.21 | 1.81 | 1.41 | 0.47 |
| 5.85 | 2.09 | 1.28 | 0 | 0.58 | 1.85 | 0.57 | 1.01 | 2.26 | 1.29 | 0.67 |
| 5.95 | 2.23 | 1.44 | 0 | 0.69 | 1.96 | 0.78 | 0.85 | 1.96 | 1.20 | 0.97 |

At 700 K:

| r (Å) | F–F | F–Si | F–Fe | F–Se | Si–Si | Si–Fe | Si–Se | Fe–Fe | Fe–Se | Se–Se |
| --- | --- | --- | --- | --- | --- | --- | --- | --- | --- | --- |
| 1.45 | 0 | 1.19 | 0 | 0 | 0 | 0 | 0 | 0 | 0 | 0 |
| 1.55 | 0 | 21.70 | 0 | 0 | 0 | 0 | 0 | 0 | 0 | 0 |
| 1.65 | 0 | 14.44 | 0 | 0 | 0 | 0 | 0 | 0 | 0 | 0 |
| 1.75 | 0 | 0.92 | 0 | 0 | 0 | 0 | 0 | 0 | 0 | 0 |
| 1.85 | 0 | 0 | 0 | 0 | 0 | 0 | 0 | 0 | 0 | 0 |
| 1.95 | 0 | 0 | 0 | 0 | 0 | 0 | 0 | 0 | 0 | 0 |
| 2.05 | 0 | 0 | 0 | 0 | 0 | 0 | 0.07 | 0 | 0 | 0 |
| 2.15 | 0 | 0 | 0 | 0 | 0 | 0 | 2.84 | 0 | 0.10 | 0 |
| 2.25 | 0 | 0 | 0 | 0 | 0 | 0 | 10.50 | 0 | 1.43 | 0 |
| 2.35 | 0 | 0 | 0 | 0 | 0 | 0 | 7.61 | 0 | 5.25 | 0 |
| 2.45 | 0.21 | 0 | 0 | 0 | 0 | 0 | 1.84 | 0 | 7.34 | 0.01 |
| 2.55 | 0.79 | 0 | 0 | 0 | 0 | 0 | 0.19 | 0.13 | 5.93 | 0.01 |
| 2.65 | 0.73 | 0 | 0 | 0.01 | 0.06 | 0 | 0.01 | 0.73 | 3.31 | 0.01 |
| 2.75 | 1.87 | 0 | 0 | 0.03 | 0.63 | 0 | 0 | 1.98 | 1.59 | 0.02 |
| 2.85 | 2.71 | 0 | 0 | 0.24 | 1.57 | 0.01 | 0 | 3.43 | 0.67 | 0.01 |
| 2.95 | 3.72 | 0 | 0 | 0.90 | 1.89 | 0.04 | 0 | 3.51 | 0.29 | 0.05 |
| 3.05 | 5.82 | 0.05 | 0 | 2.08 | 1.13 | 0.08 | 0 | 3.76 | 0.24 | 0.13 |
| 3.15 | 4.69 | 0.16 | 0 | 2.84 | 0.42 | 0.25 | 0 | 3.62 | 0.22 | 0.27 |
| 3.25 | 6.36 | 0.15 | 0 | 2.97 | 0.50 | 0.67 | 0 | 3.84 | 0.25 | 0.67 |
| 3.35 | 5.61 | 0.56 | 0 | 1.75 | 1.88 | 1.26 | 0.01 | 3.96 | 0.26 | 1.41 |
| 3.45 | 4.77 | 0.86 | 0 | 1.08 | 4.14 | 1.63 | 0.03 | 4.30 | 0.32 | 2.26 |
| 3.55 | 6.25 | 1.56 | 0 | 0.95 | 4.49 | 1.93 | 0.10 | 4.56 | 0.35 | 3.04 |
| 3.65 | 5.44 | 1.64 | 0 | 0.79 | 3.00 | 1.80 | 0.24 | 4.54 | 0.39 | 3.45 |
| 3.75 | 3.11 | 2.17 | 0 | 0.96 | 1.15 | 1.38 | 0.49 | 3.80 | 0.41 | 3.59 |
| 3.85 | 2.87 | 2.19 | 0 | 1.01 | 0.26 | 1.27 | 0.82 | 3.13 | 0.51 | 3.24 |
| 3.95 | 2.97 | 2.69 | 0.01 | 0.89 | 0.04 | 1.05 | 1.19 | 2.03 | 0.65 | 2.62 |
| 4.05 | 1.58 | 2.31 | 0.04 | 0.82 | 0.01 | 0.94 | 1.52 | 1.62 | 0.84 | 1.70 |
| 4.15 | 0.90 | 2.13 | 0.02 | 0.99 | 0.08 | 0.81 | 1.71 | 1.10 | 0.90 | 1.10 |
| 4.25 | 1.42 | 1.94 | 0.18 | 0.89 | 0.20 | 0.50 | 1.58 | 0.58 | 0.86 | 0.70 |
| 4.35 | 0.75 | 1.52 | 0.32 | 0.92 | 0.52 | 0.25 | 1.34 | 0.27 | 0.91 | 0.52 |
| 4.45 | 0.59 | 1.13 | 0.63 | 1.03 | 0.77 | 0.08 | 0.99 | 0.20 | 0.86 | 0.40 |
| 4.55 | 0.56 | 1.05 | 1.05 | 1.09 | 0.91 | 0.03 | 0.75 | 0.02 | 0.83 | 0.35 |
| 4.65 | 0.42 | 0.79 | 1.75 | 1.06 | 0.92 | 0.01 | 0.78 | 0.02 | 0.92 | 0.37 |
| 4.75 | 0.23 | 0.86 | 1.86 | 0.99 | 0.67 | 0.01 | 0.80 | 0 | 1.14 | 0.46 |
| 4.85 | 0.17 | 0.65 | 1.93 | 1.01 | 0.36 | 0 | 0.73 | 0.01 | 1.27 | 0.51 |
| 4.95 | 0.11 | 0.74 | 1.47 | 0.89 | 0.25 | 0.01 | 0.68 | 0.01 | 1.33 | 0.55 |
| 5.05 | 0.05 | 0.96 | 1.05 | 0.85 | 0.15 | 0.01 | 0.72 | 0.01 | 1.34 | 0.61 |
| 5.15 | 0.29 | 0.89 | 0.53 | 0.78 | 0.33 | 0.06 | 0.91 | 0.03 | 1.34 | 0.58 |
| 5.25 | 0.14 | 0.92 | 0.24 | 0.67 | 0.38 | 0.14 | 1.13 | 0.09 | 1.41 | 0.51 |
| 5.35 | 0.77 | 1.11 | 0.12 | 0.64 | 0.55 | 0.32 | 1.50 | 0.20 | 1.51 | 0.44 |
| 5.45 | 0.78 | 1.08 | 0.02 | 0.66 | 0.82 | 0.32 | 1.71 | 0.41 | 1.67 | 0.40 |
| 5.55 | 1.17 | 1.16 | 0.01 | 0.67 | 1.10 | 0.38 | 1.72 | 0.72 | 1.70 | 0.38 |
| 5.65 | 1.09 | 1.24 | 0 | 0.63 | 1.26 | 0.50 | 1.55 | 1.20 | 1.62 | 0.38 |
| 5.75 | 1.44 | 1.22 | 0 | 0.70 | 1.60 | 0.57 | 1.27 | 1.65 | 1.45 | 0.50 |
| 5.85 | 1.54 | 1.34 | 0.01 | 0.71 | 1.77 | 0.66 | 1.09 | 1.71 | 1.31 | 0.69 |
| 5.95 | 2.40 | 1.42 | 0.02 | 0.65 | 2.00 | 0.80 | 0.94 | 2.15 | 1.17 | 0.96 |

At 900 K:

| r (Å) | F–F | F–Si | F–Fe | F–Se | Si–Si | Si–Fe | Si–Se | Fe–Fe | Fe–Se | Se–Se |
| --- | --- | --- | --- | --- | --- | --- | --- | --- | --- | --- |
| 1.45 | 0 | 0.90 | 0 | 0 | 0 | 0 | 0 | 0 | 0 | 0 |
| 1.55 | 0 | 22.25 | 0 | 0 | 0 | 0 | 0 | 0 | 0 | 0 |
| 1.65 | 0 | 15.08 | 0 | 0 | 0 | 0 | 0 | 0 | 0 | 0 |
| 1.75 | 0 | 0.54 | 0 | 0 | 0 | 0 | 0 | 0 | 0 | 0 |
| 1.85 | 0 | 0.05 | 0 | 0 | 0 | 0 | 0 | 0 | 0 | 0 |
| 1.95 | 0 | 0 | 0 | 0 | 0 | 0 | 0 | 0 | 0 | 0 |
| 2.05 | 0 | 0 | 0 | 0 | 0 | 0 | 0.18 | 0 | 0 | 0 |
| 2.15 | 0 | 0 | 0 | 0 | 0 | 0 | 3.38 | 0 | 0.21 | 0 |
| 2.25 | 0 | 0 | 0 | 0 | 0 | 0 | 9.34 | 0 | 1.87 | 0.01 |
| 2.35 | 0.23 | 0 | 0 | 0 | 0 | 0 | 7.42 | 0.05 | 4.87 | 0.02 |
| 2.45 | 0.44 | 0 | 0 | 0 | 0 | 0 | 2.49 | 0.19 | 6.49 | 0.04 |
| 2.55 | 1.19 | 0 | 0 | 0.02 | 0.01 | 0 | 0.43 | 0.53 | 5.63 | 0.02 |
| 2.65 | 1.50 | 0 | 0 | 0.02 | 0.10 | 0 | 0.05 | 0.83 | 3.38 | 0.02 |
| 2.75 | 1.03 | 0 | 0 | 0.09 | 0.52 | 0.01 | 0 | 2.09 | 1.91 | 0.04 |
| 2.85 | 3.53 | 0.04 | 0 | 0.43 | 1.56 | 0.03 | 0 | 2.69 | 0.98 | 0.04 |
| 2.95 | 3.46 | 0.11 | 0 | 1.02 | 2.03 | 0.09 | 0 | 3.12 | 0.56 | 0.08 |
| 3.05 | 4.08 | 0.12 | 0 | 2.05 | 1.07 | 0.24 | 0 | 3.78 | 0.37 | 0.16 |
| 3.15 | 5.29 | 0.16 | 0 | 2.55 | 0.51 | 0.48 | 0 | 3.25 | 0.32 | 0.37 |
| 3.25 | 6.20 | 0.35 | 0 | 2.63 | 0.83 | 0.80 | 0 | 3.74 | 0.30 | 0.78 |
| 3.35 | 5.60 | 0.77 | 0 | 1.77 | 1.94 | 1.30 | 0.01 | 3.96 | 0.30 | 1.44 |
| 3.45 | 3.74 | 0.98 | 0 | 1.36 | 3.35 | 1.46 | 0.05 | 4.47 | 0.28 | 2.31 |
| 3.55 | 5.81 | 1.48 | 0 | 0.83 | 3.90 | 1.77 | 0.11 | 4.23 | 0.40 | 2.90 |
| 3.65 | 5.31 | 1.76 | 0 | 0.98 | 3.21 | 1.75 | 0.29 | 3.65 | 0.34 | 3.21 |
| 3.75 | 3.25 | 2.31 | 0 | 0.87 | 1.58 | 1.47 | 0.45 | 3.65 | 0.43 | 3.36 |
| 3.85 | 2.21 | 2.06 | 0 | 0.80 | 0.50 | 1.24 | 0.74 | 2.89 | 0.52 | 2.98 |
| 3.95 | 2.77 | 1.98 | 0.03 | 0.87 | 0.18 | 1.09 | 1.05 | 2.20 | 0.61 | 2.38 |
| 4.05 | 2.64 | 2.06 | 0.03 | 0.92 | 0.06 | 0.96 | 1.38 | 1.85 | 0.71 | 1.80 |
| 4.15 | 1.75 | 1.81 | 0.18 | 0.90 | 0.05 | 0.68 | 1.61 | 1.26 | 0.86 | 1.19 |
| 4.25 | 1.30 | 1.76 | 0.23 | 0.95 | 0.27 | 0.49 | 1.48 | 0.89 | 0.83 | 0.82 |
| 4.35 | 1.04 | 1.44 | 0.55 | 0.90 | 0.43 | 0.27 | 1.36 | 0.69 | 0.89 | 0.61 |
| 4.45 | 1.12 | 1.19 | 0.78 | 0.99 | 0.69 | 0.16 | 1.13 | 0.40 | 0.94 | 0.49 |
| 4.55 | 0.38 | 0.92 | 1.06 | 0.98 | 0.91 | 0.03 | 0.99 | 0.26 | 1.01 | 0.47 |
| 4.65 | 0.49 | 0.88 | 1.46 | 0.87 | 1.02 | 0.02 | 0.96 | 0.11 | 1.03 | 0.46 |
| 4.75 | 0.41 | 0.76 | 1.66 | 0.93 | 0.68 | 0.01 | 0.90 | 0.08 | 1.16 | 0.49 |
| 4.85 | 0.22 | 0.88 | 1.54 | 0.89 | 0.45 | 0.01 | 0.87 | 0.06 | 1.25 | 0.52 |
| 4.95 | 0.37 | 0.93 | 1.40 | 0.86 | 0.28 | 0.02 | 0.76 | 0.07 | 1.33 | 0.57 |
| 5.05 | 0.36 | 1.01 | 1.09 | 0.77 | 0.27 | 0.06 | 0.74 | 0.03 | 1.25 | 0.55 |
| 5.15 | 0.40 | 0.91 | 0.78 | 0.73 | 0.35 | 0.09 | 0.82 | 0.08 | 1.31 | 0.54 |
| 5.25 | 0.57 | 0.88 | 0.32 | 0.77 | 0.35 | 0.17 | 1.01 | 0.17 | 1.36 | 0.50 |
| 5.35 | 0.69 | 1.00 | 0.18 | 0.70 | 0.59 | 0.23 | 1.30 | 0.33 | 1.44 | 0.50 |
| 5.45 | 0.79 | 1.08 | 0.08 | 0.73 | 0.65 | 0.39 | 1.51 | 0.51 | 1.53 | 0.47 |
| 5.55 | 0.72 | 1.07 | 0.01 | 0.71 | 0.88 | 0.42 | 1.54 | 0.85 | 1.57 | 0.45 |
| 5.65 | 1.23 | 1.23 | 0.03 | 0.71 | 1.02 | 0.48 | 1.46 | 0.93 | 1.61 | 0.53 |
| 5.75 | 1.74 | 1.27 | 0.01 | 0.76 | 1.30 | 0.53 | 1.25 | 1.28 | 1.42 | 0.64 |
| 5.85 | 1.76 | 1.32 | 0.04 | 0.76 | 1.48 | 0.67 | 1.05 | 1.67 | 1.32 | 0.78 |
| 5.95 | 1.96 | 1.36 | 0.06 | 0.86 | 1.77 | 0.83 | 0.90 | 1.75 | 1.23 | 1.02 |

At 1100 K:

| r (Å) | F–F | F–Si | F–Fe | F–Se | Si–Si | Si–Fe | Si–Se | Fe–Fe | Fe–Se | Se–Se |
| --- | --- | --- | --- | --- | --- | --- | --- | --- | --- | --- |
| 1.45 | 0 | 0.62 | 0 | 0 | 0 | 0 | 0 | 0 | 0 | 0 |
| 1.55 | 0 | 22.87 | 0 | 0 | 0 | 0 | 0 | 0 | 0 | 0 |
| 1.65 | 0 | 15.49 | 0 | 0 | 0 | 0 | 0 | 0 | 0 | 0 |
| 1.75 | 0 | 0.96 | 0 | 0 | 0 | 0 | 0 | 0 | 0 | 0 |
| 1.85 | 0 | 0.05 | 0 | 0 | 0 | 0 | 0 | 0 | 0 | 0 |
| 1.95 | 0 | 0 | 0 | 0 | 0 | 0 | 0 | 0 | 0 | 0 |
| 2.05 | 0 | 0 | 0 | 0 | 0 | 0 | 0.30 | 0 | 0.01 | 0 |
| 2.15 | 0 | 0 | 0 | 0 | 0 | 0 | 3.46 | 0 | 0.34 | 0.01 |
| 2.25 | 0.53 | 0 | 0 | 0 | 0 | 0 | 8.87 | 0.03 | 2.09 | 0.06 |
| 2.35 | 0.49 | 0 | 0 | 0 | 0 | 0 | 7.40 | 0.30 | 4.78 | 0.07 |
| 2.45 | 0.45 | 0 | 0 | 0 | 0.01 | 0.02 | 3.02 | 0.58 | 5.65 | 0.09 |
| 2.55 | 1.25 | 0 | 0 | 0 | 0.01 | 0 | 0.69 | 1.22 | 5.00 | 0.06 |
| 2.65 | 1.54 | 0 | 0 | 0.04 | 0.12 | 0.01 | 0.12 | 1.71 | 3.43 | 0.04 |
| 2.75 | 2.31 | 0.02 | 0 | 0.13 | 0.67 | 0 | 0.02 | 2.74 | 2.06 | 0.04 |
| 2.85 | 3.16 | 0.02 | 0 | 0.47 | 1.56 | 0.03 | 0 | 2.99 | 1.20 | 0.06 |
| 2.95 | 2.63 | 0.15 | 0 | 1.39 | 1.56 | 0.21 | 0 | 3.21 | 0.72 | 0.13 |
| 3.05 | 5.82 | 0.16 | 0.05 | 2.05 | 1.46 | 0.29 | 0 | 3.59 | 0.50 | 0.23 |
| 3.15 | 5.04 | 0.31 | 0.02 | 2.63 | 0.72 | 0.58 | 0.01 | 3.69 | 0.41 | 0.49 |
| 3.25 | 5.77 | 0.56 | 0.02 | 2.29 | 1.21 | 0.84 | 0.03 | 3.53 | 0.35 | 0.82 |
| 3.35 | 4.08 | 0.72 | 0 | 1.73 | 2.01 | 1.02 | 0.05 | 3.23 | 0.33 | 1.39 |
| 3.45 | 5.34 | 1.02 | 0 | 1.21 | 3.03 | 1.21 | 0.10 | 3.98 | 0.33 | 2.07 |
| 3.55 | 3.75 | 1.36 | 0 | 0.98 | 3.63 | 1.35 | 0.17 | 3.62 | 0.38 | 2.61 |
| 3.65 | 4.37 | 1.47 | 0.02 | 0.82 | 2.89 | 1.35 | 0.33 | 3.39 | 0.39 | 2.92 |
| 3.75 | 3.37 | 1.60 | 0 | 0.70 | 1.91 | 1.22 | 0.52 | 3.01 | 0.53 | 2.88 |
| 3.85 | 4.28 | 1.87 | 0.08 | 0.85 | 0.82 | 1.13 | 0.71 | 2.43 | 0.52 | 2.77 |
| 3.95 | 3.21 | 1.96 | 0.10 | 0.81 | 0.27 | 0.91 | 0.97 | 2.33 | 0.61 | 2.36 |
| 4.05 | 2.46 | 1.92 | 0.12 | 0.90 | 0.09 | 0.83 | 1.20 | 2.05 | 0.78 | 1.89 |
| 4.15 | 1.72 | 1.91 | 0.27 | 0.90 | 0.17 | 0.67 | 1.29 | 1.47 | 0.79 | 1.38 |
| 4.25 | 1.27 | 1.66 | 0.52 | 0.91 | 0.32 | 0.48 | 1.37 | 1.71 | 0.93 | 1.03 |
| 4.35 | 1.07 | 1.44 | 0.50 | 0.89 | 0.45 | 0.36 | 1.29 | 1.20 | 0.89 | 0.85 |
| 4.45 | 0.75 | 1.47 | 0.94 | 0.99 | 0.61 | 0.23 | 1.12 | 0.96 | 0.91 | 0.68 |
| 4.55 | 0.91 | 1.13 | 1.27 | 0.95 | 0.99 | 0.17 | 1.07 | 0.98 | 0.96 | 0.59 |
| 4.65 | 0.75 | 0.92 | 1.19 | 0.92 | 0.79 | 0.11 | 1.02 | 0.86 | 1.08 | 0.56 |
| 4.75 | 0.24 | 1.03 | 1.51 | 0.97 | 0.70 | 0.09 | 0.98 | 0.75 | 1.03 | 0.59 |
| 4.85 | 0.63 | 0.95 | 1.41 | 0.88 | 0.46 | 0.06 | 0.85 | 0.66 | 1.13 | 0.56 |
| 4.95 | 0.66 | 0.79 | 1.20 | 0.95 | 0.36 | 0.06 | 0.80 | 0.63 | 1.20 | 0.56 |
| 5.05 | 0.42 | 0.84 | 1.10 | 0.82 | 0.22 | 0.08 | 0.79 | 0.56 | 1.24 | 0.56 |
| 5.15 | 0.51 | 0.84 | 0.62 | 0.75 | 0.29 | 0.13 | 0.88 | 0.58 | 1.32 | 0.56 |
| 5.25 | 0.98 | 1.00 | 0.44 | 0.80 | 0.33 | 0.19 | 0.99 | 0.63 | 1.34 | 0.52 |
| 5.35 | 0.99 | 0.97 | 0.27 | 0.77 | 0.45 | 0.25 | 1.21 | 0.66 | 1.44 | 0.49 |
| 5.45 | 0.86 | 0.93 | 0.17 | 0.71 | 0.62 | 0.33 | 1.40 | 0.79 | 1.48 | 0.48 |
| 5.55 | 0.96 | 1.02 | 0.10 | 0.75 | 0.76 | 0.40 | 1.44 | 1.08 | 1.51 | 0.50 |
| 5.65 | 1.01 | 1.16 | 0.09 | 0.79 | 0.91 | 0.52 | 1.41 | 1.01 | 1.47 | 0.59 |
| 5.75 | 1.38 | 1.25 | 0.10 | 0.77 | 1.23 | 0.60 | 1.28 | 1.37 | 1.40 | 0.65 |
| 5.85 | 1.78 | 1.01 | 0.09 | 0.84 | 1.31 | 0.68 | 1.11 | 1.49 | 1.29 | 0.77 |
| 5.95 | 1.72 | 1.26 | 0.23 | 0.86 | 1.62 | 0.84 | 0.96 | 1.72 | 1.18 | 0.90 |

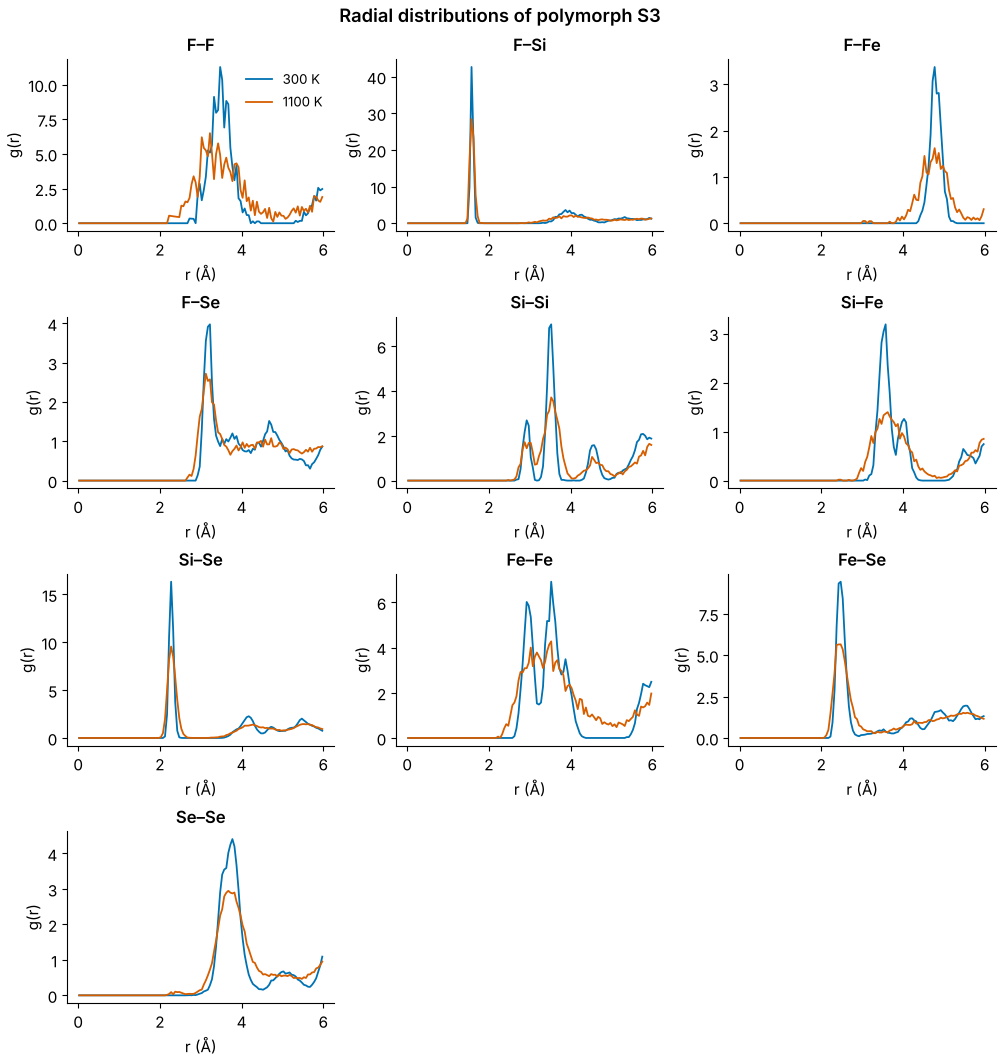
The radial distribution of each pair of elements in polymorph S3, at 300 and 1100 K.

The number of neighbours is the integral of 4πr²ρ g(r) out to the minimum after the first peak, on the finer steps. A peak under 0.8 doesn't count, and a pair is left out unless g(r), smoothed, then falls to under 1 and under 0.6 of the peak within the range gathered.

| T (K) | Pair | Peak (Å) | Height | Minimum (Å) | Of the second round the first | Of the first round the second |
| --- | --- | --- | --- | --- | --- | --- |
| 300 | F–F | 3.48 | 11.3 | 4.60 | 2.00 | 2.00 |
| 500 | F–F | 3.53 | 7.8 | 5.05 | 2.00 | 2.00 |
| 700 | F–F | 3.53 | 6.9 | 5.00 | 2.01 | 2.01 |
| 1100 | F–F | 3.23 | 6.5 | 5.10 | 2.08 | 2.08 |
| 300 | F–Si | 1.58 | 42.7 | 1.90 | 1.00 | 0.25 |
| 500 | F–Si | 1.58 | 38.6 | 1.90 | 1.00 | 0.25 |
| 700 | F–Si | 1.58 | 29.1 | 1.95 | 1.00 | 0.25 |
| 900 | F–Si | 1.58 | 30.9 | 2.00 | 1.00 | 0.25 |
| 1100 | F–Si | 1.58 | 28.5 | 2.00 | 1.00 | 0.25 |
| 300 | F–Fe | 4.78 | 3.4 | 5.45 | 2.00 | 0.67 |
| 500 | F–Fe | 4.78 | 2.7 | 5.65 | 2.00 | 0.67 |
| 700 | F–Fe | 4.78 | 2.2 | 5.70 | 2.00 | 0.67 |
| 900 | F–Fe | 4.78 | 1.8 | 5.75 | 2.00 | 0.67 |
| 1100 | F–Fe | 4.78 | 1.6 | 5.80 | 2.04 | 0.68 |
| 300 | F–Se | 3.23 | 4.0 | 4.15 | 6.64 | 0.55 |
| 500 | F–Se | 3.18 | 3.3 | 5.60 | 15.65 | 1.30 |
| 700 | F–Se | 3.23 | 3.2 | 5.45 | 14.66 | 1.22 |
| 900 | F–Se | 3.18 | 2.8 | 5.55 | 14.71 | 1.23 |
| 1100 | F–Se | 3.12 | 2.7 | 5.50 | 14.01 | 1.17 |
| 300 | Si–Si | 2.93 | 2.7 | 3.20 | 0.50 | 0.50 |
| 500 | Si–Si | 2.88 | 2.5 | 3.20 | 0.50 | 0.50 |
| 700 | Si–Si | 2.93 | 2.0 | 3.20 | 0.51 | 0.51 |
| 900 | Si–Si | 2.93 | 2.3 | 3.20 | 0.51 | 0.51 |
| 1100 | Si–Si | 2.88 | 1.7 | 3.20 | 0.52 | 0.52 |
| 300 | Si–Fe | 3.58 | 3.2 | 3.85 | 1.02 | 1.37 |
| 500 | Si–Fe | 3.53 | 2.4 | 4.75 | 1.50 | 2.00 |
| 700 | Si–Fe | 3.58 | 2.0 | 4.85 | 1.50 | 2.00 |
| 900 | Si–Fe | 3.62 | 1.9 | 4.80 | 1.50 | 2.00 |
| 1100 | Si–Fe | 3.62 | 1.4 | 4.95 | 1.36 | 1.81 |
| 300 | Si–Se | 2.27 | 16.3 | 2.70 | 3.75 | 1.25 |
| 500 | Si–Se | 2.27 | 13.4 | 2.80 | 3.75 | 1.25 |
| 700 | Si–Se | 2.27 | 11.7 | 2.85 | 3.75 | 1.25 |
| 900 | Si–Se | 2.27 | 10.1 | 2.90 | 3.75 | 1.25 |
| 1100 | Si–Se | 2.27 | 9.6 | 2.95 | 3.75 | 1.25 |
| 700 | Fe–Fe | 3.53 | 4.8 | 4.90 | 4.67 | 4.67 |
| 900 | Fe–Fe | 3.48 | 4.7 | 5.05 | 4.68 | 4.68 |
| 1100 | Fe–Fe | 3.53 | 4.3 | 5.10 | 5.38 | 5.38 |
| 300 | Fe–Se | 2.48 | 9.4 | 2.95 | 5.04 | 1.26 |
| 500 | Fe–Se | 2.48 | 8.2 | 3.10 | 5.14 | 1.29 |
| 700 | Fe–Se | 2.48 | 7.6 | 3.20 | 5.18 | 1.29 |
| 900 | Fe–Se | 2.48 | 6.8 | 3.40 | 5.41 | 1.35 |
| 1100 | Fe–Se | 2.48 | 5.7 | 3.35 | 5.17 | 1.29 |
| 300 | Se–Se | 3.78 | 4.4 | 4.50 | 11.20 | 11.20 |
| 500 | Se–Se | 3.73 | 4.0 | 4.55 | 11.21 | 11.21 |
| 700 | Se–Se | 3.73 | 3.7 | 4.60 | 11.26 | 11.26 |
| 900 | Se–Se | 3.73 | 3.4 | 5.55 | 14.89 | 14.89 |
| 1100 | Se–Se | 3.68 | 2.9 | 5.50 | 14.46 | 14.46 |

### Vibrational spectra

Each element's spectrum is the power of the Fourier transform of its velocities, in overlapping windows of 4 ps, with the frequencies corrected for the time step. For comparison the 720 harmonic modes of the same box were found at 0 K by finite displacements, up to 27.1 THz, and none is imaginary beyond 0.3i THz. The difference between the two is from expansion and anharmonic motion.

The spectrum of F in 1/THz, smoothed by a Gaussian of σ = 0.30 THz, up to 30.8 THz and without the empty rows:

| THz | Harmonic | 300 K | 500 K | 700 K | 900 K | 1100 K |
| --- | --- | --- | --- | --- | --- | --- |
| 0.25 | 0.008 | 0.008 | 0.008 | 0.009 | 0.015 | 0.017 |
| 0.75 | 0.041 | 0.044 | 0.047 | 0.046 | 0.055 | 0.055 |
| 1.25 | 0.108 | 0.081 | 0.083 | 0.087 | 0.086 | 0.075 |
| 1.75 | 0.072 | 0.059 | 0.062 | 0.069 | 0.073 | 0.064 |
| 2.25 | 0.061 | 0.058 | 0.056 | 0.062 | 0.062 | 0.053 |
| 2.75 | 0.045 | 0.054 | 0.051 | 0.051 | 0.053 | 0.050 |
| 3.25 | 0.079 | 0.091 | 0.083 | 0.076 | 0.078 | 0.083 |
| 3.75 | 0.102 | 0.095 | 0.091 | 0.077 | 0.086 | 0.091 |
| 4.25 | 0.060 | 0.058 | 0.065 | 0.059 | 0.073 | 0.075 |
| 4.75 | 0.083 | 0.078 | 0.090 | 0.081 | 0.090 | 0.094 |
| 5.25 | 0.124 | 0.109 | 0.127 | 0.109 | 0.121 | 0.153 |
| 5.75 | 0.228 | 0.170 | 0.196 | 0.193 | 0.233 | 0.218 |
| 6.25 | 0.280 | 0.257 | 0.304 | 0.278 | 0.282 | 0.259 |
| 6.75 | 0.136 | 0.150 | 0.156 | 0.141 | 0.120 | 0.130 |
| 7.25 | 0.015 | 0.027 | 0.033 | 0.033 | 0.034 | 0.045 |
| 7.75 | 0.003 | 0.014 | 0.027 | 0.027 | 0.034 | 0.043 |
| 8.25 | 0.044 | 0.061 | 0.081 | 0.063 | 0.066 | 0.060 |
| 8.75 | 0.090 | 0.061 | 0.063 | 0.041 | 0.038 | 0.030 |
| 9.25 | 0.017 | 0.010 | 0.011 | 0.008 | 0.009 | 0.010 |
| 9.75 | 0.000 | 0.002 | 0.003 | 0.003 | 0.004 | 0.005 |
| 10.25 | 0.000 | 0.001 | 0.002 | 0.002 | 0.003 | 0.004 |
| 10.75 | 0.000 | 0.001 | 0.002 | 0.002 | 0.002 | 0.003 |
| 11.25 | 0.001 | 0.001 | 0.002 | 0.002 | 0.003 | 0.004 |
| 11.75 | 0.000 | 0.001 | 0.002 | 0.003 | 0.004 | 0.004 |
| 12.25 | 0.001 | 0.003 | 0.003 | 0.004 | 0.004 | 0.004 |
| 12.75 | 0.003 | 0.003 | 0.003 | 0.004 | 0.004 | 0.004 |
| 13.25 | 0.002 | 0.003 | 0.004 | 0.005 | 0.005 | 0.004 |
| 13.75 | 0.004 | 0.005 | 0.004 | 0.004 | 0.003 | 0.003 |
| 14.25 | 0.004 | 0.003 | 0.002 | 0.003 | 0.002 | 0.002 |
| 14.75 | 0.001 | 0.002 | 0.002 | 0.002 | 0.002 | 0.002 |
| 15.25 | 0.002 | 0.001 | 0.001 | 0.001 | 0.001 | 0.001 |
| 15.75 | 0.000 | 0.000 | 0.000 | 0.001 | 0.001 | 0.001 |
| 16.25 | 0.000 | 0.000 | 0.000 | 0.000 | 0.001 | 0.001 |
| 16.75 | 0.000 | 0.000 | 0.000 | 0.000 | 0.001 | 0.001 |
| 17.25 | 0.000 | 0.000 | 0.000 | 0.000 | 0.001 | 0.001 |
| 17.75 | 0.000 | 0.000 | 0.000 | 0.001 | 0.001 | 0.001 |
| 18.25 | 0.000 | 0.000 | 0.000 | 0.001 | 0.001 | 0.001 |
| 18.75 | 0.000 | 0.000 | 0.001 | 0.001 | 0.001 | 0.001 |
| 19.25 | 0.000 | 0.000 | 0.001 | 0.001 | 0.001 | 0.002 |
| 19.75 | 0.000 | 0.001 | 0.001 | 0.001 | 0.001 | 0.002 |
| 20.25 | 0.000 | 0.001 | 0.001 | 0.001 | 0.002 | 0.002 |
| 20.75 | 0.000 | 0.001 | 0.001 | 0.001 | 0.002 | 0.002 |
| 21.25 | 0.000 | 0.000 | 0.001 | 0.001 | 0.001 | 0.001 |
| 21.75 | 0.000 | 0.000 | 0.001 | 0.001 | 0.001 | 0.001 |
| 22.25 | 0.000 | 0.000 | 0.001 | 0.001 | 0.001 | 0.002 |
| 22.75 | 0.000 | 0.000 | 0.001 | 0.002 | 0.002 | 0.002 |
| 23.25 | 0.000 | 0.001 | 0.001 | 0.002 | 0.003 | 0.004 |
| 23.75 | 0.000 | 0.001 | 0.002 | 0.004 | 0.004 | 0.006 |
| 24.25 | 0.000 | 0.002 | 0.004 | 0.008 | 0.008 | 0.012 |
| 24.75 | 0.000 | 0.004 | 0.006 | 0.018 | 0.016 | 0.024 |
| 25.25 | 0.000 | 0.012 | 0.017 | 0.046 | 0.032 | 0.046 |
| 25.75 | 0.007 | 0.054 | 0.053 | 0.096 | 0.071 | 0.077 |
| 26.25 | 0.111 | 0.148 | 0.108 | 0.131 | 0.103 | 0.081 |
| 26.75 | 0.193 | 0.174 | 0.088 | 0.084 | 0.063 | 0.044 |
| 27.25 | 0.068 | 0.070 | 0.032 | 0.028 | 0.022 | 0.018 |
| 27.75 | 0.004 | 0.012 | 0.009 | 0.009 | 0.007 | 0.007 |
| 28.25 | 0.000 | 0.003 | 0.002 | 0.003 | 0.003 | 0.003 |
| 28.75 | 0.000 | 0.001 | 0.001 | 0.001 | 0.001 | 0.001 |
| 29.25 | 0.000 | 0.000 | 0.000 | 0.001 | 0.001 | 0.001 |
| 29.75 | 0.000 | 0.000 | 0.000 | 0.000 | 0.000 | 0.001 |

The spectrum of Si in 1/THz, smoothed by a Gaussian of σ = 0.30 THz, up to 30.8 THz and without the empty rows:

| THz | Harmonic | 300 K | 500 K | 700 K | 900 K | 1100 K |
| --- | --- | --- | --- | --- | --- | --- |
| 0.25 | 0.008 | 0.009 | 0.007 | 0.006 | 0.013 | 0.012 |
| 0.75 | 0.018 | 0.020 | 0.021 | 0.017 | 0.022 | 0.025 |
| 1.25 | 0.036 | 0.032 | 0.038 | 0.034 | 0.036 | 0.037 |
| 1.75 | 0.045 | 0.036 | 0.044 | 0.042 | 0.041 | 0.037 |
| 2.25 | 0.034 | 0.028 | 0.035 | 0.035 | 0.035 | 0.032 |
| 2.75 | 0.033 | 0.032 | 0.034 | 0.036 | 0.035 | 0.035 |
| 3.25 | 0.035 | 0.037 | 0.034 | 0.036 | 0.036 | 0.036 |
| 3.75 | 0.036 | 0.038 | 0.034 | 0.035 | 0.038 | 0.039 |
| 4.25 | 0.039 | 0.041 | 0.040 | 0.040 | 0.045 | 0.050 |
| 4.75 | 0.048 | 0.041 | 0.045 | 0.038 | 0.037 | 0.038 |
| 5.25 | 0.019 | 0.017 | 0.017 | 0.016 | 0.014 | 0.015 |
| 5.75 | 0.004 | 0.005 | 0.006 | 0.006 | 0.007 | 0.008 |
| 6.25 | 0.004 | 0.004 | 0.005 | 0.005 | 0.006 | 0.007 |
| 6.75 | 0.002 | 0.003 | 0.003 | 0.004 | 0.005 | 0.006 |
| 7.25 | 0.002 | 0.003 | 0.003 | 0.004 | 0.006 | 0.008 |
| 7.75 | 0.001 | 0.004 | 0.008 | 0.009 | 0.012 | 0.016 |
| 8.25 | 0.014 | 0.017 | 0.028 | 0.022 | 0.026 | 0.027 |
| 8.75 | 0.028 | 0.018 | 0.024 | 0.017 | 0.020 | 0.024 |
| 9.25 | 0.005 | 0.005 | 0.009 | 0.011 | 0.020 | 0.036 |
| 9.75 | 0.000 | 0.011 | 0.019 | 0.030 | 0.049 | 0.071 |
| 10.25 | 0.011 | 0.055 | 0.068 | 0.092 | 0.105 | 0.119 |
| 10.75 | 0.106 | 0.138 | 0.155 | 0.147 | 0.161 | 0.156 |
| 11.25 | 0.157 | 0.158 | 0.176 | 0.143 | 0.149 | 0.149 |
| 11.75 | 0.142 | 0.129 | 0.145 | 0.151 | 0.155 | 0.153 |
| 12.25 | 0.175 | 0.198 | 0.195 | 0.199 | 0.173 | 0.161 |
| 12.75 | 0.228 | 0.223 | 0.174 | 0.175 | 0.152 | 0.159 |
| 13.25 | 0.167 | 0.158 | 0.133 | 0.146 | 0.142 | 0.143 |
| 13.75 | 0.131 | 0.161 | 0.149 | 0.147 | 0.136 | 0.120 |
| 14.25 | 0.171 | 0.135 | 0.124 | 0.122 | 0.112 | 0.075 |
| 14.75 | 0.113 | 0.084 | 0.075 | 0.068 | 0.053 | 0.040 |
| 15.25 | 0.069 | 0.031 | 0.027 | 0.027 | 0.025 | 0.024 |
| 15.75 | 0.017 | 0.019 | 0.021 | 0.017 | 0.015 | 0.014 |
| 16.25 | 0.022 | 0.015 | 0.012 | 0.006 | 0.007 | 0.008 |
| 16.75 | 0.006 | 0.003 | 0.003 | 0.004 | 0.006 | 0.007 |
| 17.25 | 0.000 | 0.002 | 0.003 | 0.004 | 0.005 | 0.006 |
| 17.75 | 0.000 | 0.001 | 0.003 | 0.003 | 0.004 | 0.004 |
| 18.25 | 0.000 | 0.001 | 0.002 | 0.003 | 0.003 | 0.004 |
| 18.75 | 0.000 | 0.001 | 0.002 | 0.002 | 0.003 | 0.003 |
| 19.25 | 0.000 | 0.001 | 0.001 | 0.002 | 0.002 | 0.003 |
| 19.75 | 0.000 | 0.001 | 0.001 | 0.002 | 0.002 | 0.003 |
| 20.25 | 0.000 | 0.001 | 0.001 | 0.002 | 0.003 | 0.003 |
| 20.75 | 0.000 | 0.001 | 0.001 | 0.002 | 0.002 | 0.003 |
| 21.25 | 0.000 | 0.001 | 0.001 | 0.002 | 0.002 | 0.003 |
| 21.75 | 0.000 | 0.001 | 0.001 | 0.002 | 0.002 | 0.002 |
| 22.25 | 0.000 | 0.001 | 0.001 | 0.001 | 0.002 | 0.002 |
| 22.75 | 0.000 | 0.001 | 0.001 | 0.001 | 0.002 | 0.002 |
| 23.25 | 0.000 | 0.001 | 0.001 | 0.001 | 0.002 | 0.002 |
| 23.75 | 0.000 | 0.001 | 0.001 | 0.002 | 0.002 | 0.002 |
| 24.25 | 0.000 | 0.001 | 0.001 | 0.002 | 0.002 | 0.003 |
| 24.75 | 0.000 | 0.001 | 0.002 | 0.004 | 0.004 | 0.005 |
| 25.25 | 0.000 | 0.002 | 0.004 | 0.009 | 0.006 | 0.009 |
| 25.75 | 0.001 | 0.008 | 0.010 | 0.017 | 0.013 | 0.014 |
| 26.25 | 0.020 | 0.023 | 0.020 | 0.024 | 0.019 | 0.015 |
| 26.75 | 0.036 | 0.028 | 0.017 | 0.016 | 0.012 | 0.009 |
| 27.25 | 0.013 | 0.011 | 0.007 | 0.006 | 0.005 | 0.004 |
| 27.75 | 0.001 | 0.002 | 0.002 | 0.002 | 0.002 | 0.002 |
| 28.25 | 0.000 | 0.001 | 0.001 | 0.001 | 0.001 | 0.001 |

The spectrum of Fe in 1/THz, smoothed by a Gaussian of σ = 0.30 THz, up to 30.8 THz and without the empty rows:

| THz | Harmonic | 300 K | 500 K | 700 K | 900 K | 1100 K |
| --- | --- | --- | --- | --- | --- | --- |
| 0.25 | 0.010 | 0.011 | 0.009 | 0.008 | 0.017 | 0.026 |
| 0.75 | 0.028 | 0.043 | 0.039 | 0.038 | 0.057 | 0.071 |
| 1.25 | 0.076 | 0.099 | 0.098 | 0.106 | 0.119 | 0.130 |
| 1.75 | 0.127 | 0.149 | 0.145 | 0.148 | 0.163 | 0.170 |
| 2.25 | 0.151 | 0.157 | 0.165 | 0.162 | 0.171 | 0.170 |
| 2.75 | 0.146 | 0.137 | 0.138 | 0.134 | 0.137 | 0.133 |
| 3.25 | 0.081 | 0.082 | 0.076 | 0.077 | 0.086 | 0.098 |
| 3.75 | 0.042 | 0.045 | 0.051 | 0.053 | 0.068 | 0.086 |
| 4.25 | 0.037 | 0.043 | 0.052 | 0.056 | 0.081 | 0.093 |
| 4.75 | 0.029 | 0.046 | 0.073 | 0.089 | 0.116 | 0.113 |
| 5.25 | 0.025 | 0.115 | 0.160 | 0.173 | 0.164 | 0.144 |
| 5.75 | 0.178 | 0.272 | 0.247 | 0.237 | 0.172 | 0.155 |
| 6.25 | 0.336 | 0.264 | 0.219 | 0.208 | 0.161 | 0.143 |
| 6.75 | 0.321 | 0.199 | 0.176 | 0.170 | 0.149 | 0.128 |
| 7.25 | 0.203 | 0.139 | 0.139 | 0.126 | 0.116 | 0.100 |
| 7.75 | 0.098 | 0.096 | 0.092 | 0.077 | 0.071 | 0.067 |
| 8.25 | 0.079 | 0.047 | 0.040 | 0.038 | 0.041 | 0.044 |
| 8.75 | 0.025 | 0.016 | 0.019 | 0.023 | 0.026 | 0.030 |
| 9.25 | 0.001 | 0.009 | 0.013 | 0.017 | 0.019 | 0.021 |
| 9.75 | 0.000 | 0.007 | 0.011 | 0.013 | 0.014 | 0.016 |
| 10.25 | 0.000 | 0.005 | 0.009 | 0.011 | 0.011 | 0.012 |
| 10.75 | 0.000 | 0.004 | 0.007 | 0.008 | 0.009 | 0.009 |
| 11.25 | 0.000 | 0.003 | 0.005 | 0.006 | 0.007 | 0.008 |
| 11.75 | 0.000 | 0.003 | 0.004 | 0.005 | 0.006 | 0.006 |
| 12.25 | 0.001 | 0.002 | 0.003 | 0.004 | 0.005 | 0.005 |
| 12.75 | 0.001 | 0.002 | 0.002 | 0.003 | 0.003 | 0.004 |
| 13.25 | 0.001 | 0.001 | 0.002 | 0.002 | 0.003 | 0.003 |
| 13.75 | 0.000 | 0.001 | 0.001 | 0.002 | 0.002 | 0.002 |
| 14.25 | 0.000 | 0.001 | 0.001 | 0.001 | 0.001 | 0.002 |
| 14.75 | 0.000 | 0.000 | 0.001 | 0.001 | 0.001 | 0.001 |
| 15.25 | 0.000 | 0.000 | 0.000 | 0.001 | 0.001 | 0.001 |
| 15.75 | 0.000 | 0.000 | 0.000 | 0.000 | 0.001 | 0.001 |
| 16.25 | 0.000 | 0.000 | 0.000 | 0.000 | 0.000 | 0.001 |

The spectrum of Se in 1/THz, smoothed by a Gaussian of σ = 0.30 THz, up to 30.8 THz and without the empty rows:

| THz | Harmonic | 300 K | 500 K | 700 K | 900 K | 1100 K |
| --- | --- | --- | --- | --- | --- | --- |
| 0.25 | 0.022 | 0.026 | 0.019 | 0.018 | 0.032 | 0.038 |
| 0.75 | 0.060 | 0.072 | 0.072 | 0.065 | 0.078 | 0.098 |
| 1.25 | 0.138 | 0.139 | 0.154 | 0.156 | 0.155 | 0.165 |
| 1.75 | 0.189 | 0.171 | 0.185 | 0.185 | 0.187 | 0.182 |
| 2.25 | 0.166 | 0.160 | 0.174 | 0.171 | 0.180 | 0.175 |
| 2.75 | 0.165 | 0.177 | 0.174 | 0.182 | 0.188 | 0.185 |
| 3.25 | 0.162 | 0.181 | 0.169 | 0.184 | 0.182 | 0.176 |
| 3.75 | 0.165 | 0.181 | 0.175 | 0.173 | 0.169 | 0.161 |
| 4.25 | 0.187 | 0.185 | 0.168 | 0.159 | 0.155 | 0.157 |
| 4.75 | 0.150 | 0.138 | 0.134 | 0.127 | 0.120 | 0.122 |
| 5.25 | 0.066 | 0.073 | 0.076 | 0.083 | 0.075 | 0.078 |
| 5.75 | 0.049 | 0.064 | 0.072 | 0.077 | 0.071 | 0.078 |
| 6.25 | 0.110 | 0.091 | 0.104 | 0.100 | 0.101 | 0.090 |
| 6.75 | 0.109 | 0.092 | 0.086 | 0.084 | 0.080 | 0.068 |
| 7.25 | 0.078 | 0.065 | 0.054 | 0.057 | 0.048 | 0.042 |
| 7.75 | 0.033 | 0.031 | 0.028 | 0.026 | 0.023 | 0.025 |
| 8.25 | 0.020 | 0.018 | 0.022 | 0.019 | 0.019 | 0.021 |
| 8.75 | 0.020 | 0.013 | 0.015 | 0.012 | 0.012 | 0.012 |
| 9.25 | 0.003 | 0.003 | 0.005 | 0.005 | 0.006 | 0.008 |
| 9.75 | 0.000 | 0.002 | 0.004 | 0.005 | 0.007 | 0.010 |
| 10.25 | 0.001 | 0.006 | 0.008 | 0.010 | 0.011 | 0.012 |
| 10.75 | 0.010 | 0.013 | 0.014 | 0.014 | 0.014 | 0.013 |
| 11.25 | 0.013 | 0.014 | 0.014 | 0.012 | 0.012 | 0.012 |
| 11.75 | 0.011 | 0.011 | 0.011 | 0.011 | 0.011 | 0.010 |
| 12.25 | 0.012 | 0.014 | 0.013 | 0.013 | 0.011 | 0.010 |
| 12.75 | 0.014 | 0.015 | 0.011 | 0.011 | 0.009 | 0.010 |
| 13.25 | 0.009 | 0.010 | 0.008 | 0.009 | 0.009 | 0.010 |
| 13.75 | 0.008 | 0.011 | 0.010 | 0.010 | 0.009 | 0.008 |
| 14.25 | 0.012 | 0.010 | 0.008 | 0.008 | 0.007 | 0.005 |
| 14.75 | 0.007 | 0.005 | 0.005 | 0.004 | 0.003 | 0.003 |
| 15.25 | 0.004 | 0.002 | 0.002 | 0.002 | 0.002 | 0.002 |
| 15.75 | 0.001 | 0.001 | 0.001 | 0.001 | 0.001 | 0.001 |
| 16.25 | 0.001 | 0.001 | 0.001 | 0.001 | 0.001 | 0.001 |
| 16.75 | 0.000 | 0.000 | 0.000 | 0.000 | 0.001 | 0.001 |
| 17.25 | 0.000 | 0.000 | 0.000 | 0.000 | 0.001 | 0.001 |

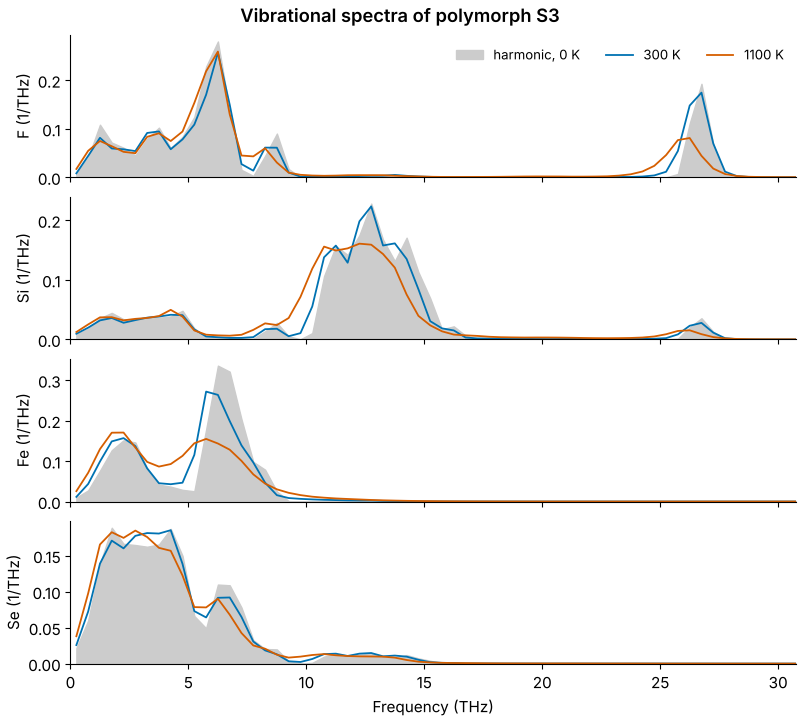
Each element's vibrational spectrum in polymorph S3, from its velocities at 300 and 1100 K, over the harmonic spectrum of the same box at 0 K (grey). Each curve has an area of 1.

Each element's mean frequency is the first moment of its spectrum before smoothing, from 0.2 THz to a quarter above the highest harmonic mode. Broad tails count in it, so it can rise while the peaks fall. The table has it in THz, with the error from the scatter between parts of the run, and its change from the harmonic one.

| Element | Harmonic | 300 K | 500 K | 700 K | 900 K | 1100 K |
| --- | --- | --- | --- | --- | --- | --- |
| F | 9.20 | 10.30 ± 0.25 (+12.1%) | 8.75 ± 0.62 (−4.9%) | 9.81 ± 0.29 (+6.7%) | 8.73 ± 0.30 (−5.1%) | 8.69 ± 0.20 (−5.6%) |
| Si | 11.54 | 11.53 ± 0.07 (−0.1%) | 11.19 ± 0.12 (−3.1%) | 11.38 ± 0.06 (−1.4%) | 11.08 ± 0.10 (−4.0%) | 10.91 ± 0.04 (−5.5%) |
| Fe | 5.19 | 4.93 ± 0.07 (−5.0%) | 4.93 ± 0.07 (−5.0%) | 4.91 ± 0.04 (−5.3%) | 4.70 ± 0.03 (−9.4%) | 4.59 ± 0.02 (−11.6%) |
| Se | 4.29 | 4.25 ± 0.02 (−1.0%) | 4.20 ± 0.05 (−2.1%) | 4.20 ± 0.03 (−2.1%) | 4.10 ± 0.01 (−4.5%) | 4.03 ± 0.01 (−6.0%) |

In the heating the potential warned, for 10% of the configurations, that its answers are less reliable.

In the runs beside the melt the potential warned, for 90% of the configurations, that its answers are less reliable.

